# Simulated properties of Zn5Fe5Co5Br24O3, polymorph F2

The nominal charges in Zn5Fe5Co5Br24O3 are Zn +2, Fe +2, Co +2, Br -1 and O -2. A structure search gave the polymorphs and their orderings their names. “The learned potential” is the interatomic potential of that search. Our DFT code, like VASP, is a plane-wave DFT code. r²SCAN+EpsX is a hybrid whose share of exact exchange is set by the crystal's calculated ε∞. These logs supplement a report on the compound, whose other calculations supply the inputs that aren't derived here.

F2-407, an ordering of polymorph F2, as relaxed in r²SCAN+rVV10 with no U, in fractional coordinates:
P1; a 6.448, b 6.452, c 27.727, α 86.3, β 88.8, γ 60.1
Zn 0.395 0.006 0.971
Zn 0.475 0.403 0.935
Zn 0.290 0.320 0.045
Zn 0.891 0.537 0.960
Zn 0.657 0.698 0.065
Fe 0.726 0.966 0.274
Fe 0.405 0.898 0.497
Fe 0.084 0.829 0.720
Fe 0.749 0.500 0.720
Fe 0.855 0.151 0.021
Co 0.739 0.231 0.496
Co 0.072 0.565 0.496
Co 0.391 0.633 0.274
Co 0.059 0.300 0.274
Co 0.419 0.165 0.720
Br 0.751 0.818 0.773
Br 0.057 0.981 0.221
Br 0.728 0.288 0.326
Br 0.744 0.181 0.667
Br 0.739 0.914 0.444
Br 0.071 0.882 0.549
Br 0.044 0.720 0.072
Br 0.084 0.771 0.935
Br 0.419 0.480 0.773
Br 0.724 0.645 0.221
Br 0.394 0.950 0.326
Br 0.417 0.850 0.667
Br 0.402 0.579 0.444
Br 0.745 0.547 0.549
Br 0.732 0.331 0.104
Br 0.760 0.448 0.887
Br 0.090 0.147 0.773
Br 0.386 0.320 0.221
Br 0.064 0.614 0.326
Br 0.085 0.512 0.667
Br 0.067 0.249 0.444
Br 0.409 0.217 0.549
Br 0.387 0.024 0.111
Br 0.410 0.125 0.888
O 0.093 0.239 0.001
O 0.608 0.699 0.998
O 0.548 0.220 0.998
Zn has 3 or 4 Br/O at 1.87–2.58 Å (uncounted ones from 2.23); Fe has 4 or 6 Br/O at 1.92–2.72 Å; Co has 6 Br at 2.58–2.59 Å.
By those neighbours, the Zn polyhedra share corners with one another and form sheets; the Fe polyhedra share edges with one another and form isolated groups and sheets; the Co polyhedra share edges with one another and form isolated groups and sheets. All the bonds between cations and anions together form sheets.

A calculation below may use another cell or other axes, or relax the structure again.

## Magnetism of Zn5Fe5Co5Br24O3, polymorph F2

These runs look for the magnetic ground state. They fix a Hubbard U, try several fillings of the open shells, and go on to compare spin orders where there are any to compare.

Starting structure, polymorph F2 (state F2-983), as r²SCAN+rVV10 relaxed it
atoms  volume (Å³ an atom)
42     23.742

Our DFT code, linear response in r²SCAN+U, polymorph F2, in a first state, with U in = Co 4.0 eV, Fe 4.0 eV, cell repeated 2×1×1
Crystal: 84 atoms, lattice volume = 1994.299 Å³
Fe (atom 3 and its equivalents): n₀ = 6.2545, χ₀ = -0.0796 eV⁻¹, χ = -0.0630 eV⁻¹, U = 3.307 eV
Fe (atom 4 and its equivalents): n₀ = 6.2116, χ₀ = -0.1023 eV⁻¹, χ = -0.0710 eV⁻¹, U = 4.268 eV
Fe (atom 5 and its equivalents): n₀ = 6.2568, χ₀ = -0.0795 eV⁻¹, χ = -0.0630 eV⁻¹, U = 3.307 eV
Fe (atom 6 and its equivalents): n₀ = 6.2543, χ₀ = -0.0799 eV⁻¹, χ = -0.0631 eV⁻¹, U = 3.327 eV
Fe (atom 7 and its equivalents): n₀ = 6.2544, χ₀ = -0.0800 eV⁻¹, χ = -0.0632 eV⁻¹, U = 3.319 eV
Co (atom 8 and its equivalents): n₀ = 7.2708, χ₀ = -0.0932 eV⁻¹, χ = -0.0684 eV⁻¹, U = 3.882 eV
Co (atom 9 and its equivalents): n₀ = 7.2709, χ₀ = -0.0933 eV⁻¹, χ = -0.0685 eV⁻¹, U = 3.881 eV
Co (atom 10 and its equivalents): n₀ = 7.2703, χ₀ = -0.0938 eV⁻¹, χ = -0.0687 eV⁻¹, U = 3.899 eV
(the other sites' lines are left out, though they count in each element's mean)

Our DFT code, linear response in r²SCAN+U, polymorph F2, in the lowest state of the search below, with U in = Co 3.98 eV, Fe 3.51 eV, cell repeated 2×1×1
Crystal: 84 atoms, lattice volume = 1994.299 Å³
Fe (atom 3 and its equivalents): n₀ = 6.2674, χ₀ = -0.0858 eV⁻¹, χ = -0.0666 eV⁻¹, U = 3.356 eV
Fe (atom 4 and its equivalents): n₀ = 6.2168, χ₀ = -0.1133 eV⁻¹, χ = -0.0761 eV⁻¹, U = 4.271 eV
Fe (atom 5 and its equivalents): n₀ = 6.2696, χ₀ = -0.0854 eV⁻¹, χ = -0.0664 eV⁻¹, U = 3.349 eV
Fe (atom 6 and its equivalents): n₀ = 6.2675, χ₀ = -0.0859 eV⁻¹, χ = -0.0666 eV⁻¹, U = 3.370 eV
Fe (atom 7 and its equivalents): n₀ = 6.2675, χ₀ = -0.0858 eV⁻¹, χ = -0.0666 eV⁻¹, U = 3.357 eV
Co (atom 8 and its equivalents): n₀ = 7.2715, χ₀ = -0.0936 eV⁻¹, χ = -0.0687 eV⁻¹, U = 3.885 eV
Co (atom 9 and its equivalents): n₀ = 7.2715, χ₀ = -0.0937 eV⁻¹, χ = -0.0687 eV⁻¹, U = 3.886 eV
Co (atom 10 and its equivalents): n₀ = 7.2710, χ₀ = -0.0942 eV⁻¹, χ = -0.0689 eV⁻¹, U = 3.902 eV
(the other sites' lines are left out, though they count in each element's mean)



Occupation-matrix control in r²SCAN+U, polymorph F2, Fe with 6 electrons: 9 of 9 starts converged (the shell has 5 high-spin fillings), and the lowest 9 are listed
start                         above lowest (eV an ion)  gap (eV)  moments (μB)
↑ z2 xz yz x2-y2 xy, ↓ z2     0.0000                    2.45      Fe |m| 3.28 to 3.65 Co |m| 2.51 to 2.71
↑ z2 xz yz x2-y2 xy, ↓ x2-y2  0.0003                    2.45      Fe |m| 3.28 to 3.65 Co |m| 2.51 to 2.71
↑ z2 xz yz x2-y2 xy, ↓ xz     0.0010                    2.42      Fe |m| 3.28 to 3.65 Co |m| 2.51 to 2.71
↑ z2 xz yz x2-y2 xy, ↓ xy     0.0029                    2.45      Fe |m| 3.28 to 3.65 Co |m| 2.51 to 2.71
↑ z2 xz yz x2-y2 xy, ↓ yz     0.1435                    1.62      O |m| 0.07 to 0.10 Fe |m| 3.24 to 3.65 Co |m| 2.51 to 2.71
↑ xz yz x2-y2 xy, ↓ yz xy     1.1564                    1.87      Fe |m| 1.83 to 1.94 Co |m| 2.50 to 2.71
↑ xz yz x2-y2 xy, ↓ xz xy     1.1571                    1.95      Fe |m| 1.83 to 1.94 Co |m| 2.50 to 2.71
↑ xz yz xy, ↓ xz yz xy        1.1900                    2.88      Fe |m| 0.00 to 0.07 Co |m| 2.50 to 2.71
↑ yz x2-y2 xy, ↓ yz x2-y2 xy  1.2037                    2.04      Fe |m| 0.00 to 1.93 Co |m| 2.50 to 2.71

Occupation-matrix control in r²SCAN+U, polymorph F2, Co with 7 electrons: 12 of 12 starts converged (the shell has 10 high-spin fillings), and the lowest 10 are listed
start                            above lowest (eV an ion)  gap (eV)  moments (μB)
↑ z2 xz yz x2-y2 xy, ↓ xz xy     0.0000                    2.45      Fe |m| 3.28 to 3.65 Co |m| 2.51 to 2.71
↑ z2 xz yz x2-y2 xy, ↓ xz yz     0.0000                    2.45      Fe |m| 3.28 to 3.65 Co |m| 2.51 to 2.71
↑ z2 xz yz x2-y2 xy, ↓ yz xy     0.0000                    2.45      Fe |m| 3.28 to 3.65 Co |m| 2.51 to 2.71
↑ z2 xz yz x2-y2 xy, ↓ x2-y2 xy  0.0000                    2.45      Fe |m| 3.28 to 3.65 Co |m| 2.51 to 2.71
↑ z2 xz yz x2-y2 xy, ↓ z2 xz     0.0041                    2.45      Fe |m| 3.28 to 3.65 Co |m| 2.51 to 2.71
↑ z2 xz yz x2-y2 xy, ↓ z2 yz     0.0041                    2.45      Fe |m| 3.28 to 3.65 Co |m| 2.51 to 2.71
↑ z2 xz yz x2-y2 xy, ↓ z2 x2-y2  0.0053                    2.45      Fe |m| 3.28 to 3.65 Co |m| 2.51 to 2.71
↑ z2 xz yz x2-y2 xy, ↓ yz x2-y2  0.0080                    2.45      Fe |m| 3.28 to 3.65 Co |m| 2.51 to 2.71
↑ z2 xz yz x2-y2 xy, ↓ z2 xy     0.0124                    2.45      Fe |m| 3.28 to 3.65 Co |m| 2.51 to 2.71
↑ z2 xz yz x2-y2 xy, ↓ xz x2-y2  0.0132                    2.45      Fe |m| 3.28 to 3.65 Co |m| 2.51 to 2.71

U-ramping in r²SCAN+U, polymorph F2
share of U  E (eV)         gap (eV)
0           -133477.22877  0.172
0.1         -133476.42536  0.477
0.2         -133475.66364  0.813
0.4         -133474.2414   1.405
0.6         -133472.93568  1.878
0.8         -133471.73236  2.284
1           -133470.62097  2.473

The routes to the ground state at that U, polymorph F2. Each is named for its start, which the run is free to leave. The fillings tried have the nominal charge's count of electrons, or one within an electron of it. Where none of them beat the state that the search began with, an element's lowest filling is that state's
route                          E (eV)         gap (eV)  moments (μB)
lowest of all                  -133470.70012  2.599     Fe +3.65,+3.20,+3.65,-3.65,+3.65 Co -2.71,-2.71,+2.71,-2.52,-2.50
each element's lowest filling  -133470.62035  2.45      Fe +3.65,+3.28,+3.65,+3.65,+3.65 Co +2.71,+2.71,+2.71,+2.53,+2.51
Our code's search              -133470.70012  2.599     Fe +3.65,+3.20,+3.65,-3.65,+3.65 Co -2.71,-2.71,+2.71,-2.52,-2.50
U-ramping                      -133470.62097  2.473     Fe +3.65,+3.29,+3.65,+3.65,+3.65 Co +2.71,+2.71,+2.71,+2.53,+2.51

Unlike fillings after relaxation of the cell and atoms in r²SCAN+U+D4, polymorph F2. The spin orders are calculated on filling 3
state      atoms  volume (Å³ an atom)  space group  E (eV)         gap (eV)  moments (μB)
filling 1  42     24.469               P1           -133475.52255  2.813     Fe +3.67,+3.35,+3.67,+3.67,+3.67 Co +2.72,+2.72,+2.73,+2.56,+2.55
filling 2  42     24.458               P1           -133475.50552  2.811     Fe +3.67,+3.35,+3.67,+3.67,+3.67 Co +2.72,+2.72,+2.73,+2.56,+2.55
filling 3  42     24.472               P1           -133475.52332  2.818     Fe +3.67,+3.36,+3.67,+3.67,+3.67 Co +2.72,+2.72,+2.73,+2.56,+2.55

The primitive cell to which the supercells and wavevectors below refer, and its spins, polymorph F2
a =   6.4955  -0.0155   0.0121  (Å; length 6.496)
b =  -3.2605   5.6566   0.0040  (Å; length 6.529)
c =  -1.6351  -2.5421  28.0050  (Å; length 28.168)
element  fractional position   moment (μB)
Fe       0.2505 0.0059 0.2747  +3.67
Fe       0.8155 0.0639 0.9758  +3.36
Fe       0.3558 0.4437 0.4990  +3.67
Fe       0.7950 0.5464 0.7236  +3.67
Fe       0.5823 0.6730 0.2747  +3.67
Co       0.0225 0.7773 0.4990  +2.73
Co       0.6889 0.1102 0.4990  +2.73
Co       0.4614 0.8795 0.7235  +2.73
Co       0.4693 0.6716 0.0421  +2.56
Co       0.4588 0.1231 0.0386  +2.55

Collinear spin orders in r²SCAN+U, polymorph F2: the lowest 14 of 34, each against parallel spins in its own supercell (rows of the matrix on the primitive cell)
supercell    spins                 above parallel (meV a primitive cell)  gap (eV)
101/011/002  uuduuddududdduddduud  -56.119                                2.96
100/010/001  uuduuddudd            -55.889                                2.91
100/010/001  udduudduuu            -55.358                                2.91
100/010/001  udduuddduu            -51.246                                2.89
100/010/001  uuuuuuuddd            -49.937                                2.90
100/010/001  uuuduudddd            -47.128                                2.91
200/010/001  duduuddudduduuduuduu  -44.645                                2.89
100/010/001  uududuuudd            -44.269                                2.90
100/010/001  udduuudduu            -43.608                                2.89
100/010/001  uduudddduu            -41.867                                2.90
100/010/001  ududddduuu            -41.574                                2.90
200/010/001  ddudduduuuuuduuuuddd  -41.472                                3.00
101/011/002  duuduuddduudduddduud  -41.168                                2.93
100/010/001  uudddddddu            -33.466                                2.91

The order that is called the lowest from here on, polymorph F2
uuduuddududdduddduud in 101/011/002

Heisenberg fit, E = −Σ J s·s′ over pairs of unit spins within 7.75 Å, polymorph F2: 34 orders, rms energy 33.764 meV, rms miss of an order that is left out 1.392 meV
pair   distance (Å)  pairs a cell  J (meV)  error (meV)
Co–Co  2.99–2.99     1             -3.916   0.185
Co–Co  3.54–3.54     1             -0.535   0.186
Co–Co  3.74–3.77     3             0.875    0.084
Co–Co  5.58–5.68     2             0.095    0.114
Co–Co  6.50–6.65     17            -0.008   0.025
Co–Co  7.49–7.65     5             -0.302   0.051
Co–Fe  3.15–3.20     2             -12.209  0.118
Co–Fe  3.75–3.77     9             0.766    0.033
Co–Fe  4.27–4.33     2             -0.370   0.126
Co–Fe  5.74–5.79     2             -0.049   0.120
Co–Fe  6.12–6.21     2             -0.101   0.123
Co–Fe  6.55–6.66     8             0.016    0.038
Co–Fe  6.86–6.86     1             0.059    0.144
Co–Fe  7.20–7.24     3             0.080    0.071
Co–Fe  7.49–7.65     18            -0.193   0.024
Fe–Fe  3.75–3.77     3             0.424    0.070
Fe–Fe  6.50–6.66     18            -0.032   0.029
Fe–Fe  7.48–7.68     7             -0.162   0.040

Classical Monte Carlo on the fitted couplings, without anisotropy, polymorph F2. The order parameter m is the root of the spins' share in their strongest wavevector, and the other columns are the largest cell's. χ is from the net moment's mean square with nothing subtracted, so in a cell with a net moment it grows with the cell
T (K)  m, 720 spins  m, 1280 spins  m, 2880 spins  C (k_B a spin)  χ (μB/T a spin)  net moment / saturation  wavevector
2      0.669         0.636          0.594          0.99            0.454            0.011                    0 0 0.5
2.48   0.578         0.575          0.561          1.06            0.397            0.011                    0 0 0.5
3.29   0.515         0.464          0.425          1.06            0.361            0.013                    0 0 0.5
4.36   0.403         0.357          0.290          1.19            0.274            0.013                    0 0 0.5
5.39   0.317         0.273          0.205          1.01            0.303            0.015                    0 0 0.5
7.16   0.256         0.209          0.150          1.03            0.313            0.017                    0 0.083 0.5

Peaks in that Monte Carlo, polymorph F2
spins  peak of m's variance (K)  maximum of smoothed C (K)  its height (k_B a spin)
720    4.42                      5.79                       1.15
1280   4.15                      2.48                       1.21
2880   3.56                      3.06                       1.17
peak of m's variance for 8 sets of couplings drawn from the fit's errors, each cooled through half as many temperatures, 720 spins (K): 2.33, 4.15, 4.95, 6.31, 4.62, 4.07, 4.48, 3.36
their standard deviation (K): 1.16
m at the lowest temperature (2 K), from the smallest cell to the largest: 0.669, 0.636, 0.594
the largest cell's strongest wavevector at the 10 temperatures below the peak: 0 0 0.5 at 10
its highest m there: 0.611, too low to establish an order with one wavevector

The lowest order after its own relaxation in r²SCAN+U+D4, polymorph F2. A supercell has its own k-mesh, so this energy doesn't compare with the primitive cell's
state         atoms  volume (Å³ an atom)  space group  E (eV)         gap (eV)  moments (μB)
lowest order  84     24.473               P1           -266951.10684  2.962     Fe |m| 3.34 to 3.67 Co |m| 2.53 to 2.73



Our DFT code, the lowest of the runs with spin–orbit coupling, polymorph F2. Fully relativistic potentials give this energy a zero of its own.
r²SCAN+U gives a shell that isn't half full too little orbital moment, in an f shell by several times, so its orbital and total moments here are unreliable
Magnetization: |M| = 5.9943 μB,  M = (-4.2384, -0.0002, -4.2388) μB
E sigma→0 (E₀):  -266729.068798 eV
--- Hubbard shell moments (per corrected site; Tr N in electrons; μ in μ_B) ---
  shell 0 (Fe): Tr N=6.2545  μ_S=(+2.6353, -0.0002, +2.6357)  μ_L=(+0.0299, -0.0123, +0.0480)  μ=(+2.6652, -0.0125, +2.6836)
  shell 1 (Fe): Tr N=6.2432  μ_S=(+2.6200, -0.0002, +2.6199)  μ_L=(+0.0312, -0.0103, +0.0255)  μ=(+2.6512, -0.0104, +2.6454)
  shell 2 (Fe): Tr N=6.2563  μ_S=(-2.6347, +0.0002, -2.6350)  μ_L=(-0.0291, +0.0133, -0.0472)  μ=(-2.6638, +0.0136, -2.6822)
  shell 3 (Fe): Tr N=6.2530  μ_S=(+2.6367, -0.0000, +2.6368)  μ_L=(+0.0372, -0.0010, +0.0402)  μ=(+2.6740, -0.0010, +2.6769)
  shell 4 (Fe): Tr N=6.2544  μ_S=(+2.6354, -0.0003, +2.6358)  μ_L=(+0.0297, -0.0116, +0.0462)  μ=(+2.6651, -0.0119, +2.6820)
  (the other shells' lines are left out)

Our DFT code, high-frequency dielectric tensor by linear response in HSE06, polymorph F2, and the hybrid's share of exact exchange
  3.875    0.019    0.018
  0.019    3.839   -0.002
  0.018   -0.002    3.279
3 / trace = 3 / 10.993 = 0.273
Our DFT code warned that the k-mesh looks too coarse for this response.

On the structure relaxed in r2SCAN+EpsX+D4, polymorph F2 (84 atoms, P1, 24.05 Å³ an atom). The gaps are between the points of a coarse k-mesh, and so are upper limits
method and order                E (eV)         gap (eV)  net moment (μB)  moments (μB)
r2SCAN+EpsX+D4, lowest order    -266895.92612  4.581     -6.0             Fe |m| 3.36 to 3.68 Co |m| 2.55 to 2.73
r2SCAN+EpsX+D4, parallel spins  -266895.78999  4.409     70.0             Fe |m| 3.37 to 3.68 Co |m| 2.55 to 2.73
HSE06+D4, lowest order          -266397.24157  2.825     -6.0             Fe |m| 3.30 to 3.63 Co |m| 2.49 to 2.67 Br |m| 0.00 to 0.11

The lowest order's own cell after that relaxation, and its moments over 0.3 μB, polymorph F2
a =   3.2061   5.5680   0.0354  (Å; length 6.425)
b =   9.8062  -5.6772   0.0106  (Å; length 11.331)
c =  -4.9312   2.4937 -27.7554  (Å; length 28.300)
element  fractional position   moment (μB)
Fe       0.9889 0.9840 0.7251  +3.68
Fe       0.9522 0.8839 0.0227  +3.36
Fe       0.1492 0.7069 0.5009  -3.67
Fe       0.3075 0.7640 0.2770  +3.68
Fe       0.4887 0.8167 0.7252  +3.68
Co       0.1490 0.3740 0.5009  -2.73
Co       0.1494 0.0398 0.5010  -2.73
Co       0.3073 0.4309 0.2772  +2.73
Co       0.5527 0.8764 0.9582  -2.56
Co       0.2742 0.1487 0.9615  +2.55
Fe       0.4889 0.4840 0.7251  -3.68
Fe       0.4522 0.3839 0.0227  -3.36
Fe       0.6492 0.2069 0.5009  -3.67
Fe       0.8075 0.2640 0.2770  +3.68
Fe       0.9887 0.3167 0.7252  -3.68
Co       0.6490 0.8740 0.5009  -2.73
Co       0.6494 0.5398 0.5010  -2.73
Co       0.8073 0.9309 0.2772  +2.73
Co       0.0527 0.3764 0.9582  +2.56
Co       0.7742 0.6487 0.9615  -2.55

### Limits

An order is the lowest only among the collinear ones that were tried, and on the one state of the open shells that they started from. Any temperature is for classical spins with fitted couplings. For an open f shell that isn't half filled, those leave out the shell's large anisotropy, and the temperature is no prediction.

## The Hubbard U of Zn5Fe5Co5Br24O3, polymorph F2

Semilocal functionals spread the electrons of a partly filled d or f shell too far, because each electron partly repels itself. DFT+U adds a penalty on fractional occupations of that shell, and its strength U has to come from somewhere. Here it is calculated in two ways, in VASP 6.6.1 with r²SCAN.

The structure is state F2-407 of polymorph F2. These are its lattice vectors in Å, and its atoms with their fractional coordinates:

```
   6.4480    0.0000    0.0000
   3.2196    5.5917    0.0000
   0.5772    1.7102   27.6682
1 O 0.0933 0.2388 0.0007
2 O 0.6081 0.6987 0.9976
3 O 0.5483 0.2205 0.9976
4 Fe 0.7260 0.9657 0.2738
5 Fe 0.4053 0.8981 0.4966
6 Fe 0.0842 0.8294 0.7200
7 Fe 0.7495 0.5001 0.7202
8 Fe 0.8552 0.1509 0.0214
9 Co 0.7392 0.2312 0.4963
10 Co 0.0723 0.5649 0.4963
11 Co 0.3914 0.6330 0.2737
12 Co 0.0586 0.2997 0.2736
13 Co 0.4186 0.1646 0.7205
14 Zn 0.3951 0.0055 0.9707
15 Zn 0.4754 0.4031 0.9353
16 Zn 0.2904 0.3201 0.0445
17 Zn 0.8911 0.5371 0.9602
18 Zn 0.6568 0.6979 0.0645
19 Br 0.7513 0.8177 0.7734
20 Br 0.0567 0.9814 0.2213
21 Br 0.7284 0.2876 0.3258
22 Br 0.7440 0.1815 0.6671
23 Br 0.7393 0.9139 0.4442
24 Br 0.0714 0.8821 0.5487
25 Br 0.0439 0.7201 0.0721
26 Br 0.0837 0.7712 0.9347
27 Br 0.4186 0.4803 0.7735
28 Br 0.7235 0.6445 0.2213
29 Br 0.3936 0.9497 0.3260
30 Br 0.4167 0.8496 0.6672
31 Br 0.4021 0.5790 0.4440
32 Br 0.7447 0.5467 0.5489
33 Br 0.7316 0.3310 0.1041
34 Br 0.7599 0.4482 0.8873
35 Br 0.0898 0.1473 0.7731
36 Br 0.3859 0.3200 0.2214
37 Br 0.0637 0.6139 0.3263
38 Br 0.0854 0.5115 0.6672
39 Br 0.0669 0.2491 0.4440
40 Br 0.4093 0.2174 0.5488
41 Br 0.3869 0.0242 0.1108
42 Br 0.4105 0.1253 0.8882
```

### The U that matches a hybrid functional

A hybrid functional removes part of the same self-interaction error as a U does, with no parameter for each element. So one way to fix U is to ask at which value r²SCAN+U leaves the same moment on the open shell as HSE06 does. That moment measures how far the shell's electrons are shared with its neighbours. All these runs have the cell of 42 atoms, a 3×3×1 k-mesh and a cutoff of 500 eV, so that they can be compared directly. The U has Dudarev's form, in which it stands for U − J, and is the same on every open shell. Every run starts from the orbitals at U = 4 eV, directly or through its neighbours in U, and is restarted if it doesn't settle, sometimes from free atoms. The inputs shown are excerpts, and the cycles shown are the last start's last. HSE06 has PRECFOCK = Fast. In the tables of moments, ion 4 is Fe, ion 5 is Fe, ion 6 is Fe, ion 7 is Fe, ion 8 is Fe, ion 9 is Co, ion 10 is Co, ion 11 is Co, ion 12 is Co, ion 13 is Co.

#### r²SCAN+U at U = 0 eV

```
DAV:  31    -0.566329582608E+03   -0.35516E-03   -0.33527E-04  5655   0.172E-01    0.502E-02
DAV:  32    -0.566329593953E+03   -0.11345E-04   -0.11500E-04  5205   0.156E-01
   1 F= -.56632959E+03 E0= -.56632959E+03  d E =-.565699E-11  mag=    35.0000

 magnetization (x)
# of ion       s       p       d       f       tot
    4        0.015   0.014   3.483   0.000   3.512
    5        0.015   0.014   3.483   0.000   3.512
    6        0.016   0.014   3.477   0.000   3.507
    7        0.016   0.014   3.477   0.000   3.507
    8        0.026   0.032   3.419  -0.000   3.476
    9        0.010   0.007   2.526   0.000   2.543
   10        0.010   0.007   2.527   0.000   2.544
   11        0.010   0.007   2.526   0.000   2.543
   12        0.010   0.007   2.526   0.000   2.543
   13        0.010   0.007   2.521   0.000   2.538
```

| Spin | Highest filled level (eV) | Lowest empty level (eV) |
| --- | --- | --- |
| 1 | 1.5237 | 4.3619 |
| 2 | 2.5842 | 2.8834 |

The gap is 2.8834 − (2.5842) = 0.2992 eV.

#### r²SCAN+U at U = 2 eV

```
DAV:  29    -0.558896171363E+03   -0.34811E-03   -0.26880E-04  5070   0.162E-01    0.161E-01
DAV:  30    -0.558896168075E+03    0.32877E-05   -0.10090E-04  4650   0.618E-02
   1 F= -.55889617E+03 E0= -.55889617E+03  d E =-.332126E-11  mag=    35.0000

 magnetization (x)
# of ion       s       p       d       f       tot
    4        0.016   0.016   3.537   0.000   3.569
    5        0.016   0.015   3.536   0.000   3.568
    6        0.017   0.016   3.537   0.000   3.569
    7        0.017   0.016   3.538   0.000   3.570
    8        0.025   0.031   3.497  -0.000   3.554
    9        0.011   0.008   2.608   0.000   2.628
   10        0.011   0.008   2.609   0.000   2.628
   11        0.011   0.008   2.608   0.000   2.627
   12        0.011   0.008   2.609   0.000   2.628
   13        0.011   0.009   2.610   0.000   2.630
```

| Spin | Highest filled level (eV) | Lowest empty level (eV) |
| --- | --- | --- |
| 1 | 1.3124 | 4.4004 |
| 2 | 2.0130 | 3.6220 |

The gap is 3.6220 − (2.0130) = 1.6090 eV.

#### r²SCAN+U at U = 4 eV

```
ENCUT = 500
LASPH = True
LMAXMIX = 6
EDIFF = 4.2e-05
ISMEAR = 0
SIGMA = 0.03
ISPIN = 2
LDAU = True
LDAUTYPE = 2
LDAUL = -1 2 2 -1 -1
LDAUU = 0 4 4 0 0
LDAUJ = 0 0 0 0 0
METAGGA = R2SCAN
ISTART = 0
ICHARG = 2
```

```
DAV:  62    -0.552349984125E+03   -0.32030E-03   -0.55386E-04  7050   0.140E-01    0.370E-02
DAV:  63    -0.552350013347E+03   -0.29222E-04   -0.13321E-04  5340   0.140E-01
   1 F= -.55235001E+03 E0= -.55235001E+03  d E =-.748408E-35  mag=    34.9999

 magnetization (x)
# of ion       s       p       d       f       tot
    4        0.017   0.017   3.594   0.000   3.628
    5        0.017   0.017   3.593   0.000   3.627
    6        0.017   0.017   3.594   0.000   3.629
    7        0.017   0.017   3.595   0.000   3.629
    8        0.025   0.031   3.560  -0.000   3.616
    9        0.012   0.010   2.670   0.000   2.691
   10        0.012   0.010   2.670   0.000   2.692
   11        0.012   0.010   2.669   0.000   2.691
   12        0.012   0.010   2.670   0.000   2.691
   13        0.012   0.010   2.671   0.000   2.693
```

| Spin | Highest filled level (eV) | Lowest empty level (eV) |
| --- | --- | --- |
| 1 | 1.1500 | 4.4299 |
| 2 | 1.4409 | 4.3700 |

The gap is 4.3700 − (1.4409) = 2.9291 eV.

#### r²SCAN+U at U = 6 eV

```
DAV:   9    -0.546479501487E+03   -0.47804E-03   -0.41489E-03 10275   0.479E-01    0.737E-02
DAV:  10    -0.546479503679E+03   -0.21924E-05   -0.38218E-04  8310   0.198E-01
   1 F= -.54647950E+03 E0= -.54647950E+03  d E =-.742046E-43  mag=    35.0000

 magnetization (x)
# of ion       s       p       d       f       tot
    4        0.018   0.018   3.639   0.000   3.675
    5        0.018   0.018   3.639   0.000   3.675
    6        0.018   0.018   3.640   0.000   3.676
    7        0.018   0.018   3.640   0.000   3.677
    8        0.024   0.031   3.609  -0.000   3.664
    9        0.013   0.011   2.717   0.000   2.741
   10        0.013   0.011   2.717   0.000   2.741
   11        0.013   0.011   2.717   0.000   2.740
   12        0.013   0.011   2.717   0.000   2.741
   13        0.013   0.011   2.718   0.000   2.742
```

| Spin | Highest filled level (eV) | Lowest empty level (eV) |
| --- | --- | --- |
| 1 | 1.0369 | 4.4477 |
| 2 | 0.9152 | 4.5297 |

The gap is 4.4477 − (1.0369) = 3.4108 eV.

#### r²SCAN+U at U = 8 eV

```
DAV:   9    -0.541149367677E+03   -0.60574E-03   -0.69908E-03 10770   0.674E-01    0.784E-02
DAV:  10    -0.541149371824E+03   -0.41469E-05   -0.41034E-04  8400   0.177E-01
   1 F= -.54114937E+03 E0= -.54114937E+03  d E =-.280835E-80  mag=    35.0000

 magnetization (x)
# of ion       s       p       d       f       tot
    4        0.018   0.019   3.675   0.000   3.713
    5        0.018   0.019   3.675   0.000   3.712
    6        0.018   0.019   3.676   0.000   3.713
    7        0.018   0.019   3.676   0.000   3.714
    8        0.024   0.030   3.649  -0.000   3.703
    9        0.013   0.012   2.753   0.000   2.778
   10        0.013   0.012   2.753   0.000   2.778
   11        0.013   0.012   2.753   0.000   2.778
   12        0.013   0.012   2.753   0.000   2.778
   13        0.014   0.012   2.754   0.000   2.779
```

| Spin | Highest filled level (eV) | Lowest empty level (eV) |
| --- | --- | --- |
| 1 | 0.9882 | 4.4652 |
| 2 | 0.9356 | 4.5585 |

The gap is 4.4652 − (0.9882) = 3.4770 eV.

#### r²SCAN+U at U = 10 eV

```
DAV:   9    -0.536257126731E+03   -0.62278E-03   -0.74366E-03 10800   0.724E-01    0.751E-02
DAV:  10    -0.536257126695E+03    0.36518E-07   -0.41805E-04  8610   0.199E-01
   1 F= -.53625713E+03 E0= -.53625713E+03  d E =-.120017E-20  mag=    35.0000

 magnetization (x)
# of ion       s       p       d       f       tot
    4        0.018   0.020   3.704   0.000   3.742
    5        0.018   0.020   3.704   0.000   3.742
    6        0.018   0.020   3.704   0.000   3.743
    7        0.018   0.020   3.705   0.000   3.743
    8        0.024   0.030   3.681   0.000   3.735
    9        0.014   0.012   2.780   0.000   2.806
   10        0.014   0.012   2.780   0.000   2.806
   11        0.014   0.012   2.780   0.000   2.806
   12        0.014   0.012   2.780   0.000   2.806
   13        0.014   0.012   2.781   0.000   2.807
```

| Spin | Highest filled level (eV) | Lowest empty level (eV) |
| --- | --- | --- |
| 1 | 0.9955 | 4.4804 |
| 2 | 0.9540 | 4.5800 |

The gap is 4.4804 − (0.9955) = 3.4849 eV.

#### HSE06

```
ENCUT = 500
LASPH = True
LMAXMIX = 6
EDIFF = 0.000168
ISMEAR = 0
SIGMA = 0.03
ISPIN = 2
GGA = PE
LHFCALC = True
HFSCREEN = 0.20787
PRECFOCK = Fast
ISTART = 1
ICHARG = 0
```

```
DAV:   8    -0.230363969401E+03    0.19002E-03   -0.89288E-04  7008   0.333E-01    0.227E-01
DAV:   9    -0.230363926021E+03    0.43380E-04   -0.28179E-04  5440   0.280E-01
   1 F= -.23036393E+03 E0= -.23036393E+03  d E =-.206335E-22  mag=    35.0000

 magnetization (x)
# of ion       s       p       d       f       tot
    4        0.013   0.017   3.538   0.000   3.568
    5        0.013   0.017   3.538   0.000   3.568
    6        0.013   0.018   3.539   0.000   3.569
    7        0.013   0.018   3.539   0.000   3.570
    8        0.022   0.033   3.501  -0.000   3.556
    9        0.009   0.007   2.618   0.000   2.634
   10        0.009   0.007   2.618   0.000   2.634
   11        0.009   0.007   2.617   0.000   2.633
   12        0.009   0.007   2.618   0.000   2.634
   13        0.009   0.007   2.620   0.000   2.636
```

| Spin | Highest filled level (eV) | Lowest empty level (eV) |
| --- | --- | --- |
| 1 | 0.8570 | 4.6906 |
| 2 | 1.1507 | 4.1237 |

The gap is 4.1237 − (1.1507) = 2.9730 eV.

#### Matching

The gap matches HSE06's at U = 4 + 2 × (2.9730 − 2.9291) / (3.4108 − 2.9291) = 4.18 eV. Between those runs, 0.1 eV of gap is worth 0.42 eV of U.

The gap reaches half of HSE06's at U = 0 + 2 × (1.4865 − 0.2992) / (1.6090 − 0.2992) = 1.81 eV. No shell that gets a U is given a lower one, so that the crystal stays clearly an insulator, as it is in HSE06.

Fe's mean moment is 3.5310 μB in HSE06, and 3.5290 and 3.5872 at U = 2 and 4 eV. So U = 2 + 2 × (3.5310 − 3.5290) / (3.5872 − 3.5290) = 2.07 eV. Atom by atom the same working gives 2.04, 2.07, 2.07, 2.04, 2.13, and those that match have a standard deviation of 0.03 eV. The moment changes by 0.0291 μB per eV there, so its last printed digit is worth 0.03 eV. In quadrature these give ± 0.05 eV, which is numerical only.

Co's mean moment is 2.6182 μB in HSE06, and 2.6088 and 2.6700 at U = 2 and 4 eV. So U = 2 + 2 × (2.6182 − 2.6088) / (2.6700 − 2.6088) = 2.31 eV. Atom by atom the same working gives 2.32, 2.30, 2.30, 2.30, 2.33, and those that match have a standard deviation of 0.01 eV. The moment changes by 0.0306 μB per eV there, so its last printed digit is worth 0.03 eV. In quadrature these give ± 0.04 eV, which is numerical only.

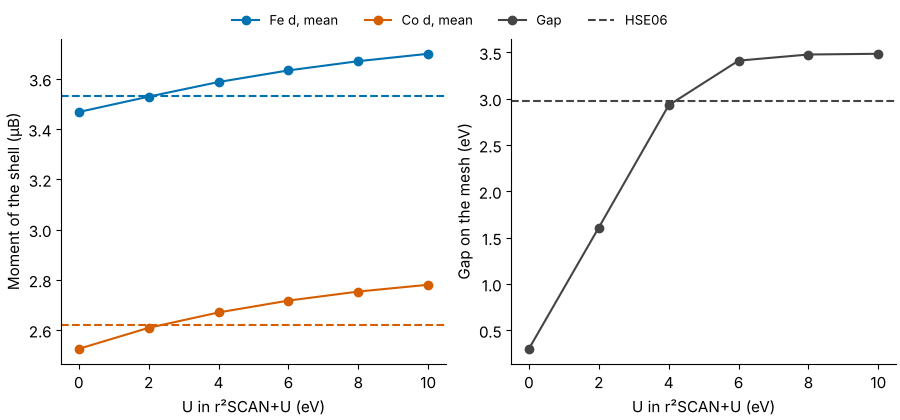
The open shell's moment (left) and the gap (right) in r²SCAN+U against U. The dashed lines are HSE06's values on the same cell and k-mesh.

### Linear response

The exact energy is straight between whole numbers of electrons, and a semilocal functional's is curved. DFT+U assumes that the same should hold for one shell. Linear response measures that curvature. The levels of one atom's shell are lowered by a small amount α, and the shell's electrons N are counted. With the density held the answer is χ₀ = dN/dα, which comes from the orbitals mixing anew, and in a metal also from their refilling. Once the density is self-consistent it is χ, which the electrons' repulsion has made smaller. Then U = 1/χ − 1/χ₀. In VASP the shift is LDAUTYPE = 3, whose LDAUU and LDAUJ lower the two spins' levels. It can't be joined with a U, so the state that answers is plain r²SCAN's. A meta-GGA's potential depends on the kinetic-energy density too, so that is held along with the density. The occupation matrices are held with them, which is why the bare count is read from the table of charges. Only the shifted atom's own answer is inverted, and not the matrix over all sites.

#### Fe (atom 5), in a cell of 42 atoms

The cell is the primitive one, which puts the shifted atom's nearest image 6.45 Å away, and the k-mesh is 3×3×1. The shifted atom is made a species of its own, so these outputs number the ions anew, with it as ion 1. Of the other Fe, ion 39 lies 6.53 Å from it, ion 40 lies 6.55 Å from it, ion 41 lies 6.54 Å from it, ion 42 lies 13.5 Å from it.

The main lines of the ground state's input and its cycles, both from its last start if it needed several, the shell's occupation matrix for each spin, and the charges and moments:

```
ENCUT = 500
LASPH = True
LMAXMIX = 6
EDIFF = 8.4e-07
ISMEAR = 0
SIGMA = 0.03
ISPIN = 2
METAGGA = R2SCAN
LDAU = True
LDAUTYPE = 3
LDAUL = 2 -1 -1 -1 -1 2
LDAUU = 0 0 0 0 0 0
LDAUJ = 0 0 0 0 0 0
ISTART = 0
ICHARG = 2
```

```
       N       E                     dE             d eps       ncg     rms          rms(c)
DAV:   1     0.973396166912E+04    0.97340E+04   -0.14420E+05  6180   0.240E+03
DAV:   2     0.222781939116E+04   -0.75061E+04   -0.71062E+04  6420   0.100E+03
DAV:   3     0.160339463790E+02   -0.22118E+04   -0.20633E+04  9486   0.705E+02
DAV:   4    -0.540142679886E+03   -0.55618E+03   -0.50271E+03 10341   0.474E+02
DAV:   5    -0.670774132266E+03   -0.13063E+03   -0.12269E+03 10263   0.322E+02
DAV:   6    -0.701874136182E+03   -0.31100E+02   -0.29810E+02 10560   0.135E+02    0.588E+01
DAV:   7    -0.568162781680E+03    0.13371E+03   -0.39233E+02  9912   0.227E+02    0.468E+01
DAV:   8    -0.571261909522E+03   -0.30991E+01   -0.82463E+01  9804   0.173E+02    0.688E+01
DAV:   9    -0.566759247573E+03    0.45027E+01   -0.53154E+01  9858   0.966E+01    0.457E+01
DAV:  10    -0.564325443533E+03    0.24338E+01   -0.13416E+01 10083   0.577E+01    0.286E+01
DAV:  11    -0.563784524335E+03    0.54092E+00   -0.37869E+00 10011   0.256E+01    0.241E+01
DAV:  12    -0.563730355676E+03    0.54169E-01   -0.21879E+00  9723   0.279E+01    0.235E+01
DAV:  13    -0.563602739531E+03    0.12762E+00   -0.22678E+00 10029   0.233E+01    0.168E+01
DAV:  14    -0.564993060866E+03   -0.13903E+01   -0.59341E+00  9066   0.365E+01    0.273E+01
DAV:  15    -0.564240771033E+03    0.75229E+00   -0.37089E+00 10245   0.172E+01    0.153E+01
DAV:  16    -0.564666867294E+03   -0.42610E+00   -0.69659E-01 10119   0.109E+01    0.142E+01
DAV:  17    -0.564850870823E+03   -0.18400E+00   -0.27579E-01 10002   0.651E+00    0.124E+01
DAV:  18    -0.565366380032E+03   -0.51551E+00   -0.33352E-01 10182   0.106E+01    0.117E+01
DAV:  19    -0.565712211930E+03   -0.34583E+00   -0.43432E-01 10497   0.916E+00    0.110E+01
DAV:  20    -0.566149203171E+03   -0.43699E+00   -0.47234E-01 10335   0.116E+01    0.101E+01
DAV:  21    -0.566269650943E+03   -0.12045E+00   -0.52079E-01 10209   0.134E+01    0.799E+00
DAV:  22    -0.566476240490E+03   -0.20659E+00   -0.46335E-01 10299   0.126E+01    0.657E+00
DAV:  23    -0.566510560784E+03   -0.34320E-01   -0.23679E-01 10506   0.103E+01    0.511E+00
DAV:  24    -0.566469174502E+03    0.41386E-01   -0.16025E-01 10515   0.938E+00    0.468E+00
DAV:  25    -0.566440703162E+03    0.28471E-01   -0.96020E-02 10353   0.741E+00    0.374E+00
DAV:  26    -0.566422985019E+03    0.17718E-01   -0.10711E-01 10533   0.491E+00    0.368E+00
DAV:  27    -0.566416152831E+03    0.68322E-02   -0.28826E-02 10056   0.181E+00    0.345E+00
DAV:  28    -0.566403088197E+03    0.13065E-01   -0.12739E-02 10236   0.286E+00    0.313E+00
DAV:  29    -0.566370901661E+03    0.32187E-01   -0.62179E-02 10362   0.803E+00    0.189E+00
DAV:  30    -0.566353370197E+03    0.17531E-01   -0.58198E-02 10506   0.440E+00    0.144E+00
DAV:  31    -0.566345782758E+03    0.75874E-02   -0.15013E-02 10515   0.219E+00    0.159E+00
DAV:  32    -0.566338146771E+03    0.76360E-02   -0.14084E-02 10470   0.352E+00    0.114E+00
DAV:  33    -0.566332405850E+03    0.57409E-02   -0.24140E-02 10506   0.424E+00    0.661E-01
DAV:  34    -0.566331539168E+03    0.86668E-03   -0.22986E-02 10461   0.279E+00    0.443E-01
DAV:  35    -0.566331491786E+03    0.47382E-04   -0.99090E-03 10389   0.128E+00    0.394E-01
DAV:  36    -0.566331157155E+03    0.33463E-03   -0.33424E-03 10290   0.704E-01    0.340E-01
DAV:  37    -0.566329889797E+03    0.12674E-02   -0.12655E-03 10218   0.991E-01    0.268E-01
DAV:  38    -0.566329507165E+03    0.38263E-03   -0.16362E-03 10353   0.694E-01    0.224E-01
DAV:  39    -0.566329497495E+03    0.96704E-05   -0.95287E-04 10164   0.268E-01    0.214E-01
DAV:  40    -0.566329390644E+03    0.10685E-03   -0.13319E-04 10353   0.204E-01    0.201E-01
DAV:  41    -0.566328878782E+03    0.51186E-03   -0.40776E-04 10209   0.986E-01    0.190E-01
DAV:  42    -0.566328785992E+03    0.92790E-04   -0.75956E-04  9876   0.364E-01    0.177E-01
DAV:  43    -0.566328303344E+03    0.48265E-03   -0.56352E-04 10146   0.113E+00    0.145E-01
DAV:  44    -0.566328313723E+03   -0.10378E-04   -0.14211E-03 10362   0.622E-01    0.123E-01
DAV:  45    -0.566328329255E+03   -0.15532E-04   -0.70739E-04  9786   0.710E-01    0.987E-02
DAV:  46    -0.566328445287E+03   -0.11603E-03   -0.87307E-04  9813   0.573E-01    0.914E-02
DAV:  47    -0.566328574936E+03   -0.12965E-03   -0.70617E-04 10425   0.216E-01    0.858E-02
DAV:  48    -0.566328604460E+03   -0.29525E-04   -0.89589E-05  9966   0.116E-01    0.840E-02
DAV:  49    -0.566328735370E+03   -0.13091E-03   -0.75379E-04  9939   0.560E-01    0.100E-01
DAV:  50    -0.566328922064E+03   -0.18669E-03   -0.62631E-04 10308   0.311E-01    0.995E-02
DAV:  51    -0.566328974583E+03   -0.52518E-04   -0.22545E-04 10074   0.150E-01    0.891E-02
DAV:  52    -0.566328959142E+03    0.15440E-04   -0.40016E-05  9642   0.141E-01    0.833E-02
DAV:  53    -0.566328977848E+03   -0.18705E-04   -0.20267E-05  7185   0.994E-02    0.809E-02
DAV:  54    -0.566329056238E+03   -0.78390E-04   -0.16540E-04  9570   0.224E-01    0.870E-02
DAV:  55    -0.566329060559E+03   -0.43205E-05   -0.82051E-05  9885   0.493E-02    0.817E-02
DAV:  56    -0.566329046175E+03    0.14384E-04   -0.86465E-06  6699   0.963E-02    0.811E-02
DAV:  57    -0.566328892747E+03    0.15343E-03   -0.10943E-04  9615   0.485E-01    0.619E-02
DAV:  58    -0.566328989191E+03   -0.96444E-04   -0.14308E-04 10245   0.157E-01    0.728E-02
DAV:  59    -0.566328989845E+03   -0.65400E-06   -0.35058E-05  9678   0.781E-02    0.748E-02
DAV:  60    -0.566328926581E+03    0.63264E-04   -0.17515E-05  7662   0.107E-01    0.747E-02
DAV:  61    -0.566328886733E+03    0.39848E-04   -0.40663E-05  9084   0.103E-01    0.780E-02
DAV:  62    -0.566328885988E+03    0.74469E-06   -0.18182E-05  7545   0.876E-02    0.837E-02
DAV:  63    -0.566328879943E+03    0.60450E-05   -0.10920E-05  7059   0.839E-02    0.872E-02
DAV:  64    -0.566328867943E+03    0.12001E-04   -0.11640E-05  7023   0.897E-02    0.931E-02
DAV:  65    -0.566328853940E+03    0.14002E-04   -0.17079E-05  7266   0.941E-02    0.101E-01
DAV:  66    -0.566328840368E+03    0.13572E-04   -0.66266E-05  9462   0.492E-02    0.107E-01
DAV:  67    -0.566328846062E+03   -0.56945E-05   -0.47050E-06  5646   0.313E-02    0.108E-01
DAV:  68    -0.566328822486E+03    0.23576E-04   -0.43804E-06  5583   0.345E-02    0.110E-01
DAV:  69    -0.566328785141E+03    0.37345E-04   -0.82654E-06  6195   0.487E-02    0.111E-01
DAV:  70    -0.566328781905E+03    0.32361E-05   -0.13734E-05  6951   0.280E-02    0.114E-01
DAV:  71    -0.566328784425E+03   -0.25201E-05   -0.38185E-06  5196   0.140E-02    0.114E-01
DAV:  72    -0.566328781823E+03    0.26021E-05   -0.70549E-07  3774   0.113E-02    0.115E-01
DAV:  73    -0.566328765502E+03    0.16322E-04   -0.17576E-06  4395   0.250E-02    0.115E-01
DAV:  74    -0.566328763261E+03    0.22410E-05   -0.19840E-06  4260   0.134E-02    0.115E-01
DAV:  75    -0.566328741187E+03    0.22074E-04   -0.24764E-06  4719   0.280E-02    0.117E-01
DAV:  76    -0.566328736959E+03    0.42279E-05   -0.74087E-06  5655   0.191E-02    0.118E-01
DAV:  77    -0.566328724489E+03    0.12471E-04   -0.30257E-06  4854   0.215E-02    0.118E-01
DAV:  78    -0.566328710386E+03    0.14103E-04   -0.45087E-06  5142   0.238E-02    0.119E-01
DAV:  79    -0.566328714851E+03   -0.44653E-05   -0.97332E-06  5592   0.123E-02    0.119E-01
DAV:  80    -0.566328714471E+03    0.37986E-06   -0.95472E-07  3729   0.925E-03
   1 F= -.56632871E+03 E0= -.56632871E+03  d E =-.161948E-11  mag=    35.0000
```

```
spin component  1
  0.9116  0.0177 -0.0005  0.0004  0.0004
  0.0177  0.9233  0.0003 -0.0002 -0.0005
 -0.0005  0.0003  0.9155  0.0008 -0.0007
  0.0004 -0.0002  0.0008  0.9290 -0.0091
  0.0004 -0.0005 -0.0007 -0.0091  0.9196
spin component  2
  0.5684 -0.3267  0.0391 -0.0241 -0.0448
 -0.3267  0.3794 -0.0277  0.0224  0.0292
  0.0391 -0.0277  0.0260  0.0078 -0.0081
 -0.0241  0.0224  0.0078  0.0933 -0.0307
 -0.0448  0.0292 -0.0081 -0.0307  0.0404
```

```
 total charge
# of ion       s       p       d       f       tot
    1        2.110   6.265   5.684   0.005  14.064
   39        2.110   6.265   5.684   0.005  14.065
   40        2.110   6.263   5.687   0.005  14.065
   41        2.109   6.262   5.687   0.005  14.063
   42        2.123   6.295   5.696   0.012  14.126

 magnetization (x)
# of ion       s       p       d       f       tot
    1        0.015   0.014   3.482   0.000   3.512
   39        0.015   0.014   3.482   0.000   3.511
   40        0.016   0.014   3.478   0.000   3.507
   41        0.016   0.014   3.478   0.000   3.508
   42        0.026   0.032   3.419  -0.000   3.476
```

The two traces add to 4.5990 + 1.1075 = 5.7065 d electrons. The table of charges is a slightly different projection, and has 5.684. A run with the density held has this input, and a self-consistent one ICHARG = 1 in place of 11:

```
ENCUT = 500
LASPH = True
LMAXMIX = 6
EDIFF = 8.4e-07
ISMEAR = 0
SIGMA = 0.03
ISPIN = 2
METAGGA = R2SCAN
LDAU = True
LDAUTYPE = 3
LDAUL = 2 -1 -1 -1 -1 2
LDAUU = 0.1 0.0 0.0 0.0 0.0 0.0
LDAUJ = 0.1 0.0 0.0 0.0 0.0 0.0
ISTART = 1
ICHARG = 11
```

With the density held, and LDAUU = 0 and LDAUJ = 0, which should give back the ground state:

```
DAV:   5    -0.566328705194E+03   -0.27692E-07   -0.27201E-07  3135   0.566E-03
DAV:   6    -0.566328705216E+03   -0.22737E-07   -0.22918E-07  3108   0.546E-03
   1 F= -.56632871E+03 E0= -.56632871E+03  d E =-.115140E-10  mag=    35.0000

 total charge
# of ion       s       p       d       f       tot
    1        2.110   6.265   5.684   0.005  14.064
   39        2.110   6.265   5.684   0.005  14.065
   40        2.110   6.263   5.687   0.005  14.065
   41        2.109   6.262   5.687   0.005  14.063
   42        2.123   6.295   5.696   0.012  14.126

 magnetization (x)
# of ion       s       p       d       f       tot
    1        0.015   0.014   3.482   0.000   3.512
   39        0.015   0.014   3.482   0.000   3.511
   40        0.016   0.014   3.478   0.000   3.507
   41        0.016   0.014   3.478   0.000   3.508
   42        0.026   0.032   3.419  -0.000   3.476
```

With the density held, and LDAUU = 0.1 and LDAUJ = 0.1:

```
DAV:   5    -0.566900408848E+03   -0.19665E-06   -0.19716E-06  3333   0.137E-02
DAV:   6    -0.566900409000E+03   -0.15198E-06   -0.15164E-06  3126   0.109E-02
   1 F= -.56690041E+03 E0= -.56690041E+03  d E =-.117601E-10  mag=    35.0000

 total charge
# of ion       s       p       d       f       tot
    1        2.110   6.265   5.704   0.005  14.085
   39        2.110   6.265   5.684   0.005  14.065
   40        2.110   6.263   5.687   0.005  14.065
   41        2.109   6.262   5.687   0.005  14.063
   42        2.123   6.295   5.696   0.012  14.126

 magnetization (x)
# of ion       s       p       d       f       tot
    1        0.015   0.014   3.469   0.000   3.498
   39        0.015   0.014   3.482   0.000   3.511
   40        0.016   0.014   3.478   0.000   3.507
   41        0.016   0.014   3.478   0.000   3.508
   42        0.026   0.032   3.419  -0.000   3.476
```

With the density held, and LDAUU = -0.1 and LDAUJ = -0.1:

```
DAV:   5    -0.565759146663E+03   -0.19148E-06   -0.19162E-06  3351   0.144E-02
DAV:   6    -0.565759146809E+03   -0.14587E-06   -0.14583E-06  3108   0.100E-02
   1 F= -.56575915E+03 E0= -.56575915E+03  d E =-.112693E-10  mag=    35.0000

 total charge
# of ion       s       p       d       f       tot
    1        2.110   6.265   5.661   0.005  14.042
   39        2.110   6.265   5.684   0.005  14.065
   40        2.110   6.263   5.687   0.005  14.065
   41        2.109   6.262   5.687   0.005  14.063
   42        2.123   6.295   5.696   0.012  14.126

 magnetization (x)
# of ion       s       p       d       f       tot
    1        0.015   0.014   3.498   0.000   3.527
   39        0.015   0.014   3.482   0.000   3.511
   40        0.016   0.014   3.478   0.000   3.507
   41        0.016   0.014   3.478   0.000   3.508
   42        0.026   0.032   3.419  -0.000   3.476
```

Self-consistent, with LDAUU = 0.1 and LDAUJ = 0.1:

```
DAV:  33    -0.566900564104E+03   -0.21234E-04   -0.62829E-05  8994   0.347E-02    0.232E-02
DAV:  34    -0.566900564057E+03    0.47403E-07   -0.47596E-06  5583   0.119E-02
   1 F= -.56690056E+03 E0= -.56690056E+03  d E =-.443939E-12  mag=    35.0000

spin component  1
  0.9117  0.0176 -0.0003  0.0002  0.0002
  0.0176  0.9236  0.0002 -0.0001 -0.0003
 -0.0003  0.0002  0.9157  0.0008 -0.0007
  0.0002 -0.0001  0.0008  0.9291 -0.0090
  0.0002 -0.0003 -0.0007 -0.0090  0.9198
spin component  2
  0.5753 -0.3306  0.0157 -0.0094 -0.0177
 -0.3306  0.3838 -0.0111  0.0088  0.0114
  0.0157 -0.0111  0.0238  0.0099 -0.0055
 -0.0094  0.0088  0.0099  0.0934 -0.0328
 -0.0177  0.0114 -0.0055 -0.0328  0.0374
```

The traces are 4.5999 + 1.1137 = 5.7136.

Self-consistent, with LDAUU = -0.1 and LDAUJ = -0.1:

```
DAV:  24    -0.565759021063E+03   -0.23974E-05   -0.86428E-07  3873   0.865E-03    0.391E-02
DAV:  25    -0.565759020253E+03    0.81010E-06   -0.11803E-06  4440   0.243E-02
   1 F= -.56575902E+03 E0= -.56575902E+03  d E =-.692302E-12  mag=    35.0000

spin component  1
  0.9116  0.0177 -0.0004  0.0001  0.0003
  0.0177  0.9233  0.0003 -0.0000 -0.0004
 -0.0004  0.0003  0.9153  0.0008 -0.0007
  0.0001 -0.0000  0.0008  0.9289 -0.0091
  0.0003 -0.0004 -0.0007 -0.0091  0.9195
spin component  2
  0.5677 -0.3289  0.0250 -0.0129 -0.0223
 -0.3289  0.3807 -0.0181  0.0123  0.0143
  0.0250 -0.0181  0.0238  0.0092 -0.0057
 -0.0129  0.0123  0.0092  0.0913 -0.0321
 -0.0223  0.0143 -0.0057 -0.0321  0.0371
```

The traces are 4.5986 + 1.1006 = 5.6992.

With the density held, and LDAUU = 0.05 and LDAUJ = 0.05:

```
DAV:   5    -0.566614299929E+03   -0.11715E-06   -0.11637E-06  3135   0.101E-02
DAV:   6    -0.566614300019E+03   -0.90600E-07   -0.91239E-07  3108   0.948E-03
   1 F= -.56661430E+03 E0= -.56661430E+03  d E =-.116355E-10  mag=    35.0000

 total charge
# of ion       s       p       d       f       tot
    1        2.110   6.265   5.694   0.005  14.075
   39        2.110   6.265   5.684   0.005  14.065
   40        2.110   6.263   5.687   0.005  14.065
   41        2.109   6.262   5.687   0.005  14.063
   42        2.123   6.295   5.696   0.012  14.126

 magnetization (x)
# of ion       s       p       d       f       tot
    1        0.015   0.014   3.475   0.000   3.505
   39        0.015   0.014   3.482   0.000   3.511
   40        0.016   0.014   3.478   0.000   3.507
   41        0.016   0.014   3.478   0.000   3.508
   42        0.026   0.032   3.419  -0.000   3.476
```

With the density held, and LDAUU = -0.05 and LDAUJ = -0.05:

```
DAV:   5    -0.566043644883E+03   -0.11213E-06   -0.11198E-06  3135   0.994E-03
DAV:   6    -0.566043644971E+03   -0.87755E-07   -0.87963E-07  3108   0.924E-03
   1 F= -.56604364E+03 E0= -.56604364E+03  d E =-.113922E-10  mag=    35.0000

 total charge
# of ion       s       p       d       f       tot
    1        2.110   6.265   5.673   0.005  14.054
   39        2.110   6.265   5.684   0.005  14.065
   40        2.110   6.263   5.687   0.005  14.065
   41        2.109   6.262   5.687   0.005  14.063
   42        2.123   6.295   5.696   0.012  14.126

 magnetization (x)
# of ion       s       p       d       f       tot
    1        0.015   0.014   3.490   0.000   3.519
   39        0.015   0.014   3.482   0.000   3.511
   40        0.016   0.014   3.478   0.000   3.507
   41        0.016   0.014   3.478   0.000   3.508
   42        0.026   0.032   3.419  -0.000   3.476
```

Self-consistent, with LDAUU = 0.05 and LDAUJ = 0.05:

```
DAV:  22    -0.566614866634E+03   -0.31069E-04   -0.22959E-05  7752   0.384E-02    0.185E-02
DAV:  23    -0.566614866326E+03    0.30838E-06   -0.57925E-06  4881   0.161E-02
   1 F= -.56661487E+03 E0= -.56661487E+03  d E =-.416230E-11  mag=    35.0000

spin component  1
  0.9118  0.0176 -0.0003  0.0001  0.0003
  0.0176  0.9234  0.0002  0.0000 -0.0003
 -0.0003  0.0002  0.9156  0.0008 -0.0007
  0.0001  0.0000  0.0008  0.9290 -0.0091
  0.0003 -0.0003 -0.0007 -0.0091  0.9197
spin component  2
  0.5737 -0.3302  0.0199 -0.0095 -0.0161
 -0.3302  0.3829 -0.0144  0.0093  0.0101
  0.0199 -0.0144  0.0240  0.0097 -0.0055
 -0.0095  0.0093  0.0097  0.0928 -0.0327
 -0.0161  0.0101 -0.0055 -0.0327  0.0372
```

The traces are 4.5995 + 1.1106 = 5.7101.

Self-consistent, with LDAUU = -0.05 and LDAUJ = -0.05:

```
DAV:  45    -0.566044404821E+03   -0.46123E-05   -0.85737E-06  6150   0.292E-02    0.739E-03
DAV:  46    -0.566044404743E+03    0.78224E-07   -0.45421E-06  5268   0.168E-02
   1 F= -.56604440E+03 E0= -.56604440E+03  d E =-.192588E-11  mag=    35.0000

spin component  1
  0.9116  0.0177 -0.0002  0.0001  0.0002
  0.0177  0.9233  0.0001 -0.0001 -0.0002
 -0.0002  0.0001  0.9154  0.0008 -0.0008
  0.0001 -0.0001  0.0008  0.9290 -0.0091
  0.0002 -0.0002 -0.0008 -0.0091  0.9196
spin component  2
  0.5703 -0.3301  0.0083 -0.0053 -0.0101
 -0.3301  0.3821 -0.0059  0.0050  0.0064
  0.0083 -0.0059  0.0232  0.0098 -0.0051
 -0.0053  0.0050  0.0098  0.0917 -0.0325
 -0.0101  0.0064 -0.0051 -0.0325  0.0368
```

The traces are 4.5989 + 1.1041 = 5.7030.

With the density held, and LDAUU = 0.1 and LDAUJ = -0.1:

```
DAV:   5    -0.566678974089E+03   -0.19849E-06   -0.19879E-06  3351   0.140E-02
DAV:   6    -0.566678974241E+03   -0.15252E-06   -0.15208E-06  3108   0.107E-02
   1 F= -.56667897E+03 E0= -.56667897E+03  d E =-.112693E-10  mag=    35.0000

 total charge
# of ion       s       p       d       f       tot
    1        2.110   6.265   5.668   0.005  14.049
   39        2.110   6.265   5.684   0.005  14.065
   40        2.110   6.263   5.687   0.005  14.065
   41        2.109   6.262   5.687   0.005  14.063
   42        2.123   6.295   5.696   0.012  14.126

 magnetization (x)
# of ion       s       p       d       f       tot
    1        0.015   0.014   3.505   0.000   3.534
   39        0.015   0.014   3.482   0.000   3.511
   40        0.016   0.014   3.478   0.000   3.507
   41        0.016   0.014   3.478   0.000   3.508
   42        0.026   0.032   3.419  -0.000   3.476
```

With the density held, and LDAUU = -0.1 and LDAUJ = 0.1:

```
DAV:   5    -0.565980581422E+03   -0.19022E-06   -0.18999E-06  3333   0.141E-02
DAV:   6    -0.565980581567E+03   -0.14537E-06   -0.14539E-06  3126   0.102E-02
   1 F= -.56598058E+03 E0= -.56598058E+03  d E =-.117601E-10  mag=    35.0000

 total charge
# of ion       s       p       d       f       tot
    1        2.110   6.265   5.697   0.005  14.078
   39        2.110   6.265   5.684   0.005  14.065
   40        2.110   6.263   5.687   0.005  14.065
   41        2.109   6.262   5.687   0.005  14.063
   42        2.123   6.295   5.696   0.012  14.126

 magnetization (x)
# of ion       s       p       d       f       tot
    1        0.015   0.014   3.462   0.000   3.491
   39        0.015   0.014   3.482   0.000   3.511
   40        0.016   0.014   3.478   0.000   3.507
   41        0.016   0.014   3.478   0.000   3.508
   42        0.026   0.032   3.419  -0.000   3.476
```

Self-consistent, with LDAUU = 0.1 and LDAUJ = -0.1:

```
DAV:  48    -0.566679672833E+03   -0.25533E-04   -0.58099E-05  9264   0.343E-02    0.139E-02
DAV:  49    -0.566679673466E+03   -0.63278E-06   -0.46275E-06  5178   0.168E-02
   1 F= -.56667967E+03 E0= -.56667967E+03  d E =-.759903E-11  mag=    35.0000

spin component  1
  0.9131  0.0172 -0.0002  0.0001  0.0001
  0.0172  0.9245  0.0001 -0.0001 -0.0002
 -0.0002  0.0001  0.9167  0.0008 -0.0008
  0.0001 -0.0001  0.0008  0.9300 -0.0089
  0.0001 -0.0002 -0.0008 -0.0089  0.9208
spin component  2
  0.5651 -0.3289  0.0103 -0.0061 -0.0117
 -0.3289  0.3806 -0.0074  0.0058  0.0076
  0.0103 -0.0074  0.0228  0.0096 -0.0050
 -0.0061  0.0058  0.0096  0.0905 -0.0323
 -0.0117  0.0076 -0.0050 -0.0323  0.0365
```

The traces are 4.6051 + 1.0955 = 5.7006.

Self-consistent, with LDAUU = -0.1 and LDAUJ = 0.1:

```
DAV:  30    -0.565981039932E+03   -0.81172E-05   -0.34079E-07  3081   0.177E-02    0.784E-02
DAV:  31    -0.565981040627E+03   -0.69514E-06   -0.63620E-07  3567   0.209E-02
   1 F= -.56598104E+03 E0= -.56598104E+03  d E =-.123839E-11  mag=    35.0000

spin component  1
  0.9101  0.0181 -0.0002  0.0002  0.0002
  0.0181  0.9222  0.0002 -0.0001 -0.0003
 -0.0002  0.0002  0.9143  0.0008 -0.0008
  0.0002 -0.0001  0.0008  0.9280 -0.0092
  0.0002 -0.0003 -0.0008 -0.0092  0.9185
spin component  2
  0.5774 -0.3306  0.0210 -0.0134 -0.0262
 -0.3306  0.3843 -0.0147  0.0125  0.0169
  0.0210 -0.0147  0.0244  0.0097 -0.0060
 -0.0134  0.0125  0.0097  0.0944 -0.0326
 -0.0262  0.0169 -0.0060 -0.0326  0.0383
```

The traces are 4.5931 + 1.1188 = 5.7119.

For shifts of ±0.1 eV, χ₀ = (5.704 − 5.661) / 0.2 = 0.21500 and χ = (5.7136 − 5.6992) / 0.2 = 0.07200 electrons per eV. So U = 1/χ − 1/χ₀ = 13.89 − 4.65 = 9.24 eV, which the rounding of the printed numbers leaves uncertain by 0.13.

The energy falls by Nα + χα²/2, so the last cycles' energies give the same quantities by another road: χ₀ = (2 × (-566.3287052) − (-566.9004090) − (-565.7591468)) / 0.1² = 0.21454, and χ = (2 × (-566.3287145) − (-566.9005641) − (-565.7590203)) / 0.1² = 0.21554. From these U = -0.02 eV.

For shifts of ±0.05 eV, χ₀ = (5.694 − 5.673) / 0.1 = 0.21000 and χ = (5.7101 − 5.7030) / 0.1 = 0.07100 electrons per eV. So U = 1/χ − 1/χ₀ = 14.08 − 4.76 = 9.32 eV, which the rounding of the printed numbers leaves uncertain by 0.27.

The energy falls by Nα + χα²/2, so the last cycles' energies give the same quantities by another road: χ₀ = (2 × (-566.3287052) − (-566.6143000) − (-566.0436450)) / 0.05² = 0.21382, and χ = (2 × (-566.3287145) − (-566.6148663) − (-566.0444047)) / 0.05² = 0.73685. From these U = -3.32 eV.

For Hund's J the two spins are counted apart. With the density held they are half the sum and half the difference of the charge and the moment.

| Run | Lowering of ↑ (eV) | Of ↓ (eV) | ↑ electrons | ↓ electrons |
| --- | --- | --- | --- | --- |
| bare | 0.1 | 0.1 | 4.5865 | 1.1175 |
| bare | -0.1 | -0.1 | 4.5795 | 1.0815 |
| bare | 0.1 | -0.1 | 4.5865 | 1.0815 |
| bare | -0.1 | 0.1 | 4.5795 | 1.1175 |
| screened | 0.1 | 0.1 | 4.5999 | 1.1137 |
| screened | -0.1 | -0.1 | 4.5986 | 1.1006 |
| screened | 0.1 | -0.1 | 4.6051 | 1.0955 |
| screened | -0.1 | 0.1 | 4.5931 | 1.1188 |

Half the sum of the two kinds of shift's slopes is the answer to ↑ alone, and half their difference that to ↓ alone. With a row for each spin that answers and a column for each that is shifted, χ₀ = [[0.0350, 0.0000], [0.0000, 0.1800]] and χ = [[0.0333, -0.0268], [-0.0255, 0.0910]]. Then f = χ⁻¹ − χ₀⁻¹ = [[10.26, 11.41], [10.88, 8.63]] eV, and J = (f↑↓ + f↓↑ − f↑↑ − f↓↓) / 4 = 0.85 eV. With no numerical error f↑↓ and f↓↑ would be equal. That formula weighs the two spins equally. Under opposite shifts they really change by a = 0.0600 and b = -0.1165 per eV, and with those weights J = −((f↑↑ − f↓↑)a + (f↑↓ − f↓↓)b) / (2(a − b)) = 1.02 eV. The latter is the one quoted, and moving the printed numbers at random by their rounding moves it by 0.157 eV.

#### Co (atom 9), in a cell of 42 atoms

The cell is the primitive one, which puts the shifted atom's nearest image 6.45 Å away, and the k-mesh is 3×3×1. The shifted atom is made a species of its own, so these outputs number the ions anew, with it as ion 1. Of the other Co, ion 39 lies 3.72 Å from it, ion 40 lies 6.53 Å from it, ion 41 lies 6.53 Å from it, ion 42 lies 6.56 Å from it.

The main lines of the ground state's input and its cycles, both from its last start if it needed several, the shell's occupation matrix for each spin, and the charges and moments:

```
ENCUT = 500
LASPH = True
LMAXMIX = 6
EDIFF = 1.26e-05
ISMEAR = 0
SIGMA = 0.03
ISPIN = 2
METAGGA = R2SCAN
LDAU = True
LDAUTYPE = 3
LDAUL = 2 -1 -1 -1 -1 2
LDAUU = 0 0 0 0 0 0
LDAUJ = 0 0 0 0 0 0
ISTART = 1
ICHARG = 0
```

```
       N       E                     dE             d eps       ncg     rms          rms(c)
DAV:   1    -0.566331934624E+03   -0.56633E+03   -0.17451E-05  4332   0.239E-02    0.399E-03
DAV:   2    -0.566331934789E+03   -0.16465E-06   -0.19982E-06  3636   0.210E-02    0.360E-03
DAV:   3    -0.566331934965E+03   -0.17593E-06   -0.11107E-06  3324   0.126E-02    0.327E-03
DAV:   4    -0.566331935237E+03   -0.27242E-06   -0.95346E-07  3207   0.152E-02    0.321E-03
DAV:   5    -0.566331935264E+03   -0.26565E-07   -0.82332E-07  3180   0.102E-02
   1 F= -.56633194E+03 E0= -.56633194E+03  d E =-.156239E-12  mag=    35.0000
```

```
spin component  1
  0.9207  0.0144  0.0004  0.0000  0.0002
  0.0144  0.9282 -0.0003  0.0001  0.0000
  0.0004 -0.0003  0.9226  0.0001  0.0001
  0.0000  0.0001  0.0001  0.9282 -0.0145
  0.0002  0.0000  0.0001 -0.0145  0.9206
spin component  2
  0.4519 -0.3675 -0.0218 -0.0018 -0.0136
 -0.3675  0.5708  0.0175 -0.0115  0.0011
 -0.0218  0.0175  0.0404 -0.0061 -0.0078
 -0.0018 -0.0115 -0.0061  0.5638  0.3686
 -0.0136  0.0011 -0.0078  0.3686  0.4612
```

```
 total charge
# of ion       s       p       d       f       tot
    1        2.127   6.180   6.683   0.004  14.993
   39        2.127   6.180   6.683   0.004  14.993
   40        2.127   6.180   6.683   0.004  14.994
   41        2.127   6.180   6.683   0.004  14.994
   42        2.126   6.178   6.686   0.004  14.995

 magnetization (x)
# of ion       s       p       d       f       tot
    1        0.010   0.007   2.527   0.000   2.544
   39        0.010   0.007   2.527   0.000   2.544
   40        0.010   0.007   2.526   0.000   2.543
   41        0.010   0.007   2.526   0.000   2.543
   42        0.010   0.007   2.521   0.000   2.538
```

The two traces add to 4.6203 + 2.0881 = 6.7084 d electrons. The table of charges is a slightly different projection, and has 6.683. A run with the density held has this input, and a self-consistent one ICHARG = 1 in place of 11:

```
ENCUT = 500
LASPH = True
LMAXMIX = 6
EDIFF = 1.26e-05
ISMEAR = 0
SIGMA = 0.03
ISPIN = 2
METAGGA = R2SCAN
LDAU = True
LDAUTYPE = 3
LDAUL = 2 -1 -1 -1 -1 2
LDAUU = 0.1 0.0 0.0 0.0 0.0 0.0
LDAUJ = 0.1 0.0 0.0 0.0 0.0 0.0
ISTART = 1
ICHARG = 11
```

With the density held, and LDAUU = 0 and LDAUJ = 0, which should give back the ground state:

```
DAV:   5    -0.566331935391E+03   -0.27343E-07   -0.27838E-07  3036   0.632E-03
DAV:   6    -0.566331935415E+03   -0.23982E-07   -0.23601E-07  3009   0.572E-03
   1 F= -.56633194E+03 E0= -.56633194E+03  d E =-.151363E-12  mag=    35.0000

 total charge
# of ion       s       p       d       f       tot
    1        2.127   6.180   6.683   0.004  14.993
   39        2.127   6.180   6.683   0.004  14.993
   40        2.127   6.180   6.683   0.004  14.994
   41        2.127   6.180   6.683   0.004  14.994
   42        2.126   6.178   6.686   0.004  14.995

 magnetization (x)
# of ion       s       p       d       f       tot
    1        0.010   0.007   2.527   0.000   2.544
   39        0.010   0.007   2.527   0.000   2.544
   40        0.010   0.007   2.526   0.000   2.543
   41        0.010   0.007   2.526   0.000   2.543
   42        0.010   0.007   2.521   0.000   2.538
```

With the density held, and LDAUU = 0.1 and LDAUJ = 0.1:

```
DAV:   5    -0.567003782227E+03   -0.16666E-06   -0.16649E-06  3036   0.134E-02
DAV:   6    -0.567003782352E+03   -0.12592E-06   -0.12591E-06  3009   0.107E-02
   1 F= -.56700378E+03 E0= -.56700378E+03  d E =-.258018E-09  mag=    35.0000

 total charge
# of ion       s       p       d       f       tot
    1        2.127   6.180   6.703   0.004  15.013
   39        2.127   6.180   6.682   0.004  14.993
   40        2.127   6.180   6.683   0.004  14.994
   41        2.127   6.180   6.683   0.004  14.994
   42        2.126   6.178   6.686   0.004  14.995

 magnetization (x)
# of ion       s       p       d       f       tot
    1        0.010   0.007   2.513   0.000   2.530
   39        0.010   0.007   2.527   0.000   2.544
   40        0.010   0.007   2.526   0.000   2.543
   41        0.010   0.007   2.526   0.000   2.543
   42        0.010   0.007   2.521   0.000   2.538
```

With the density held, and LDAUU = -0.1 and LDAUJ = -0.1:

```
DAV:   5    -0.565662042068E+03   -0.17270E-06   -0.17246E-06  3036   0.133E-02
DAV:   6    -0.565662042198E+03   -0.12967E-06   -0.12961E-06  3009   0.108E-02
   1 F= -.56566204E+03 E0= -.56566204E+03  d E =-.146233E-12  mag=    35.0000

 total charge
# of ion       s       p       d       f       tot
    1        2.127   6.180   6.664   0.004  14.975
   39        2.127   6.180   6.683   0.004  14.994
   40        2.127   6.180   6.683   0.004  14.994
   41        2.127   6.180   6.683   0.004  14.994
   42        2.126   6.178   6.686   0.004  14.995

 magnetization (x)
# of ion       s       p       d       f       tot
    1        0.010   0.007   2.539   0.000   2.556
   39        0.010   0.007   2.526   0.000   2.543
   40        0.010   0.007   2.526   0.000   2.543
   41        0.010   0.007   2.526   0.000   2.543
   42        0.010   0.007   2.521   0.000   2.538
```

Self-consistent, with LDAUU = 0.1 and LDAUJ = 0.1:

```
DAV:   9    -0.567003100315E+03   -0.18974E-06   -0.31892E-06  3171   0.248E-02    0.655E-03
DAV:  10    -0.567003100610E+03   -0.29497E-06   -0.28810E-06  3099   0.278E-02
   1 F= -.56700310E+03 E0= -.56700310E+03  d E =-.779006E-12  mag=    35.0000

spin component  1
  0.9209  0.0143  0.0004  0.0000  0.0002
  0.0143  0.9284 -0.0003  0.0001  0.0000
  0.0004 -0.0003  0.9228  0.0001  0.0001
  0.0000  0.0001  0.0001  0.9283 -0.0144
  0.0002  0.0000  0.0001 -0.0144  0.9208
spin component  2
  0.4534 -0.3669 -0.0220 -0.0017 -0.0137
 -0.3669  0.5716  0.0173 -0.0115  0.0011
 -0.0220  0.0173  0.0417 -0.0061 -0.0080
 -0.0017 -0.0115 -0.0061  0.5645  0.3679
 -0.0137  0.0011 -0.0080  0.3679  0.4628
```

The traces are 4.6212 + 2.0940 = 6.7152.

Self-consistent, with LDAUU = -0.1 and LDAUJ = -0.1:

```
DAV:   9    -0.565661430996E+03    0.94384E-07   -0.31671E-06  3216   0.238E-02    0.736E-03
DAV:  10    -0.565661430357E+03    0.63936E-06   -0.29604E-06  3090   0.208E-02
   1 F= -.56566143E+03 E0= -.56566143E+03  d E =-.258280E-12  mag=    35.0000

spin component  1
  0.9206  0.0145  0.0004  0.0000  0.0001
  0.0145  0.9281 -0.0003  0.0001  0.0000
  0.0004 -0.0003  0.9225  0.0001  0.0001
  0.0000  0.0001  0.0001  0.9281 -0.0145
  0.0001  0.0000  0.0001 -0.0145  0.9205
spin component  2
  0.4504 -0.3681 -0.0216 -0.0018 -0.0135
 -0.3681  0.5701  0.0176 -0.0114  0.0011
 -0.0216  0.0176  0.0391 -0.0063 -0.0078
 -0.0018 -0.0114 -0.0063  0.5631  0.3692
 -0.0135  0.0011 -0.0078  0.3692  0.4597
```

The traces are 4.6198 + 2.0824 = 6.7022.

With the density held, and LDAUU = 0.05 and LDAUJ = 0.05:

```
DAV:   5    -0.566667606240E+03   -0.11959E-06   -0.11956E-06  3036   0.106E-02
DAV:   6    -0.566667606336E+03   -0.95722E-07   -0.95614E-07  3009   0.982E-03
   1 F= -.56666761E+03 E0= -.56666761E+03  d E =-.626299E-11  mag=    35.0000

 total charge
# of ion       s       p       d       f       tot
    1        2.127   6.180   6.692   0.004  15.003
   39        2.127   6.180   6.682   0.004  14.993
   40        2.127   6.180   6.683   0.004  14.994
   41        2.127   6.180   6.683   0.004  14.994
   42        2.126   6.178   6.686   0.004  14.995

 magnetization (x)
# of ion       s       p       d       f       tot
    1        0.010   0.007   2.520   0.000   2.537
   39        0.010   0.007   2.527   0.000   2.544
   40        0.010   0.007   2.526   0.000   2.543
   41        0.010   0.007   2.526   0.000   2.543
   42        0.010   0.007   2.521   0.000   2.538
```

With the density held, and LDAUU = -0.05 and LDAUJ = -0.05:

```
DAV:   5    -0.565996751532E+03   -0.11869E-06   -0.11870E-06  3036   0.107E-02
DAV:   6    -0.565996751627E+03   -0.94471E-07   -0.94446E-07  3009   0.971E-03
   1 F= -.56599675E+03 E0= -.56599675E+03  d E =-.147381E-12  mag=    35.0000

 total charge
# of ion       s       p       d       f       tot
    1        2.127   6.180   6.673   0.004  14.984
   39        2.127   6.180   6.683   0.004  14.994
   40        2.127   6.180   6.683   0.004  14.994
   41        2.127   6.180   6.683   0.004  14.994
   42        2.126   6.178   6.686   0.004  14.995

 magnetization (x)
# of ion       s       p       d       f       tot
    1        0.010   0.007   2.533   0.000   2.550
   39        0.010   0.007   2.526   0.000   2.543
   40        0.010   0.007   2.526   0.000   2.543
   41        0.010   0.007   2.526   0.000   2.543
   42        0.010   0.007   2.521   0.000   2.538
```

Self-consistent, with LDAUU = 0.05 and LDAUJ = 0.05:

```
DAV:   9    -0.566667435730E+03    0.41364E-07   -0.31675E-06  2973   0.236E-02    0.501E-03
DAV:  10    -0.566667436025E+03   -0.29471E-06   -0.17596E-06  2973   0.142E-02
   1 F= -.56666744E+03 E0= -.56666744E+03  d E =-.200904E-12  mag=    35.0000

spin component  1
  0.9208  0.0144  0.0004  0.0000  0.0002
  0.0144  0.9283 -0.0003  0.0001  0.0000
  0.0004 -0.0003  0.9227  0.0001  0.0001
  0.0000  0.0001  0.0001  0.9283 -0.0144
  0.0002  0.0000  0.0001 -0.0144  0.9207
spin component  2
  0.4526 -0.3672 -0.0219 -0.0017 -0.0136
 -0.3672  0.5712  0.0174 -0.0115  0.0011
 -0.0219  0.0174  0.0410 -0.0061 -0.0079
 -0.0017 -0.0115 -0.0061  0.5641  0.3683
 -0.0136  0.0011 -0.0079  0.3683  0.4620
```

The traces are 4.6208 + 2.0909 = 6.7117.

Self-consistent, with LDAUU = -0.05 and LDAUJ = -0.05:

```
DAV:   9    -0.565996602498E+03   -0.16583E-06   -0.26068E-06  3000   0.150E-02    0.503E-03
DAV:  10    -0.565996602337E+03    0.16152E-06   -0.19057E-06  3000   0.160E-02
   1 F= -.56599660E+03 E0= -.56599660E+03  d E =-.124775E-12  mag=    35.0000

spin component  1
  0.9206  0.0144  0.0004  0.0000  0.0001
  0.0144  0.9282 -0.0003  0.0001  0.0000
  0.0004 -0.0003  0.9226  0.0001  0.0001
  0.0000  0.0001  0.0001  0.9281 -0.0145
  0.0001  0.0000  0.0001 -0.0145  0.9206
spin component  2
  0.4511 -0.3678 -0.0217 -0.0018 -0.0136
 -0.3678  0.5705  0.0176 -0.0115  0.0011
 -0.0217  0.0176  0.0397 -0.0062 -0.0079
 -0.0018 -0.0115 -0.0062  0.5634  0.3689
 -0.0136  0.0011 -0.0079  0.3689  0.4604
```

The traces are 4.6201 + 2.0851 = 6.7052.

With the density held, and LDAUU = 0.1 and LDAUJ = -0.1:

```
DAV:   5    -0.566586117910E+03   -0.16492E-06   -0.16458E-06  3036   0.131E-02
DAV:   6    -0.566586118035E+03   -0.12494E-06   -0.12447E-06  3009   0.106E-02
   1 F= -.56658612E+03 E0= -.56658612E+03  d E =-.146233E-12  mag=    35.0000

 total charge
# of ion       s       p       d       f       tot
    1        2.127   6.180   6.670   0.004  14.981
   39        2.127   6.180   6.683   0.004  14.994
   40        2.127   6.180   6.683   0.004  14.994
   41        2.127   6.180   6.683   0.004  14.994
   42        2.126   6.178   6.686   0.004  14.995

 magnetization (x)
# of ion       s       p       d       f       tot
    1        0.010   0.007   2.545   0.000   2.562
   39        0.010   0.007   2.526   0.000   2.543
   40        0.010   0.007   2.526   0.000   2.543
   41        0.010   0.007   2.526   0.000   2.543
   42        0.010   0.007   2.521   0.000   2.538
```

With the density held, and LDAUU = -0.1 and LDAUJ = 0.1:

```
DAV:   5    -0.566079706385E+03   -0.17453E-06   -0.17437E-06  3036   0.136E-02
DAV:   6    -0.566079706516E+03   -0.13120E-06   -0.13105E-06  3009   0.109E-02
   1 F= -.56607971E+03 E0= -.56607971E+03  d E =-.258018E-09  mag=    35.0000

 total charge
# of ion       s       p       d       f       tot
    1        2.127   6.180   6.697   0.004  15.007
   39        2.127   6.180   6.682   0.004  14.993
   40        2.127   6.180   6.683   0.004  14.994
   41        2.127   6.180   6.683   0.004  14.994
   42        2.126   6.178   6.686   0.004  14.995

 magnetization (x)
# of ion       s       p       d       f       tot
    1        0.010   0.007   2.507   0.000   2.523
   39        0.010   0.007   2.527   0.000   2.545
   40        0.010   0.007   2.526   0.000   2.543
   41        0.010   0.007   2.526   0.000   2.543
   42        0.010   0.007   2.521   0.000   2.538
```

Self-consistent, with LDAUU = 0.1 and LDAUJ = -0.1:

```
DAV:   9    -0.566585920965E+03   -0.33093E-06   -0.49422E-06  3162   0.245E-02    0.775E-03
DAV:  10    -0.566585921359E+03   -0.39348E-06   -0.28378E-06  3027   0.293E-02
   1 F= -.56658592E+03 E0= -.56658592E+03  d E =-.215937E-12  mag=    35.0000

spin component  1
  0.9218  0.0142  0.0004  0.0000  0.0001
  0.0142  0.9292 -0.0003  0.0001  0.0000
  0.0004 -0.0003  0.9236  0.0001  0.0001
  0.0000  0.0001  0.0001  0.9291 -0.0142
  0.0001  0.0000  0.0001 -0.0142  0.9218
spin component  2
  0.4492 -0.3684 -0.0215 -0.0018 -0.0135
 -0.3684  0.5695  0.0177 -0.0114  0.0012
 -0.0215  0.0177  0.0382 -0.0063 -0.0078
 -0.0018 -0.0114 -0.0063  0.5624  0.3695
 -0.0135  0.0012 -0.0078  0.3695  0.4585
```

The traces are 4.6255 + 2.0778 = 6.7033.

Self-consistent, with LDAUU = -0.1 and LDAUJ = 0.1:

```
DAV:   9    -0.566079545926E+03   -0.17230E-05   -0.51241E-06  3225   0.305E-02    0.863E-03
DAV:  10    -0.566079546204E+03   -0.27805E-06   -0.32687E-06  3027   0.329E-02
   1 F= -.56607955E+03 E0= -.56607955E+03  d E =-.737311E-11  mag=    35.0000

spin component  1
  0.9195  0.0147  0.0004  0.0000  0.0002
  0.0147  0.9273 -0.0003  0.0001  0.0000
  0.0004 -0.0003  0.9216  0.0001  0.0001
  0.0000  0.0001  0.0001  0.9273 -0.0147
  0.0002  0.0000  0.0001 -0.0147  0.9195
spin component  2
  0.4546 -0.3666 -0.0222 -0.0017 -0.0137
 -0.3666  0.5722  0.0172 -0.0115  0.0011
 -0.0222  0.0172  0.0428 -0.0061 -0.0081
 -0.0017 -0.0115 -0.0061  0.5651  0.3676
 -0.0137  0.0011 -0.0081  0.3676  0.4640
```

The traces are 4.6152 + 2.0987 = 6.7139.

For shifts of ±0.1 eV, χ₀ = (6.703 − 6.664) / 0.2 = 0.19500 and χ = (6.7152 − 6.7022) / 0.2 = 0.06500 electrons per eV. So U = 1/χ − 1/χ₀ = 15.38 − 5.13 = 10.26 eV, which the rounding of the printed numbers leaves uncertain by 0.16.

The energy falls by Nα + χα²/2, so the last cycles' energies give the same quantities by another road: χ₀ = (2 × (-566.3319354) − (-567.0037824) − (-565.6620422)) / 0.1² = 0.19537, and χ = (2 × (-566.3319353) − (-567.0031006) − (-565.6614304)) / 0.1² = 0.06604. From these U = 10.02 eV.

For shifts of ±0.05 eV, χ₀ = (6.692 − 6.673) / 0.1 = 0.19000 and χ = (6.7117 − 6.7052) / 0.1 = 0.06500 electrons per eV. So U = 1/χ − 1/χ₀ = 15.38 − 5.26 = 10.12 eV, which the rounding of the printed numbers leaves uncertain by 0.33.

The energy falls by Nα + χα²/2, so the last cycles' energies give the same quantities by another road: χ₀ = (2 × (-566.3319354) − (-566.6676063) − (-565.9967516)) / 0.05² = 0.19485, and χ = (2 × (-566.3319353) − (-566.6674360) − (-565.9966023)) / 0.05² = 0.06713. From these U = 9.76 eV.

For Hund's J the two spins are counted apart. With the density held they are half the sum and half the difference of the charge and the moment.

| Run | Lowering of ↑ (eV) | Of ↓ (eV) | ↑ electrons | ↓ electrons |
| --- | --- | --- | --- | --- |
| bare | 0.1 | 0.1 | 4.6080 | 2.0950 |
| bare | -0.1 | -0.1 | 4.6015 | 2.0625 |
| bare | 0.1 | -0.1 | 4.6075 | 2.0625 |
| bare | -0.1 | 0.1 | 4.6020 | 2.0950 |
| screened | 0.1 | 0.1 | 4.6212 | 2.0940 |
| screened | -0.1 | -0.1 | 4.6198 | 2.0824 |
| screened | 0.1 | -0.1 | 4.6255 | 2.0778 |
| screened | -0.1 | 0.1 | 4.6152 | 2.0987 |

Half the sum of the two kinds of shift's slopes is the answer to ↑ alone, and half their difference that to ↓ alone. With a row for each spin that answers and a column for each that is shifted, χ₀ = [[0.0300, 0.0025], [0.0000, 0.1625]] and χ = [[0.0293, -0.0222], [-0.0233, 0.0813]]. Then f = χ⁻¹ − χ₀⁻¹ = [[10.37, 12.48], [12.51, 9.58]] eV, and J = (f↑↓ + f↓↑ − f↑↑ − f↓↓) / 4 = 1.26 eV. With no numerical error f↑↓ and f↓↑ would be equal. That formula weighs the two spins equally. Under opposite shifts they really change by a = 0.0515 and b = -0.1045 per eV, and with those weights J = −((f↑↑ − f↓↑)a + (f↑↓ − f↓↓)b) / (2(a − b)) = 1.32 eV. The latter is the one quoted, and moving the printed numbers at random by their rounding moves it by 0.213 eV.

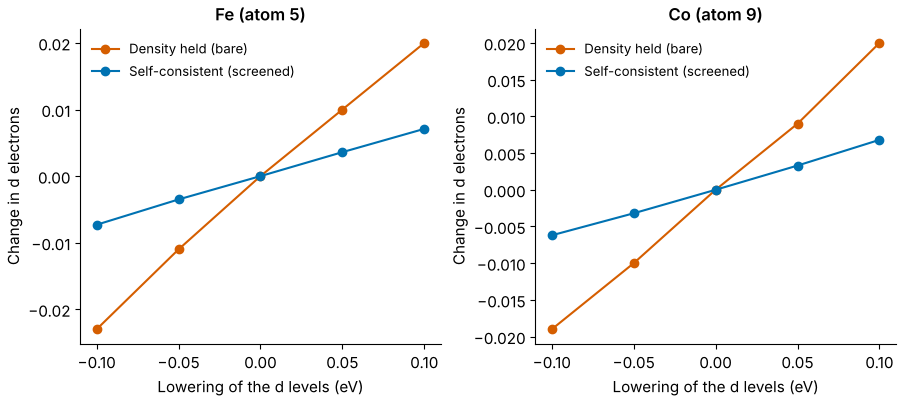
The electrons that one atom's shell gains as its levels are lowered, in the cell of 42 atoms. U is the inverse slope of the screened line less that of the bare one.

#### Results of the linear response

Fe (atom 5) has U = 9.24 eV in the cell of 42 atoms, from the counts. Its errors are 0.13 eV from the printed digits, 9.26 eV from the difference between counts and energies, 3.30 eV from halving the shift (by the energies), or 9.83 eV in quadrature. Its J is 1.02 ± 0.23 eV, with 0.16 from the printed digits, 0.17 from the weighting of the spins.

Co (atom 9) has U = 10.26 eV in the cell of 42 atoms, from the counts. Its errors are 0.16 eV from the printed digits, 0.23 eV from the difference between counts and energies, 0.26 eV from halving the shift (by the energies), or 0.38 eV in quadrature. Its J is 1.32 ± 0.22 eV, with 0.21 from the printed digits, 0.06 from the weighting of the spins.

### The U that is adopted

All of this crystal's polymorphs share one U for each element, so that their results can be compared. It was fixed on polymorph F2, and is rounded to 0.1 eV. Each of Fe and Co takes the U that matches HSE06's moment, since a d shell's sharing of electrons with its neighbours sets bond lengths and magnetic couplings.

| Element | U (eV) | Fixed by |
| --- | --- | --- |
| Fe | 2.1 | HSE06's moment |
| Co | 2.3 | HSE06's moment |

### Wall times of this state's scan and responses

```
VASP, r²SCAN+U at U = 4 eV, begun from free atoms: 42 atoms, 3×3×1 k-mesh, 1398 s with any restarts, on 60 CPU cores (AMD EPYC)
VASP, r²SCAN+U at U = 2 eV, begun from another U's orbitals: 42 atoms, 3×3×1 k-mesh, 615 s with any restarts, on 60 CPU cores (AMD EPYC)
VASP, r²SCAN+U at U = 0 eV, begun from another U's orbitals: 42 atoms, 3×3×1 k-mesh, 716 s with any restarts, on 60 CPU cores (AMD EPYC)
VASP, r²SCAN+U at U = 6 eV, begun from another U's orbitals: 42 atoms, 3×3×1 k-mesh, 265 s with any restarts, on 60 CPU cores (AMD EPYC)
VASP, r²SCAN+U at U = 8 eV, begun from another U's orbitals: 42 atoms, 3×3×1 k-mesh, 265 s with any restarts, on 60 CPU cores (AMD EPYC)
VASP, r²SCAN+U at U = 10 eV, begun from another U's orbitals: 42 atoms, 3×3×1 k-mesh, 267 s with any restarts, on 60 CPU cores (AMD EPYC)
VASP, HSE06, begun from r²SCAN+U's orbitals: 42 atoms, 3×3×1 k-mesh, 9447 s with any restarts, on 32 CPU cores (AMD EPYC)
VASP, r²SCAN's ground state, from free atoms: 42 atoms, 3×3×1 k-mesh, 2161 s with any restarts, on 60 CPU cores (Intel(R) Xeon(R) Processor)
VASP, r²SCAN, with the density held, after a shift of 0 eV on atom 5: 42 atoms, 3×3×1 k-mesh, 109 s with any restarts, on 60 CPU cores (Intel(R) Xeon(R) Processor)
VASP, r²SCAN, with the density held, after a shift of 0.1 eV on atom 5: 42 atoms, 3×3×1 k-mesh, 133 s with any restarts, on 60 CPU cores (Intel(R) Xeon(R) Processor)
VASP, r²SCAN, with the density held, after a shift of -0.1 eV on atom 5: 42 atoms, 3×3×1 k-mesh, 137 s with any restarts, on 60 CPU cores (Intel(R) Xeon(R) Processor)
VASP, r²SCAN, self-consistent, after a shift of 0.1 eV on atom 5: 42 atoms, 3×3×1 k-mesh, 1308 s with any restarts, on 60 CPU cores (Intel(R) Xeon(R) Processor)
VASP, r²SCAN, self-consistent, after a shift of -0.1 eV on atom 5: 42 atoms, 3×3×1 k-mesh, 599 s with any restarts, on 60 CPU cores (Intel(R) Xeon(R) Processor)
VASP, r²SCAN, with the density held, after a shift of 0.05 eV on atom 5: 42 atoms, 3×3×1 k-mesh, 103 s with any restarts, on 60 CPU cores (Intel(R) Xeon(R) Processor)
VASP, r²SCAN, with the density held, after a shift of -0.05 eV on atom 5: 42 atoms, 3×3×1 k-mesh, 102 s with any restarts, on 60 CPU cores (Intel(R) Xeon(R) Processor)
VASP, r²SCAN, self-consistent, after a shift of 0.05 eV on atom 5: 42 atoms, 3×3×1 k-mesh, 576 s with any restarts, on 60 CPU cores (Intel(R) Xeon(R) Processor)
VASP, r²SCAN, self-consistent, after a shift of -0.05 eV on atom 5: 42 atoms, 3×3×1 k-mesh, 1003 s with any restarts, on 60 CPU cores (Intel(R) Xeon(R) Processor)
VASP, r²SCAN, with the density held, after opposite shifts of 0.1 eV on atom 5: 42 atoms, 3×3×1 k-mesh, 104 s with any restarts, on 60 CPU cores (Intel(R) Xeon(R) Processor)
VASP, r²SCAN, with the density held, after opposite shifts of -0.1 eV on atom 5: 42 atoms, 3×3×1 k-mesh, 109 s with any restarts, on 60 CPU cores (Intel(R) Xeon(R) Processor)
VASP, r²SCAN, self-consistent, after opposite shifts of 0.1 eV on atom 5: 42 atoms, 3×3×1 k-mesh, 1176 s with any restarts, on 60 CPU cores (Intel(R) Xeon(R) Processor)
VASP, r²SCAN, self-consistent, after opposite shifts of -0.1 eV on atom 5: 42 atoms, 3×3×1 k-mesh, 656 s with any restarts, on 60 CPU cores (Intel(R) Xeon(R) Processor)
VASP, r²SCAN's ground state, from free atoms: 42 atoms, 3×3×1 k-mesh, 5407 s with any restarts, on 60 CPU cores (Intel(R) Xeon(R) Processor)
VASP, r²SCAN, with the density held, after a shift of 0 eV on atom 9: 42 atoms, 3×3×1 k-mesh, 85 s with any restarts, on 60 CPU cores (Intel(R) Xeon(R) Processor)
VASP, r²SCAN, with the density held, after a shift of 0.1 eV on atom 9: 42 atoms, 3×3×1 k-mesh, 107 s with any restarts, on 60 CPU cores (Intel(R) Xeon(R) Processor)
VASP, r²SCAN, with the density held, after a shift of -0.1 eV on atom 9: 42 atoms, 3×3×1 k-mesh, 106 s with any restarts, on 60 CPU cores (Intel(R) Xeon(R) Processor)
VASP, r²SCAN, self-consistent, after a shift of 0.1 eV on atom 9: 42 atoms, 3×3×1 k-mesh, 197 s with any restarts, on 60 CPU cores (Intel(R) Xeon(R) Processor)
VASP, r²SCAN, self-consistent, after a shift of -0.1 eV on atom 9: 42 atoms, 3×3×1 k-mesh, 192 s with any restarts, on 60 CPU cores (Intel(R) Xeon(R) Processor)
VASP, r²SCAN, with the density held, after a shift of 0.05 eV on atom 9: 42 atoms, 3×3×1 k-mesh, 100 s with any restarts, on 60 CPU cores (Intel(R) Xeon(R) Processor)
VASP, r²SCAN, with the density held, after a shift of -0.05 eV on atom 9: 42 atoms, 3×3×1 k-mesh, 96 s with any restarts, on 60 CPU cores (Intel(R) Xeon(R) Processor)
VASP, r²SCAN, self-consistent, after a shift of 0.05 eV on atom 9: 42 atoms, 3×3×1 k-mesh, 168 s with any restarts, on 60 CPU cores (Intel(R) Xeon(R) Processor)
VASP, r²SCAN, self-consistent, after a shift of -0.05 eV on atom 9: 42 atoms, 3×3×1 k-mesh, 167 s with any restarts, on 60 CPU cores (Intel(R) Xeon(R) Processor)
VASP, r²SCAN, with the density held, after opposite shifts of 0.1 eV on atom 9: 42 atoms, 3×3×1 k-mesh, 101 s with any restarts, on 60 CPU cores (Intel(R) Xeon(R) Processor)
VASP, r²SCAN, with the density held, after opposite shifts of -0.1 eV on atom 9: 42 atoms, 3×3×1 k-mesh, 102 s with any restarts, on 60 CPU cores (Intel(R) Xeon(R) Processor)
VASP, r²SCAN, self-consistent, after opposite shifts of 0.1 eV on atom 9: 42 atoms, 3×3×1 k-mesh, 185 s with any restarts, on 60 CPU cores (Intel(R) Xeon(R) Processor)
VASP, r²SCAN, self-consistent, after opposite shifts of -0.1 eV on atom 9: 42 atoms, 3×3×1 k-mesh, 188 s with any restarts, on 60 CPU cores (Intel(R) Xeon(R) Processor)
```

### Limits

The open shells' moments start parallel. That need not be the lowest spin order, so gaps in another order or on another k-mesh will differ. There is no spin–orbit coupling, and the atoms are held where r²SCAN+rVV10 put them. The runs leave out rVV10. A U belongs to the projectors on which it acts, here those of VASP's Fe_sv_GW, Co_sv_GW, and doesn't carry over to another code or another PAW file. Only the atoms named were shifted. Any other kind of site may answer differently, which the errors leave out. A matched U is a fit to HSE06, and the linear response's is a curvature of r²SCAN's energy, so the two need not agree, and neither's error covers their difference. The scan gives the same U to every open shell, so its gaps answer to those shells together. The response is from one cell only, whose size is untested, for Fe (atom 5), Co (atom 9).

## Charges and bonding of Zn5Fe5Co5Br24O3 in polymorph F2

Values are for ordering F2-407 (P1) alone. It stands for 94% of this polymorph's weight at 300 K, which includes any orderings that have no DFT of their own.

Bader's analysis divides space at the surfaces across which the electron density has no gradient, so that each nucleus has a basin. The basins were found in the density of all electrons, rebuilt from the projector-augmented waves, with the weights of Yu and Trinkle in critic2. The smooth valence density was then added up in them, since a grid can't resolve the cusps at the nuclei.

The cell has 42 atoms, and these vectors in Å, which fix the axes x, y and z and all fractional coordinates: a₁ = (6.4480, 0.0000, 0.0000); a₂ = (3.2196, 5.5917, 0.0000); a₃ = (0.5772, 1.7102, 27.6682). The density is that of r²SCAN+rVV10 in VASP at 600 eV, on a 3×3×1 mesh of k-points, and is tabulated on a grid of 108×108×480 points. A Hubbard U − J of 2.1 eV on the d shell of Fe and 2.3 eV on the d shell of Co is added, as calculated in VASP for this composition, chosen within the range tried to match HSE06's moment, and the structure is kept as it was relaxed, without a U and with the relaxation's own spins. The spins are parallel, as in the relaxation, which need not be the lowest order.

```
       N       E                     dE             d eps       ncg     rms          rms(c)
DAV:   1    -0.546145297217E+03   -0.54615E+03   -0.10602E-03  6960   0.266E-01    0.296E-02
DAV:   2    -0.546145309371E+03   -0.12154E-04   -0.12632E-04  5460   0.129E-01    0.294E-02
DAV:   3    -0.546145313912E+03   -0.45410E-05   -0.35872E-05  4230   0.774E-02    0.278E-02
DAV:   4    -0.546145329208E+03   -0.15296E-04   -0.22076E-05  4080   0.141E-01    0.193E-02
DAV:   5    -0.546145339897E+03   -0.10689E-04   -0.29105E-05  4050   0.674E-02
   1 F= -.54614534E+03 E0= -.54614534E+03  d E =-.447820E-20  mag=    35.0000
```

This is critic2's table, with the atoms in order of atomic number. Volumes are in bohr³, each of 0.14818 Å³. The last column has the valence electrons in each basin, and the columns cp, ncp and mult, which label the sites, aren't used. Nor are Pop and Lap, the sums of the whole density and its Laplacian, which the cusps spoil.

```
* Integrated atomic properties
# Integrable properties 1 to 4
# Id   cp   ncp   Name  Z   mult     Volume            Pop             Lap          electrons
  1    1    1      O    8   --   9.00062186E+01  9.29469880E+00 -1.85242041E-01  7.28685889E+00
  2    2    2      O    8   --   9.86540044E+01  9.24836098E+00 -3.50277339E+00  7.24406405E+00
  3    3    3      O    8   --   9.23645723E+01  9.31801690E+00 -6.15746169E-01  7.28119676E+00
  4    4    4      Fe   26  --   7.67667132E+01  2.38039031E+01 -1.54930763E+00  1.47701432E+01
  5    5    5      Fe   26  --   7.67153354E+01  2.44878404E+01  1.38972056E-01  1.47700145E+01
  6    6    6      Fe   26  --   7.68291015E+01  2.39398360E+01 -5.01451791E-01  1.47705247E+01
  7    7    7      Fe   26  --   7.70026611E+01  2.59961101E+01 -1.55173181E+00  1.47700612E+01
  8    8    8      Fe   26  --   8.32585804E+01  2.39084293E+01  1.23180048E+00  1.46712425E+01
  9    9    9      Co   27  --   7.55885754E+01  2.68755166E+01 -2.08488767E-01  1.58612737E+01
  10   10   10     Co   27  --   7.55915372E+01  2.69737803E+01 -1.99628595E+00  1.58612834E+01
  11   11   11     Co   27  --   7.55733322E+01  2.48693119E+01 -2.71853259E-01  1.58616135E+01
  12   12   12     Co   27  --   7.56217796E+01  2.49474278E+01 -1.13792465E+00  1.58613528E+01
  13   13   13     Co   27  --   7.56753762E+01  2.71255731E+01  3.99415834E-01  1.58613593E+01
  14   14   14     Zn   30  --   7.66473912E+01  2.81036883E+01  7.91345810E-01  1.08062234E+01
  15   15   15     Zn   30  --   8.21108975E+01  2.86073677E+01  4.96338533E+00  1.09148241E+01
  16   16   16     Zn   30  --   7.88707003E+01  2.78853313E+01 -9.21332269E-02  1.08531568E+01
  17   17   17     Zn   30  --   7.70973085E+01  3.07710530E+01  1.97717645E+00  1.08593944E+01
  18   18   18     Zn   30  --   8.36722549E+01  2.93937127E+01  6.31811484E+00  1.09217032E+01
  19   19   19     Br   35  --   2.23370989E+02  3.46066088E+01  1.79043782E+00  7.59639145E+00
  20   20   20     Br   35  --   2.17375924E+02  3.87213411E+01 -5.08329245E-02  7.58381861E+00
  21   21   21     Br   35  --   2.11435811E+02  3.45542163E+01  1.73752278E-01  7.58239420E+00
  22   22   22     Br   35  --   2.13716188E+02  3.49759006E+01 -1.16461665E+00  7.60082101E+00
  23   23   23     Br   35  --   2.12169514E+02  3.48650548E+01  5.68421702E-02  7.58355428E+00
  24   24   24     Br   35  --   2.12345540E+02  3.45829495E+01  3.31605415E-01  7.58275086E+00
  25   25   25     Br   35  --   2.33533068E+02  3.41771053E+01 -7.65254524E+00  7.55142534E+00
  26   26   26     Br   35  --   2.41639881E+02  3.48180996E+01 -3.03138340E+00  7.54655757E+00
  27   27   27     Br   35  --   2.21865068E+02  3.63637037E+01  2.47213458E-02  7.59948968E+00
  28   28   28     Br   35  --   2.18195166E+02  3.52280508E+01  9.59331379E-01  7.58530174E+00
  29   29   29     Br   35  --   2.12504702E+02  3.41635634E+01  6.39444796E-01  7.58544326E+00
  30   30   30     Br   35  --   2.13976345E+02  3.62436274E+01 -3.08653218E-01  7.59987601E+00
  31   31   31     Br   35  --   2.11887592E+02  3.48020628E+01  1.62673461E+00  7.58524599E+00
  32   32   32     Br   35  --   2.12756933E+02  3.41801284E+01  4.11094412E-01  7.58568448E+00
  33   33   33     Br   35  --   2.30562924E+02  3.82267052E+01 -9.19162966E-01  7.55755113E+00
  34   34   34     Br   35  --   2.37409589E+02  3.47562521E+01 -4.93899101E-01  7.48842902E+00
  35   35   35     Br   35  --   2.23088959E+02  3.57214360E+01 -1.75776257E+00  7.59961800E+00
  36   36   36     Br   35  --   2.18626405E+02  3.43591217E+01  1.50748130E+00  7.58434976E+00
  37   37   37     Br   35  --   2.11864386E+02  3.47857660E+01 -5.98810513E-02  7.58508700E+00
  38   38   38     Br   35  --   2.13248253E+02  3.46010231E+01  2.30082640E+00  7.59917872E+00
  39   39   39     Br   35  --   2.11888612E+02  3.93181451E+01 -9.20382870E-01  7.58571214E+00
  40   40   40     Br   35  --   2.11875240E+02  3.41912325E+01  8.71484270E-01  7.58453466E+00
  41   41   41     Br   35  --   2.28386451E+02  3.43750201E+01  1.71363239E+00  7.49718487E+00
  42   42   42     Br   35  --   2.40260148E+02  3.43543686E+01 -2.55540709E-01  7.52330889E+00
------------------------------------------------------------------------------------------------
  Sum                            6.73203003E+03  1.27252144E+03 -1.60731428E-11  4.10999999E+02
```

critic2 took 15.7 s, reading the grids included, with 16 threads (Intel(R) Xeon(R) Processor).

The basins hold 411.000 of the cell's 411 valence electrons, and fill 997.58 of its 997.58 Å³. An atom's charge is the valence count that the calculation gives it, less the electrons N in its basin. Its radius is that of a sphere of the basin's volume.

The moments are sums of VASP's spin density in soft-edged spheres round the atoms, as large as can be without overlapping (radii Fe 0.87 Å, Co 1.17 Å). They miss the spin between the spheres, so they can lie below VASP's projected moments.

| Site | Atoms | Fractional position | Valence | N | Charge (e) | Volume (Å³) | Radius (Å) | Moment in a sphere (μB) |
| --- | --- | --- | --- | --- | --- | --- | --- | --- |
| Zn1 | 1 | 0.395 0.006 0.971 | 12 | 10.806 | +1.194 | 11.36 | 1.39 | 0.00 |
| Zn2 | 1 | 0.475 0.403 0.935 | 12 | 10.915 | +1.085 | 12.17 | 1.43 | 0.00 |
| Zn3 | 1 | 0.290 0.320 0.045 | 12 | 10.853 | +1.147 | 11.69 | 1.41 | 0.00 |
| Zn4 | 1 | 0.891 0.537 0.960 | 12 | 10.859 | +1.141 | 11.42 | 1.40 | 0.00 |
| Zn5 | 1 | 0.657 0.698 0.065 | 12 | 10.922 | +1.078 | 12.40 | 1.44 | 0.00 |
| Fe1 | 1 | 0.726 0.966 0.274 | 16 | 14.770 | +1.230 | 11.38 | 1.40 | +3.29 |
| Fe2 | 1 | 0.405 0.898 0.497 | 16 | 14.770 | +1.230 | 11.37 | 1.39 | +3.29 |
| Fe3 | 1 | 0.084 0.829 0.720 | 16 | 14.771 | +1.229 | 11.38 | 1.40 | +3.29 |
| Fe4 | 1 | 0.749 0.500 0.720 | 16 | 14.770 | +1.230 | 11.41 | 1.40 | +3.29 |
| Fe5 | 1 | 0.855 0.151 0.021 | 16 | 14.671 | +1.329 | 12.34 | 1.43 | +3.26 |
| Co1 | 1 | 0.739 0.231 0.496 | 17 | 15.861 | +1.139 | 11.20 | 1.39 | +2.68 |
| Co2 | 1 | 0.072 0.565 0.496 | 17 | 15.861 | +1.139 | 11.20 | 1.39 | +2.68 |
| Co3 | 1 | 0.391 0.633 0.274 | 17 | 15.862 | +1.138 | 11.20 | 1.39 | +2.68 |
| Co4 | 1 | 0.059 0.300 0.274 | 17 | 15.861 | +1.139 | 11.21 | 1.39 | +2.68 |
| Co5 | 1 | 0.419 0.165 0.720 | 17 | 15.861 | +1.139 | 11.21 | 1.39 | +2.68 |
| Br1 | 1 | 0.751 0.818 0.773 | 7 | 7.596 | -0.596 | 33.10 | 1.99 | +0.09 |
| Br2 | 1 | 0.057 0.981 0.221 | 7 | 7.584 | -0.584 | 32.21 | 1.97 | +0.09 |
| Br3 | 1 | 0.728 0.288 0.326 | 7 | 7.582 | -0.582 | 31.33 | 1.96 | +0.09 |
| Br4 | 1 | 0.744 0.181 0.667 | 7 | 7.601 | -0.601 | 31.67 | 1.96 | +0.09 |
| Br5 | 1 | 0.739 0.914 0.444 | 7 | 7.584 | -0.584 | 31.44 | 1.96 | +0.09 |
| Br6 | 1 | 0.071 0.882 0.549 | 7 | 7.583 | -0.583 | 31.47 | 1.96 | +0.09 |
| Br7 | 1 | 0.044 0.720 0.072 | 7 | 7.551 | -0.551 | 34.61 | 2.02 | +0.02 |
| Br8 | 1 | 0.084 0.771 0.935 | 7 | 7.547 | -0.547 | 35.81 | 2.04 | +0.01 |
| Br9 | 1 | 0.419 0.480 0.773 | 7 | 7.599 | -0.599 | 32.88 | 1.99 | +0.09 |
| Br10 | 1 | 0.724 0.645 0.221 | 7 | 7.585 | -0.585 | 32.33 | 1.98 | +0.09 |
| Br11 | 1 | 0.394 0.950 0.326 | 7 | 7.585 | -0.585 | 31.49 | 1.96 | +0.09 |
| Br12 | 1 | 0.417 0.850 0.667 | 7 | 7.600 | -0.600 | 31.71 | 1.96 | +0.09 |
| Br13 | 1 | 0.402 0.579 0.444 | 7 | 7.585 | -0.585 | 31.40 | 1.96 | +0.09 |
| Br14 | 1 | 0.745 0.547 0.549 | 7 | 7.586 | -0.586 | 31.53 | 1.96 | +0.09 |
| Br15 | 1 | 0.732 0.331 0.104 | 7 | 7.558 | -0.558 | 34.17 | 2.01 | +0.03 |
| Br16 | 1 | 0.760 0.448 0.887 | 7 | 7.488 | -0.488 | 35.18 | 2.03 | 0.00 |
| Br17 | 1 | 0.090 0.147 0.773 | 7 | 7.600 | -0.600 | 33.06 | 1.99 | +0.09 |
| Br18 | 1 | 0.386 0.320 0.221 | 7 | 7.584 | -0.584 | 32.40 | 1.98 | +0.09 |
| Br19 | 1 | 0.064 0.614 0.326 | 7 | 7.585 | -0.585 | 31.40 | 1.96 | +0.09 |
| Br20 | 1 | 0.085 0.512 0.667 | 7 | 7.599 | -0.599 | 31.60 | 1.96 | +0.09 |
| Br21 | 1 | 0.067 0.249 0.444 | 7 | 7.586 | -0.586 | 31.40 | 1.96 | +0.09 |
| Br22 | 1 | 0.409 0.217 0.549 | 7 | 7.585 | -0.585 | 31.40 | 1.96 | +0.09 |
| Br23 | 1 | 0.387 0.024 0.111 | 7 | 7.497 | -0.497 | 33.84 | 2.01 | 0.00 |
| Br24 | 1 | 0.410 0.125 0.888 | 7 | 7.523 | -0.523 | 35.60 | 2.04 | 0.00 |
| O1 | 1 | 0.093 0.239 0.001 | 6 | 7.287 | -1.287 | 13.34 | 1.47 | +0.05 |
| O2 | 1 | 0.608 0.699 0.998 | 6 | 7.244 | -1.244 | 14.62 | 1.52 | 0.00 |
| O3 | 1 | 0.548 0.220 0.998 | 6 | 7.281 | -1.281 | 13.69 | 1.48 | +0.06 |

For an error bar the charges were found again in r²SCAN+U with lighter settings: 500 eV, a 2×2×1 mesh, a grid of 90×90×384 points and no rVV10.

```
* Integrated atomic properties
# Integrable properties 1 to 4
# Id   cp   ncp   Name  Z   mult     Volume            Pop             Lap          electrons
  1    1    1      O    8   --   9.01206862E+01  9.26236086E+00  2.16898120E+00  7.28815938E+00
  2    2    2      O    8   --   9.86916079E+01  9.27941903E+00 -1.39594463E+00  7.24451734E+00
  3    3    3      O    8   --   9.23511307E+01  9.33182856E+00  9.67491650E-01  7.28077827E+00
  4    4    4      Fe   26  --   7.67186189E+01  2.53001158E+01 -4.87754166E+00  1.47623841E+01
  5    5    5      Fe   26  --   7.66203713E+01  2.37871800E+01 -7.29252571E-02  1.47623673E+01
  6    6    6      Fe   26  --   7.67346857E+01  2.34460745E+01 -1.39169645E+00  1.47629254E+01
  7    7    7      Fe   26  --   7.69006922E+01  2.35330847E+01 -1.07778413E+00  1.47620572E+01
  8    8    8      Fe   26  --   8.31385666E+01  2.40219669E+01 -2.58154655E+00  1.46689487E+01
  9    9    9      Co   27  --   7.54818171E+01  2.45517109E+01 -4.38732189E-01  1.58538592E+01
  10   10   10     Co   27  --   7.54866804E+01  2.45559003E+01 -1.09626347E+00  1.58538106E+01
  11   11   11     Co   27  --   7.54658448E+01  2.90091288E+01 -2.92113604E+00  1.58540323E+01
  12   12   12     Co   27  --   7.55165974E+01  2.82192424E+01 -5.25339588E-01  1.58536818E+01
  13   13   13     Co   27  --   7.55518331E+01  2.46473659E+01 -1.06591045E+00  1.58537897E+01
  14   14   14     Zn   30  --   7.65966007E+01  2.77049740E+01 -3.58930991E-01  1.08047269E+01
  15   15   15     Zn   30  --   8.22057194E+01  3.00694113E+01  1.16516109E+00  1.09144122E+01
  16   16   16     Zn   30  --   7.88423953E+01  3.53313712E+01  5.13762894E-01  1.08514816E+01
  17   17   17     Zn   30  --   7.70606967E+01  2.75918195E+01 -3.02929425E-03  1.08578934E+01
  18   18   18     Zn   30  --   8.37116018E+01  3.09008065E+01 -8.91983305E+00  1.09210686E+01
  19   19   19     Br   35  --   2.23463488E+02  3.43435918E+01  1.04918008E+00  7.60017199E+00
  20   20   20     Br   35  --   2.17474298E+02  3.50886782E+01  1.36946976E+01  7.58817914E+00
  21   21   21     Br   35  --   2.11508026E+02  3.43783406E+01  1.23431931E-02  7.58678242E+00
  22   22   22     Br   35  --   2.13783045E+02  3.53575496E+01  6.80441202E-01  7.60490964E+00
  23   23   23     Br   35  --   2.12354322E+02  3.40517749E+01  6.74513951E-01  7.58897948E+00
  24   24   24     Br   35  --   2.12528097E+02  3.40973054E+01  5.98337746E-01  7.58816674E+00
  25   25   25     Br   35  --   2.33864550E+02  3.47572491E+01  8.71061990E+00  7.55426004E+00
  26   26   26     Br   35  --   2.41941236E+02  3.45896463E+01 -1.07441355E+00  7.54776050E+00
  27   27   27     Br   35  --   2.21955771E+02  3.72276879E+01  1.08098200E+00  7.60339316E+00
  28   28   28     Br   35  --   2.18236856E+02  5.39994354E+01  1.40480483E+00  7.58967512E+00
  29   29   29     Br   35  --   2.12643543E+02  3.43230743E+01  6.42088594E-02  7.58994379E+00
  30   30   30     Br   35  --   2.14048525E+02  3.42994323E+01 -4.08049431E-01  7.60374241E+00
  31   31   31     Br   35  --   2.11834446E+02  3.41765148E+01  6.64378429E-01  7.58754136E+00
  32   32   32     Br   35  --   2.12789449E+02  3.66544939E+01  9.69436415E-01  7.58923081E+00
  33   33   33     Br   35  --   2.30424205E+02  3.62086691E+01  1.35383940E+00  7.55895675E+00
  34   34   34     Br   35  --   2.37137844E+02  3.39655399E+01 -1.55922272E-01  7.48848399E+00
  35   35   35     Br   35  --   2.23206190E+02  3.60308282E+01  9.29982198E-01  7.60369394E+00
  36   36   36     Br   35  --   2.18640747E+02  3.48846929E+01 -9.15319145E+00  7.58712530E+00
  37   37   37     Br   35  --   2.11815772E+02  3.49059379E+01  2.04373132E-01  7.58804170E+00
  38   38   38     Br   35  --   2.13272976E+02  3.56576633E+01  8.42740652E-01  7.60286347E+00
  39   39   39     Br   35  --   2.11901931E+02  3.40165256E+01 -5.61343790E-01  7.58924564E+00
  40   40   40     Br   35  --   2.11816845E+02  3.41562524E+01 -3.29695423E-01  7.58685500E+00
  41   41   41     Br   35  --   2.28183071E+02  3.42926690E+01  4.28163009E-01  7.49717794E+00
  42   42   42     Br   35  --   2.40008648E+02  3.80597789E+01  2.30790248E-01  7.52392776E+00
------------------------------------------------------------------------------------------------
  Sum                            6.73203003E+03  1.29006709E+03 -1.55535862E-11  4.11000002E+02
```

critic2 took 7.0 s, reading the grids included, with 16 threads (AMD EPYC).

Then they were found with those settings in the hybrid HSE06, with no U.

```
       N       E                     dE             d eps       ncg     rms          rms(c)
DAV:   1    -0.230187869636E+03   -0.23019E+03   -0.46552E+00  7440   0.356E+01    0.118E+00
DAV:   2    -0.230303884578E+03   -0.11601E+00   -0.11265E+00  7620   0.729E+00    0.984E-01
DAV:   3    -0.230299855958E+03    0.40286E-02   -0.83364E-02  6975   0.392E+00    0.656E-01
DAV:   4    -0.230296708026E+03    0.31479E-02   -0.28815E-02  6435   0.170E+00    0.496E-01
DAV:   5    -0.230294493531E+03    0.22145E-02   -0.68936E-03  5115   0.946E-01    0.376E-01
DAV:   6    -0.230293711906E+03    0.78163E-03   -0.51129E-03  3870   0.692E-01    0.293E-01
DAV:   7    -0.230293311361E+03    0.40054E-03   -0.18303E-03  3090   0.594E-01    0.227E-01
DAV:   8    -0.230293217736E+03    0.93625E-04   -0.25262E-03  3195   0.537E-01    0.169E-01
DAV:   9    -0.230293304669E+03   -0.86933E-04   -0.22895E-03  3225   0.476E-01    0.126E-01
DAV:  10    -0.230293475176E+03   -0.17051E-03   -0.19889E-03  2805   0.468E-01    0.951E-02
DAV:  11    -0.230293585731E+03   -0.11055E-03   -0.97848E-04  2460   0.388E-01    0.733E-02
DAV:  12    -0.230293676411E+03   -0.90680E-04   -0.74450E-04  2325   0.402E-01    0.588E-02
DAV:  13    -0.230293771871E+03   -0.95460E-04   -0.79286E-04  2355   0.350E-01    0.494E-02
DAV:  14    -0.230293868515E+03   -0.96645E-04   -0.81388E-04  2415   0.336E-01
   1 F= -.23029387E+03 E0= -.23029387E+03  d E =-.552762E-20  mag=    35.0000
```

```
* Integrated atomic properties
# Integrable properties 1 to 4
# Id   cp   ncp   Name  Z   mult     Volume            Pop             Lap          electrons
  1    1    1      O    8   --   9.05720881E+01  9.27588651E+00  2.10644658E+00  7.30146493E+00
  2    2    2      O    8   --   9.94097431E+01  9.29503503E+00 -1.30357042E+00  7.25995172E+00
  3    3    3      O    8   --   9.28124642E+01  9.34585871E+00  8.52719874E-01  7.29463766E+00
  4    4    4      Fe   26  --   7.73193749E+01  2.53090859E+01 -4.92903588E+00  1.47714703E+01
  5    5    5      Fe   26  --   7.72241688E+01  2.37962308E+01 -6.56804354E-02  1.47715530E+01
  6    6    6      Fe   26  --   7.73261033E+01  2.34549662E+01 -1.39322458E+00  1.47718415E+01
  7    7    7      Fe   26  --   7.74932828E+01  2.35419689E+01 -1.08548838E+00  1.47709933E+01
  8    8    8      Fe   26  --   8.32155055E+01  2.40175886E+01 -2.63095512E+00  1.46646825E+01
  9    9    9      Co   27  --   7.61116838E+01  2.45630536E+01 -4.40673560E-01  1.58653484E+01
  10   10   10     Co   27  --   7.61140735E+01  2.45672299E+01 -1.10145501E+00  1.58652697E+01
  11   11   11     Co   27  --   7.61063356E+01  2.90210175E+01 -2.86783175E+00  1.58661067E+01
  12   12   12     Co   27  --   7.61532442E+01  2.82310771E+01 -5.43885049E-01  1.58657109E+01
  13   13   13     Co   27  --   7.61734975E+01  2.46585265E+01 -1.06882259E+00  1.58650280E+01
  14   14   14     Zn   30  --   7.54534028E+01  2.76882083E+01 -3.93373611E-01  1.07882282E+01
  15   15   15     Zn   30  --   8.12008477E+01  3.00544294E+01  1.06199556E+00  1.08998496E+01
  16   16   16     Zn   30  --   7.77982450E+01  3.53145424E+01  5.35125516E-01  1.08351941E+01
  17   17   17     Zn   30  --   7.61182465E+01  2.75776723E+01  1.02295103E-01  1.08440608E+01
  18   18   18     Zn   30  --   8.26887821E+01  3.08861861E+01 -7.40547866E+00  1.09069572E+01
  19   19   19     Br   35  --   2.23138780E+02  3.43381220E+01  1.15856522E+00  7.59446591E+00
  20   20   20     Br   35  --   2.17159667E+02  3.50844295E+01  1.25260049E+01  7.58356125E+00
  21   21   21     Br   35  --   2.11166363E+02  3.43722024E+01  4.85165054E-02  7.58046826E+00
  22   22   22     Br   35  --   2.13499894E+02  3.53535118E+01  5.97101496E-01  7.60059214E+00
  23   23   23     Br   35  --   2.12053084E+02  3.40466197E+01  6.46183107E-01  7.58368274E+00
  24   24   24     Br   35  --   2.12227172E+02  3.40922753E+01  6.18569359E-01  7.58297769E+00
  25   25   25     Br   35  --   2.34609631E+02  3.47622293E+01  7.08452994E+00  7.55960769E+00
  26   26   26     Br   35  --   2.42943136E+02  3.45974007E+01 -1.06007091E+00  7.55588290E+00
  27   27   27     Br   35  --   2.21640220E+02  3.72226672E+01  9.72738772E-01  7.59798714E+00
  28   28   28     Br   35  --   2.17918819E+02  5.39933036E+01  1.26436344E+00  7.58336652E+00
  29   29   29     Br   35  --   2.12376501E+02  3.43190129E+01  4.83515428E-02  7.58555778E+00
  30   30   30     Br   35  --   2.13742060E+02  3.42946091E+01 -2.77390076E-01  7.59862029E+00
  31   31   31     Br   35  --   2.11496906E+02  3.41705976E+01  6.05577261E-01  7.58148232E+00
  32   32   32     Br   35  --   2.12497493E+02  3.66496795E+01  7.75975908E-01  7.58428105E+00
  33   33   33     Br   35  --   2.30763749E+02  3.62128776E+01  1.51319908E+00  7.56340465E+00
  34   34   34     Br   35  --   2.37601895E+02  3.39725462E+01 -1.28642831E-01  7.49560810E+00
  35   35   35     Br   35  --   2.22920880E+02  3.60269106E+01  9.38870005E-01  7.59951419E+00
  36   36   36     Br   35  --   2.18290178E+02  3.48786707E+01 -7.84362698E+00  7.58087565E+00
  37   37   37     Br   35  --   2.11479445E+02  3.48999220E+01  1.74733072E-01  7.58184268E+00
  38   38   38     Br   35  --   2.12958256E+02  3.56525686E+01  7.90357936E-01  7.59761405E+00
  39   39   39     Br   35  --   2.11602966E+02  3.40115861E+01 -4.65194367E-01  7.58419764E+00
  40   40   40     Br   35  --   2.11478102E+02  3.41504272E+01 -1.55941162E-01  7.58086167E+00
  41   41   41     Br   35  --   2.28674370E+02  3.42994440E+01  5.70697534E-01  7.50417589E+00
  42   42   42     Br   35  --   2.40499373E+02  3.80667610E+01  1.67423661E-01  7.53102545E+00
------------------------------------------------------------------------------------------------
  Sum                            6.73203003E+03  1.29006694E+03 -6.63616384E-12  4.11000002E+02
```

The error bar is the root of the sum of the squares of the two changes in each element's mean. It covers the settings and the choice between these two functionals, and not the choice of how to divide space.

| Element | First run (e) | Lighter settings (e) | HSE06 (e) | ± |
| --- | --- | --- | --- | --- |
| Zn | +1.129 | +1.130 | +1.145 | 0.015 |
| Fe | +1.250 | +1.256 | +1.250 | 0.009 |
| Co | +1.139 | +1.146 | +1.135 | 0.014 |
| Br | -0.574 | -0.577 | -0.575 | 0.004 |
| O | -1.271 | -1.271 | -1.285 | 0.014 |

Hirshfeld's rule divides space otherwise. It shares the density at each point among the atoms in proportion to their free, neutral densities, and usually gives smaller charges. Here it was applied to the smooth valence density of the first run.

```
* Integrated atomic properties
# Integrable properties 1 to 4
# Id   cp   ncp   Name  Z   mult     Volume            Pop             Lap          electrons
  1    1    1      O    8   --   5.41809293E+01  8.36184396E+00 -2.15037347E+00  6.35407562E+00
  2    2    2      O    8   --   6.01161274E+01  8.39248581E+00 -1.84894438E+00  6.38563669E+00
  3    3    3      O    8   --   5.55908436E+01  8.39945018E+00 -2.12223002E+00  6.36320360E+00
  4    4    4      Fe   26  --   1.36220831E+02  2.48840519E+01  1.59690190E+00  1.58133131E+01
  5    5    5      Fe   26  --   1.35422641E+02  2.55685095E+01  1.59598032E+00  1.58136805E+01
  6    6    6      Fe   26  --   1.37554456E+02  2.50178674E+01  1.58251932E+00  1.58119239E+01
  7    7    7      Fe   26  --   1.35386223E+02  2.70730597E+01  1.58179931E+00  1.58106149E+01
  8    8    8      Fe   26  --   1.44035628E+02  2.50149776E+01  2.40256595E+00  1.57568502E+01
  9    9    9      Co   27  --   1.27401737E+02  2.78710519E+01  1.33620712E+00  1.68223160E+01
  10   10   10     Co   27  --   1.27383592E+02  2.79693110E+01  1.33616806E+00  1.68223252E+01
  11   11   11     Co   27  --   1.28178518E+02  2.58649799E+01  1.33936816E+00  1.68227457E+01
  12   12   12     Co   27  --   1.28142276E+02  2.59428733E+01  1.33984776E+00  1.68223240E+01
  13   13   13     Co   27  --   1.27103262E+02  2.81183996E+01  1.32448994E+00  1.68200163E+01
  14   14   14     Zn   30  --   1.19036535E+02  2.89727577E+01  1.61892605E+00  1.16728657E+01
  15   15   15     Zn   30  --   1.28861030E+02  2.93864221E+01  1.02402288E+00  1.16839197E+01
  16   16   16     Zn   30  --   1.21404246E+02  2.87049559E+01  1.32128365E+00  1.16665907E+01
  17   17   17     Zn   30  --   1.18152168E+02  3.16047799E+01  1.30020863E+00  1.16878303E+01
  18   18   18     Zn   30  --   1.30264531E+02  3.01776739E+01  1.01124407E+00  1.16956233E+01
  19   19   19     Br   35  --   1.95219921E+02  3.40841210E+01 -7.34035032E-01  7.09191632E+00
  20   20   20     Br   35  --   1.90094854E+02  3.82072580E+01 -7.31041507E-01  7.08743076E+00
  21   21   21     Br   35  --   1.84623563E+02  3.40463099E+01 -7.00020925E-01  7.09228043E+00
  22   22   22     Br   35  --   1.85637113E+02  3.44494833E+01 -7.52377036E-01  7.09211205E+00
  23   23   23     Br   35  --   1.85105118E+02  3.43569471E+01 -7.00890865E-01  7.09319250E+00
  24   24   24     Br   35  --   1.85335912E+02  3.40747256E+01 -7.00326996E-01  7.09228309E+00
  25   25   25     Br   35  --   1.99538706E+02  3.36975062E+01 -5.86662379E-01  7.08298535E+00
  26   26   26     Br   35  --   2.06912846E+02  3.43685124E+01 -5.32679286E-01  7.10559891E+00
  27   27   27     Br   35  --   1.92749645E+02  3.58409501E+01 -7.51298880E-01  7.09462669E+00
  28   28   28     Br   35  --   1.89968376E+02  3.47199924E+01 -7.08433283E-01  7.09486721E+00
  29   29   29     Br   35  --   1.85259047E+02  3.36480156E+01 -7.14693813E-01  7.08755290E+00
  30   30   30     Br   35  --   1.85886553E+02  3.57204703E+01 -7.49864792E-01  7.09464584E+00
  31   31   31     Br   35  --   1.84846525E+02  3.42898724E+01 -7.09011524E-01  7.09070186E+00
  32   32   32     Br   35  --   1.85508136E+02  3.36643653E+01 -7.14708008E-01  7.08748466E+00
  33   33   33     Br   35  --   2.02887533E+02  3.77998741E+01 -4.86349594E-01  7.14258603E+00
  34   34   34     Br   35  --   2.13517323E+02  3.43828249E+01 -2.92632936E-01  7.12372915E+00
  35   35   35     Br   35  --   1.94390692E+02  3.51936257E+01 -7.55793559E-01  7.08942981E+00
  36   36   36     Br   35  --   1.90873035E+02  3.38473662E+01 -7.05754133E-01  7.09021281E+00
  37   37   37     Br   35  --   1.84863757E+02  3.42731195E+01 -7.12479088E-01  7.09002621E+00
  38   38   38     Br   35  --   1.85375591E+02  3.40767367E+01 -7.41018469E-01  7.09288527E+00
  39   39   39     Br   35  --   1.84806696E+02  3.88022851E+01 -7.37960470E-01  7.08750434E+00
  40   40   40     Br   35  --   1.84919003E+02  3.36792730E+01 -7.06419937E-01  7.09019948E+00
  41   41   41     Br   35  --   2.03901690E+02  3.39941359E+01 -3.30591116E-01  7.12487719E+00
  42   42   42     Br   35  --   2.15372818E+02  3.39782190E+01 -3.34941618E-01  7.15501460E+00
------------------------------------------------------------------------------------------------
  Sum                            6.73203003E+03  1.27252144E+03  5.51374890E-10  4.10999999E+02
```

critic2 took 25.7 s, reading the grids included, with 16 threads (Intel(R) Xeon(R) Processor).

| Element | Valence | Mean N | Hirshfeld charge (e) | Bader charge (e) |
| --- | --- | --- | --- | --- |
| Zn | 12 | 11.681 | +0.319 | +1.129 |
| Fe | 16 | 15.801 | +0.199 | +1.250 |
| Co | 17 | 16.822 | +0.178 | +1.139 |
| Br | 7 | 7.099 | -0.099 | -0.574 |
| O | 6 | 6.368 | -0.368 | -1.271 |

The nominal charges are oxidation states that were assumed with the composition, and not calculated, so they need not be this structure's. Against them the mean Bader charges are Zn +1.13 for +2 (56%), Fe +1.25 for +2 (62%), Co +1.14 for +2 (57%), Br -0.57 for -1 (57%) and O -1.27 for -2 (64%).

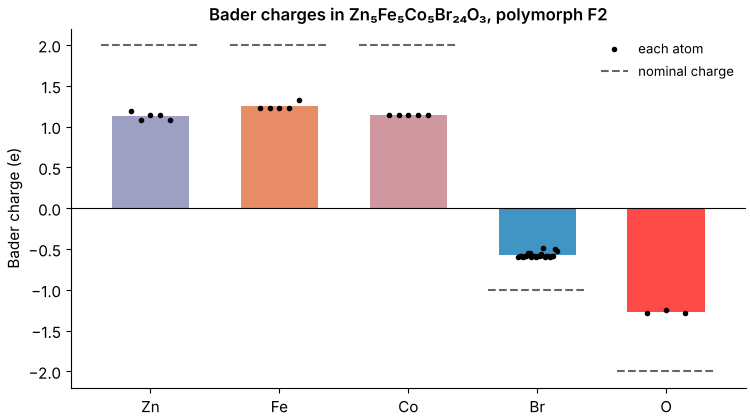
The Bader charge of each atom (dots) and each element's mean (bars), with the assumed nominal charges (dashed).

Neighbours are pairs with no third atom in the sphere that they span, and within 1.2 times either atom's nearest distance, with each distance scaled by the two covalent radii. A contact with under a fifth of the density of the densest one between the same elements is left out, as is one whose line dips twice. Along each pair's straight line the density of all electrons was interpolated, and its least value found. That lies close to the bond critical point of an unbent bond. It is low where closed shells touch, and higher where electrons are shared. Its place divides the distance into two radii.

| Pair | Distance (Å) | In the cell | Least density (e/Å³) | First radius (Å) | Second radius (Å) |
| --- | --- | --- | --- | --- | --- |
| Fe5–O3 | 1.919 | 1 | 0.702 | 0.94 | 0.98 |
| Fe5–O1 | 1.949 | 1 | 0.651 | 0.96 | 0.99 |
| Zn1–O2 | 1.871 | 1 | 0.764 | 0.92 | 0.95 |
| Zn5–O2 | 1.888 | 1 | 0.734 | 0.93 | 0.96 |
| Zn4–O2 | 1.912 | 1 | 0.693 | 0.94 | 0.98 |
| Zn2–O3 | 1.952 | 1 | 0.631 | 0.96 | 1.00 |
| Zn3–O3 | 1.955 | 1 | 0.625 | 0.96 | 1.00 |
| Zn1–O1 | 1.978 | 1 | 0.592 | 0.97 | 1.01 |
| Zn4–O1 | 1.987 | 1 | 0.581 | 0.97 | 1.01 |
| Zn3–O1 | 2.043 | 1 | 0.511 | 0.98 | 1.06 |
| Zn5–Br15 | 2.364 | 1 | 0.485 | 1.04 | 1.32 |
| Zn2–Br16 | 2.368 | 1 | 0.484 | 1.04 | 1.33 |
| Zn1–Br24 | 2.385 | 1 | 0.465 | 1.05 | 1.34 |
| Zn5–Br23 | 2.388 | 1 | 0.463 | 1.05 | 1.34 |
| Zn3–Br23 | 2.413 | 1 | 0.440 | 1.06 | 1.35 |
| Zn4–Br16 | 2.416 | 1 | 0.436 | 1.06 | 1.35 |
| Zn3–Br7 | 2.424 | 1 | 0.427 | 1.07 | 1.36 |
| Zn4–Br8 | 2.454 | 1 | 0.402 | 1.08 | 1.37 |
| Zn2–Br8 | 2.456 | 1 | 0.400 | 1.08 | 1.38 |
| Zn2–Br24 | 2.483 | 1 | 0.383 | 1.09 | 1.39 |
| Zn5–Br7 | 2.584 | 1 | 0.308 | 1.14 | 1.45 |
| Co3–Br18 | 2.576 | 1 | 0.312 | 1.11 | 1.47 |
| Co4–Br10 | 2.577 | 1 | 0.310 | 1.11 | 1.47 |
| Co1–Br5 | 2.580 | 1 | 0.308 | 1.11 | 1.47 |
| Co2–Br5 | 2.581 | 1 | 0.307 | 1.11 | 1.47 |
| Co4–Br3 | 2.581 | 1 | 0.308 | 1.11 | 1.47 |
| Co3–Br3 | 2.582 | 1 | 0.307 | 1.11 | 1.47 |
| Co1–Br6 | 2.583 | 1 | 0.306 | 1.11 | 1.47 |
| Co2–Br6 | 2.583 | 1 | 0.307 | 1.11 | 1.47 |
| Co1–Br21 | 2.584 | 1 | 0.305 | 1.11 | 1.47 |
| Co2–Br13 | 2.584 | 1 | 0.306 | 1.11 | 1.47 |
| Co5–Br4 | 2.585 | 1 | 0.306 | 1.11 | 1.47 |
| Co3–Br11 | 2.586 | 1 | 0.305 | 1.11 | 1.47 |
| Co5–Br1 | 2.586 | 1 | 0.303 | 1.11 | 1.47 |
| Co1–Br22 | 2.587 | 1 | 0.304 | 1.11 | 1.47 |
| Co3–Br2 | 2.587 | 1 | 0.302 | 1.11 | 1.47 |
| Co4–Br18 | 2.587 | 1 | 0.303 | 1.11 | 1.47 |
| Co5–Br9 | 2.587 | 1 | 0.302 | 1.11 | 1.47 |
| Co2–Br14 | 2.588 | 1 | 0.303 | 1.11 | 1.48 |
| Co4–Br19 | 2.588 | 1 | 0.304 | 1.11 | 1.48 |
| Co2–Br21 | 2.590 | 1 | 0.301 | 1.11 | 1.48 |
| Co1–Br13 | 2.591 | 1 | 0.300 | 1.11 | 1.48 |
| Co1–Br14 | 2.592 | 1 | 0.299 | 1.11 | 1.48 |
| Co2–Br22 | 2.592 | 1 | 0.299 | 1.11 | 1.48 |
| Co3–Br10 | 2.592 | 1 | 0.300 | 1.11 | 1.48 |
| Co3–Br19 | 2.592 | 1 | 0.300 | 1.11 | 1.48 |
| Co5–Br17 | 2.592 | 1 | 0.302 | 1.11 | 1.48 |
| Co5–Br20 | 2.592 | 1 | 0.300 | 1.11 | 1.48 |
| Co4–Br11 | 2.593 | 1 | 0.299 | 1.11 | 1.48 |
| Co4–Br2 | 2.593 | 1 | 0.300 | 1.11 | 1.48 |
| Co5–Br12 | 2.593 | 1 | 0.299 | 1.11 | 1.48 |
| Fe5–Br15 | 2.567 | 1 | 0.318 | 1.10 | 1.46 |
| Fe3–Br20 | 2.592 | 1 | 0.313 | 1.11 | 1.48 |
| Fe4–Br12 | 2.595 | 1 | 0.309 | 1.12 | 1.48 |
| Fe1–Br2 | 2.597 | 1 | 0.309 | 1.12 | 1.48 |
| Fe1–Br11 | 2.602 | 1 | 0.305 | 1.12 | 1.48 |
| Fe2–Br22 | 2.603 | 1 | 0.302 | 1.12 | 1.48 |
| Fe3–Br9 | 2.604 | 1 | 0.302 | 1.12 | 1.48 |
| Fe1–Br19 | 2.605 | 1 | 0.302 | 1.12 | 1.48 |
| Fe4–Br1 | 2.605 | 1 | 0.303 | 1.12 | 1.48 |
| Fe2–Br14 | 2.606 | 1 | 0.304 | 1.12 | 1.49 |
| Fe2–Br13 | 2.606 | 1 | 0.300 | 1.12 | 1.49 |
| Fe2–Br21 | 2.607 | 1 | 0.304 | 1.12 | 1.49 |
| Fe2–Br6 | 2.609 | 1 | 0.293 | 1.12 | 1.49 |
| Fe1–Br3 | 2.610 | 1 | 0.292 | 1.12 | 1.49 |
| Fe3–Br1 | 2.612 | 1 | 0.291 | 1.12 | 1.49 |
| Fe1–Br10 | 2.614 | 1 | 0.290 | 1.12 | 1.49 |
| Fe2–Br5 | 2.614 | 1 | 0.290 | 1.12 | 1.49 |
| Fe3–Br17 | 2.615 | 1 | 0.298 | 1.12 | 1.49 |
| Fe1–Br18 | 2.618 | 1 | 0.293 | 1.13 | 1.49 |
| Fe3–Br4 | 2.619 | 1 | 0.292 | 1.13 | 1.49 |
| Fe4–Br4 | 2.619 | 1 | 0.294 | 1.13 | 1.49 |
| Fe4–Br17 | 2.620 | 1 | 0.293 | 1.13 | 1.49 |
| Fe4–Br9 | 2.620 | 1 | 0.287 | 1.13 | 1.49 |
| Fe4–Br20 | 2.622 | 1 | 0.285 | 1.13 | 1.49 |
| Fe3–Br12 | 2.623 | 1 | 0.285 | 1.13 | 1.50 |
| Fe5–Br7 | 2.717 | 1 | 0.225 | 1.17 | 1.55 |
| Zn1–Zn3 | 2.804 | 1 | 0.161 | 1.40 | 1.40 |

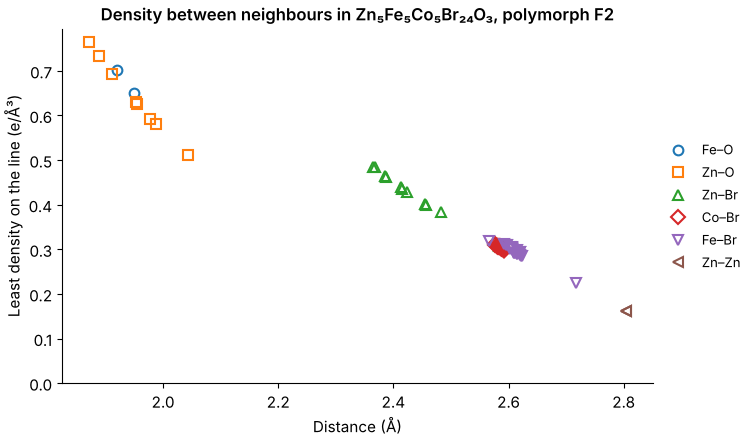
The least electron density on the straight line between each pair of neighbours, against their distance.

This is the density in e/Å³ along the densest contact of each pair of elements, against the share of the way from the first atom to the second.

| Share | Fe–O, 1.92 Å | Zn–O, 1.87 Å | Zn–Br, 2.36 Å | Co–Br, 2.58 Å | Fe–Br, 2.57 Å | Zn–Zn, 2.80 Å |
| --- | --- | --- | --- | --- | --- | --- |
| 0.15 | 26.1 | 47.5 | 27.8 | 17.1 | 16.1 | 15.8 |
| 0.20 | 16.6 | 23.9 | 9.97 | 6.48 | 6.64 | 4.59 |
| 0.25 | 8.71 | 10.4 | 3.55 | 2.33 | 2.5 | 1.49 |
| 0.30 | 4.2 | 4.51 | 1.44 | 0.931 | 1.01 | 0.608 |
| 0.35 | 2.06 | 2.11 | 0.747 | 0.466 | 0.5 | 0.32 |
| 0.40 | 1.13 | 1.17 | 0.525 | 0.328 | 0.34 | 0.211 |
| 0.45 | 0.772 | 0.827 | 0.485 | 0.317 | 0.321 | 0.17 |
| 0.50 | 0.704 | 0.769 | 0.538 | 0.372 | 0.375 | 0.161 |
| 0.55 | 0.813 | 0.886 | 0.664 | 0.483 | 0.485 | 0.172 |
| 0.60 | 1.09 | 1.17 | 0.86 | 0.665 | 0.666 | 0.214 |
| 0.65 | 1.56 | 1.65 | 1.13 | 0.93 | 0.93 | 0.323 |
| 0.70 | 2.3 | 2.39 | 1.54 | 1.3 | 1.3 | 0.608 |
| 0.75 | 3.41 | 3.49 | 2.53 | 1.98 | 1.98 | 1.49 |
| 0.80 | 4.94 | 4.96 | 6.73 | 4.47 | 4.53 | 4.57 |
| 0.85 | 6.87 | 6.84 | 26.8 | 18.2 | 18.5 | 15.8 |

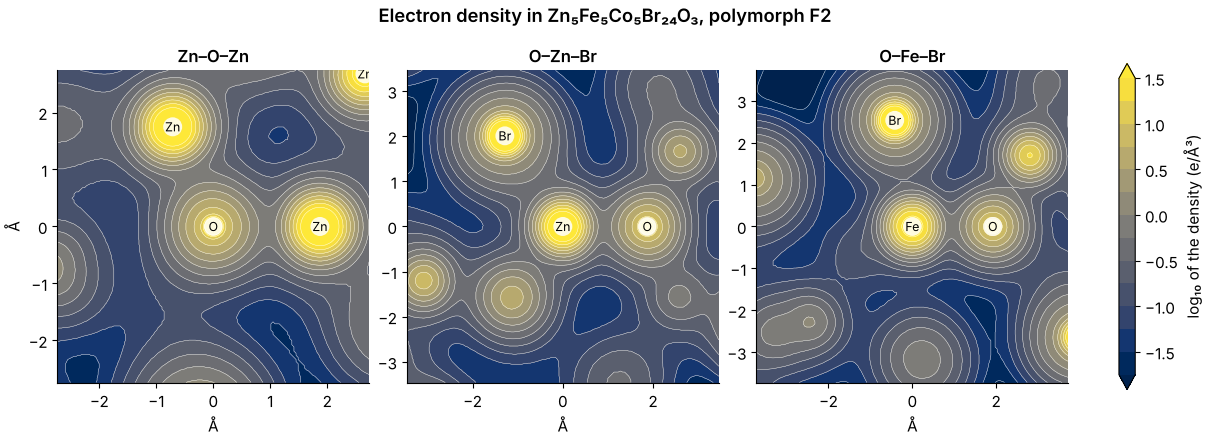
The density of all electrons in planes through Zn–O–Zn, O–Zn–Br and O–Fe–Br, with contours a quarter of a decade apart. Atoms within 0.35 Å of a plane are labelled.

The electron localisation function, ELF, is near 1 where electrons pair, 0.5 in a uniform gas, and near 0 between closed shells. It was found from the smooth valence orbitals, as the mean of the two spins', on a grid of 40×40×168 points, so it is only qualitative near a nucleus, and means nothing inside the cores. These are its values along the same lines.

| Share | Fe–O | Zn–O | Zn–Br | Co–Br | Fe–Br | Zn–Zn |
| --- | --- | --- | --- | --- | --- | --- |
| 0.25 | 0.66 | 0.03 | 0.09 | 0.29 | 0.34 | 0.14 |
| 0.30 | 0.52 | 0.07 | 0.16 | 0.16 | 0.18 | 0.16 |
| 0.35 | 0.33 | 0.13 | 0.19 | 0.09 | 0.10 | 0.12 |
| 0.40 | 0.17 | 0.18 | 0.20 | 0.11 | 0.10 | 0.09 |
| 0.45 | 0.13 | 0.21 | 0.32 | 0.28 | 0.25 | 0.09 |
| 0.50 | 0.23 | 0.29 | 0.57 | 0.55 | 0.51 | 0.09 |
| 0.55 | 0.47 | 0.49 | 0.76 | 0.76 | 0.72 | 0.09 |
| 0.60 | 0.70 | 0.71 | 0.83 | 0.85 | 0.83 | 0.09 |
| 0.65 | 0.82 | 0.82 | 0.85 | 0.88 | 0.87 | 0.12 |
| 0.70 | 0.85 | 0.83 | 0.84 | 0.88 | 0.87 | 0.16 |
| 0.75 | 0.83 | 0.81 | 0.79 | 0.85 | 0.84 | 0.15 |

| Pair | Mean ELF where the density is least |
| --- | --- |
| Fe–O | 0.20 |
| Zn–O | 0.23 |
| Zn–Br | 0.26 |
| Co–Br | 0.19 |
| Fe–Br | 0.19 |
| Zn–Zn | 0.09 |

Its maxima above 0.6 that lie over 0.45 Å from every nucleus mark bonding pairs, lone pairs, or the closed outer shell of an anion or a cation. One this close to a heavy atom can lie inside its core. In a void with almost no density the function is unreliable. Those over 0.5 Å beyond the nearest atom's covalent radius aren't listed. This is the highest beside each site.

| Nearest site | ELF | Fractional position | Distance (Å) | Next nearest | Its distance (Å) |
| --- | --- | --- | --- | --- | --- |
| Br7 | 0.92 | 0.075 0.725 0.101 | 0.84 | Zn3 | 2.83 |
| Br8 | 0.92 | 0.050 0.800 0.905 | 0.85 | Zn2 | 2.76 |
| Br16 | 0.92 | 0.850 0.325 0.875 | 0.81 | Zn2 | 2.76 |
| Br23 | 0.92 | 0.275 0.000 0.119 | 0.84 | Zn5 | 2.75 |
| Br24 | 0.91 | 0.550 0.025 0.881 | 0.83 | Zn1 | 2.68 |
| Br17 | 0.91 | 0.100 0.125 0.804 | 0.85 | Br24 | 3.12 |
| Br4 | 0.91 | 0.725 0.200 0.637 | 0.84 | Co5 | 3.08 |
| Br14 | 0.91 | 0.750 0.525 0.577 | 0.79 | Co1 | 3.05 |
| Br22 | 0.91 | 0.400 0.225 0.577 | 0.80 | Co2 | 3.04 |
| Br2 | 0.91 | 0.050 0.000 0.190 | 0.85 | Br15 | 3.11 |
| Br19 | 0.91 | 0.075 0.600 0.357 | 0.86 | Co3 | 3.12 |
| Br18 | 0.91 | 0.375 0.350 0.190 | 0.86 | Co3 | 3.07 |
| Br1 | 0.91 | 0.750 0.825 0.804 | 0.84 | Co5 | 3.09 |
| Br11 | 0.91 | 0.375 0.950 0.357 | 0.87 | Co4 | 3.09 |
| Br20 | 0.91 | 0.075 0.525 0.637 | 0.84 | Fe4 | 3.14 |
| Br12 | 0.91 | 0.425 0.850 0.637 | 0.84 | Fe4 | 3.10 |
| Br21 | 0.91 | 0.050 0.275 0.417 | 0.76 | Co2 | 3.03 |
| Br6 | 0.91 | 0.050 0.875 0.577 | 0.81 | Co1 | 3.05 |
| Br9 | 0.91 | 0.425 0.475 0.804 | 0.83 | Fe4 | 3.14 |
| Br13 | 0.91 | 0.400 0.575 0.417 | 0.76 | Co2 | 3.04 |
| Br10 | 0.91 | 0.725 0.650 0.190 | 0.85 | Br23 | 3.12 |
| Br3 | 0.91 | 0.725 0.275 0.357 | 0.87 | Co3 | 3.14 |
| Br15 | 0.91 | 0.850 0.275 0.125 | 0.88 | Zn5 | 2.81 |
| Br5 | 0.91 | 0.750 0.925 0.417 | 0.77 | Co1 | 3.03 |
| O2 | 0.88 | 0.550 0.650 0.994 | 0.61 | Zn1 | 2.06 |
| O3 | 0.86 | 0.575 0.125 0.994 | 0.57 | Zn1 | 1.83 |
| O1 | 0.85 | 0.025 0.225 0.012 | 0.57 | Fe5 | 1.41 |
| Fe4 | 0.68 | 0.675 0.550 0.726 | 0.46 | Br9 | 2.29 |

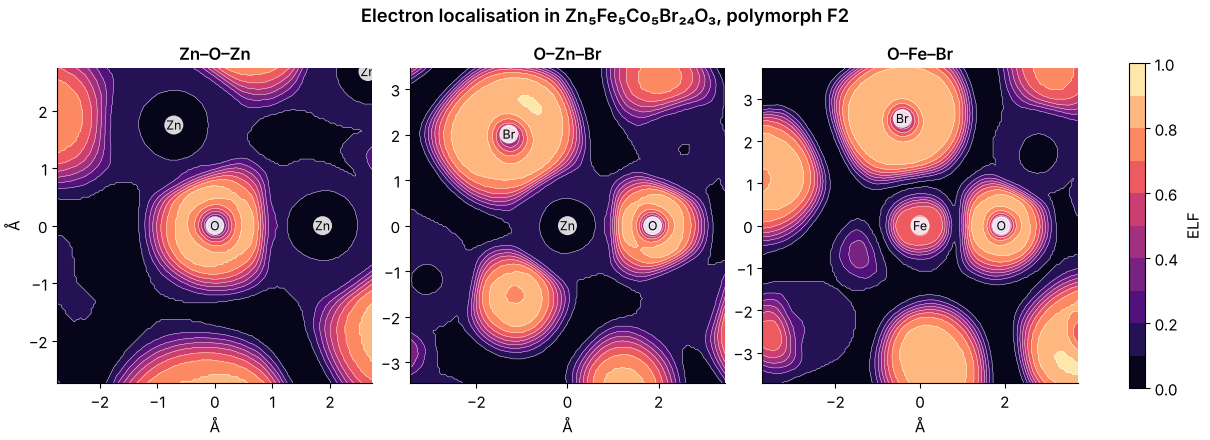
The electron localisation function of the valence electrons in planes through Zn–O–Zn, O–Zn–Br and O–Fe–Br. Atoms within 0.35 Å of a plane are labelled, and values inside their cores mean nothing. Any specks or ragged edges where the density is low are numerical noise.

VASP averages an electron's electrostatic energy in the smooth density over a small sphere round each nucleus. Between atoms of one element, a lower energy tends to bind the core electrons more tightly. It isn't a core level, which also feels exchange and correlation, and the true shape of the atom's own shells inside its sphere. So calculated core levels can split by more or less. These are VASP's values in eV, with the atoms in order of atomic number.

```
 average (electrostatic) potential at core
       1-121.9817       2-121.3655       3-121.8015       4 -93.9696       5 -93.9493
       6 -93.9469       7 -93.9593       8 -93.5126       9 -94.5455      10 -94.5452
      11 -94.5629      12 -94.5657      13 -94.5479      14 -70.7828      15 -71.3443
      16 -71.2708      17 -71.0022      18 -71.1909      19 -67.9911      20 -68.0785
      21 -68.0190      22 -68.0317      23 -68.0036      24 -67.9984      25 -68.5500
      26 -68.3415      27 -67.9934      28 -68.0261      29 -68.0855      30 -67.9968
      31 -68.0374      32 -68.0651      33 -67.8074      34 -67.9773      35 -68.0345
      36 -68.0605      37 -68.0537      38 -68.0141      39 -68.0764      40 -68.0273
      41 -68.0490      42 -67.7496
```

| Site | Energy at the core (eV) | Below the element's mean (eV) | Madelung potential of the Bader charges (V) | Of the nominal charges (V) |
| --- | --- | --- | --- | --- |
| Zn1 | -70.783 | -0.34 | -11.50 | -17.16 |
| Zn2 | -71.344 | +0.23 | -9.17 | -15.53 |
| Zn3 | -71.271 | +0.15 | -10.33 | -16.09 |
| Zn4 | -71.002 | -0.12 | -10.19 | -16.05 |
| Zn5 | -71.191 | +0.07 | -9.64 | -16.26 |
| Fe1 | -93.970 | +0.10 | -8.98 | -14.92 |
| Fe2 | -93.949 | +0.08 | -8.96 | -15.04 |
| Fe3 | -93.947 | +0.08 | -8.77 | -14.95 |
| Fe4 | -93.959 | +0.09 | -8.79 | -15.00 |
| Fe5 | -93.513 | -0.35 | -11.91 | -16.51 |
| Co1 | -94.546 | -0.01 | -8.52 | -15.23 |
| Co2 | -94.545 | -0.01 | -8.52 | -15.23 |
| Co3 | -94.563 | +0.01 | -8.54 | -15.09 |
| Co4 | -94.566 | +0.01 | -8.54 | -15.09 |
| Co5 | -94.548 | -0.01 | -8.37 | -15.21 |
| Br1 | -67.991 | -0.05 | +5.98 | +9.35 |
| Br2 | -68.079 | +0.03 | +5.66 | +9.54 |
| Br3 | -68.019 | -0.03 | +5.73 | +9.62 |
| Br4 | -68.032 | -0.01 | +5.99 | +9.40 |
| Br5 | -68.004 | -0.04 | +5.76 | +9.56 |
| Br6 | -67.998 | -0.05 | +5.76 | +9.49 |
| Br7 | -68.550 | +0.51 | +6.00 | +11.58 |
| Br8 | -68.341 | +0.30 | +6.02 | +11.76 |
| Br9 | -67.993 | -0.05 | +6.06 | +9.48 |
| Br10 | -68.026 | -0.02 | +5.79 | +9.80 |
| Br11 | -68.085 | +0.04 | +5.75 | +9.61 |
| Br12 | -67.997 | -0.05 | +6.03 | +9.45 |
| Br13 | -68.037 | -0.01 | +5.74 | +9.53 |
| Br14 | -68.065 | +0.02 | +5.75 | +9.45 |
| Br15 | -67.807 | -0.24 | +4.55 | +8.66 |
| Br16 | -67.977 | -0.07 | +4.12 | +8.52 |
| Br17 | -68.034 | -0.01 | +5.94 | +9.23 |
| Br18 | -68.061 | +0.02 | +5.70 | +9.63 |
| Br19 | -68.054 | +0.01 | +5.72 | +9.59 |
| Br20 | -68.014 | -0.03 | +6.01 | +9.44 |
| Br21 | -68.076 | +0.03 | +5.75 | +9.53 |
| Br22 | -68.027 | -0.02 | +5.73 | +9.44 |
| Br23 | -68.049 | 0.00 | +4.01 | +8.56 |
| Br24 | -67.750 | -0.29 | +4.21 | +8.26 |
| O1 | -121.982 | +0.27 | +17.60 | +29.96 |
| O2 | -121.365 | -0.35 | +16.38 | +29.18 |
| O3 | -121.802 | +0.09 | +17.31 | +29.77 |

The Madelung potentials are Ewald sums over point charges at the other nuclei. A higher one binds electrons more tightly, but it leaves out the atom's own charge and the shapes of its neighbours, so it need not follow small shifts. Their energy, E = ½ Σ qV, is -3.66 eV per atom with the Bader charges and -10.39 with the nominal ones.

## Thermal expansion and heat capacity of polymorph F2

The phonons here are calculated in the learned interatomic potential that was used for the structure search.

A harmonic crystal doesn't expand. A real one does because its frequencies change with strain, so that straining it can lower the phonons' free energy at the cost of some elastic energy. Two routes are taken. The first expands to first order about the static structure, which gives every direction. The second finds the least of the free energy over several volumes, which also gives the bulk modulus against temperature, but it keeps the static shape of the cell at each volume. Neither includes the change of frequency that the phonons' own amplitudes bring.

Polymorph F2 is an ensemble of orderings, and the values are those of ordering F2-407 (P1, 42 atoms) alone. It stands for 94% of the weight at 300 K, which is its own and that of any other orderings that weren't calculated and are assigned to it. It is periodic, so disorder among the sites isn't included.

### Polymorph F2

The ordering (P1, 42 atoms) was taken from DFT and relaxed again in the learned potential, since phonons need a structure at rest in the forces that are used. Its volume went from 23.752 to 23.870 Å³ per atom, a change of 0.5%, and the furthest that an atom moved within the cell was 0.052 Å. The conventional cell is then a = 6.454, b = 6.473 and c = 27.726 Å, with α = 86.3°, β = 88.6° and γ = 60.1°.

The force constants come from moving each of the 42 atoms of the primitive cell by ±0.02 Å along three axes, in a supercell of 378 atoms whose shortest repeat is 19.4 Å. On a mesh of 12×12×2 wave vectors, which avoids Γ, the frequencies reach 18.96 THz and average 4.64 THz. The lowest is 0.16 THz, so none is imaginary.

The mesh's modes are spread as follows, per atom of the crystal. Each mode is divided among the elements by their shares of its kinetic energy.

| Frequency (THz) | All | O | Fe | Co | Zn | Br |
| --- | --- | --- | --- | --- | --- | --- |
| 0.00 to 0.63 | 0.0188 | 0.0003 | 0.0018 | 0.0018 | 0.0025 | 0.0125 |
| 0.63 to 1.26 | 0.1214 | 0.0016 | 0.0114 | 0.0105 | 0.0173 | 0.0805 |
| 1.26 to 1.90 | 0.2244 | 0.0023 | 0.0215 | 0.0211 | 0.0291 | 0.1504 |
| 1.90 to 2.53 | 0.3416 | 0.0027 | 0.0379 | 0.0401 | 0.0430 | 0.2179 |
| 2.53 to 3.16 | 0.4005 | 0.0026 | 0.0296 | 0.0261 | 0.0335 | 0.3086 |
| 3.16 to 3.79 | 0.3614 | 0.0028 | 0.0219 | 0.0229 | 0.0324 | 0.2814 |
| 3.79 to 4.42 | 0.1301 | 0.0022 | 0.0078 | 0.0052 | 0.0220 | 0.0929 |
| 4.42 to 5.06 | 0.5083 | 0.0021 | 0.0543 | 0.0878 | 0.0178 | 0.3463 |
| 5.06 to 5.69 | 0.2297 | 0.0053 | 0.0592 | 0.0575 | 0.0200 | 0.0876 |
| 5.69 to 6.32 | 0.1806 | 0.0034 | 0.0469 | 0.0455 | 0.0256 | 0.0592 |
| 6.32 to 6.95 | 0.1711 | 0.0040 | 0.0498 | 0.0383 | 0.0294 | 0.0496 |
| 6.95 to 7.58 | 0.0470 | 0.0022 | 0.0031 | 0.0003 | 0.0253 | 0.0160 |
| 7.58 to 8.22 | 0.0509 | 0.0045 | 0.0060 | 0.0000 | 0.0303 | 0.0101 |
| 8.85 to 9.48 | 0.0033 | 0.0014 | 0.0002 | 0.0000 | 0.0016 | 0.0001 |
| 9.48 to 10.11 | 0.0205 | 0.0117 | 0.0010 | 0.0000 | 0.0072 | 0.0006 |
| 10.11 to 10.74 | 0.0238 | 0.0158 | 0.0003 | 0.0000 | 0.0075 | 0.0002 |
| 11.38 to 12.01 | 0.0169 | 0.0150 | 0.0002 | 0.0000 | 0.0015 | 0.0001 |
| 12.01 to 12.64 | 0.0069 | 0.0061 | 0.0000 | 0.0000 | 0.0008 | 0.0000 |
| 13.27 to 13.90 | 0.0119 | 0.0105 | 0.0004 | 0.0000 | 0.0010 | 0.0000 |
| 13.90 to 14.54 | 0.0119 | 0.0104 | 0.0007 | 0.0000 | 0.0008 | 0.0000 |
| 14.54 to 15.17 | 0.0109 | 0.0094 | 0.0008 | 0.0000 | 0.0007 | 0.0000 |
| 15.17 to 15.80 | 0.0248 | 0.0224 | 0.0006 | 0.0000 | 0.0018 | 0.0001 |
| 15.80 to 16.43 | 0.0119 | 0.0108 | 0.0003 | 0.0000 | 0.0008 | 0.0000 |
| 17.06 to 17.70 | 0.0205 | 0.0186 | 0.0009 | 0.0000 | 0.0010 | 0.0000 |
| 17.70 to 18.33 | 0.0255 | 0.0232 | 0.0003 | 0.0000 | 0.0020 | 0.0000 |
| 18.33 to 18.96 | 0.0255 | 0.0229 | 0.0002 | 0.0000 | 0.0024 | 0.0000 |

#### Heat capacity and entropy

With x = hν/kT, a mode adds k·x²eˣ/(eˣ − 1)² to the heat capacity, k[x/(eˣ − 1) − ln(1 − e⁻ˣ)] to the entropy, and hν/2 + kT ln(1 − e⁻ˣ) to the free energy. These are averaged over the mesh, and given per atom. The mean square frequency is 32.58 THz², which corresponds to a Debye temperature of (h/k)·√(5⟨ν²⟩/3) = 354 K.

| T (K) | Free energy (meV) | Energy (meV) | Entropy (k) | Cv (k) | Cv (J/(g K)) |
| --- | --- | --- | --- | --- | --- |
| 0 | 28.78 | 28.78 | 0.0000 | 0.0000 | 0.0000 |
| 30 | 28.58 | 29.24 | 0.2544 | 0.5399 | 0.0658 |
| 40 | 28.28 | 29.84 | 0.4531 | 0.8558 | 0.1043 |
| 50 | 27.80 | 30.71 | 0.6764 | 1.1518 | 0.1403 |
| 75 | 25.71 | 33.85 | 1.2599 | 1.7237 | 0.2100 |
| 100 | 22.39 | 37.98 | 1.8091 | 2.0838 | 0.2539 |
| 125 | 17.96 | 42.74 | 2.3006 | 2.3127 | 0.2817 |
| 150 | 12.52 | 47.90 | 2.7366 | 2.4658 | 0.3004 |
| 200 | −0.92 | 58.96 | 3.4743 | 2.6519 | 0.3231 |
| 250 | −17.23 | 70.63 | 4.0783 | 2.7568 | 0.3359 |
| 300 | −35.92 | 82.66 | 4.5871 | 2.8215 | 0.3437 |
| 350 | −56.65 | 94.92 | 5.0254 | 2.8640 | 0.3489 |
| 400 | −79.15 | 107.32 | 5.4099 | 2.8932 | 0.3525 |
| 450 | −103.21 | 119.84 | 5.7519 | 2.9140 | 0.3550 |
| 500 | −128.67 | 132.43 | 6.0598 | 2.9294 | 0.3569 |
| 600 | −183.27 | 157.77 | 6.5959 | 2.9501 | 0.3594 |
| 700 | −242.12 | 183.25 | 7.0517 | 2.9629 | 0.3610 |
| 800 | −304.63 | 208.82 | 7.4479 | 2.9714 | 0.3620 |
| 900 | −370.35 | 234.45 | 7.7982 | 2.9773 | 0.3627 |
| 1000 | −438.92 | 260.13 | 8.1122 | 2.9815 | 0.3632 |

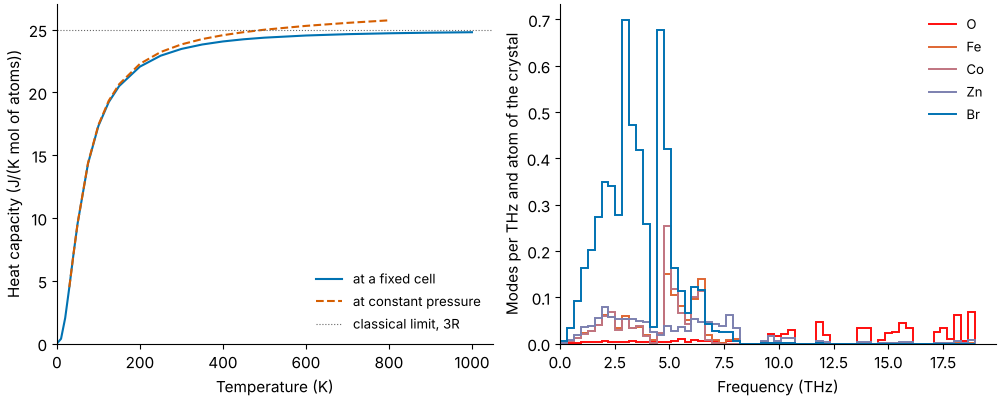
The lattice's heat capacity in F2 (left), and the density of the phonons from which it comes, divided among the elements by their shares of each mode's kinetic energy (right). The curve at constant pressure ends before the strain from warming passes 1.7% in the mean or 3% in one direction.

#### Stiffness

The cell was strained by ±0.6% in each of the six Voigt directions, with shears as engineering strains, and its atoms were relaxed each time. x, y and z are the Cartesian axes in which the conventional cell's unit vectors are a = (1.000, 0.000, 0.001), b = (0.498, 0.867, 0.000), c = (0.022, 0.061, 0.998). Stresses are in GPa, and positive in tension.

| Strain | xx | yy | zz | yz | xz | xy | Energy (meV/atom) | Largest shift (Å) |
| --- | --- | --- | --- | --- | --- | --- | --- | --- |
| +xx | 0.392 | 0.137 | 0.044 | −0.005 | 0.001 | −0.005 | 0.176 | 0.028 |
| −xx | −0.403 | −0.142 | −0.047 | 0.004 | 0.000 | 0.004 | 0.179 | 0.027 |
| +yy | 0.139 | 0.372 | 0.048 | −0.003 | −0.005 | −0.012 | 0.167 | 0.020 |
| −yy | −0.139 | −0.388 | −0.050 | 0.003 | 0.006 | 0.012 | 0.175 | 0.018 |
| +zz | 0.043 | 0.046 | 0.141 | −0.001 | −0.001 | −0.001 | 0.067 | 0.015 |
| −zz | −0.049 | −0.052 | −0.159 | 0.001 | 0.001 | 0.001 | 0.072 | 0.015 |
| +yz | −0.005 | −0.003 | −0.003 | 0.030 | 0.001 | −0.005 | 0.016 | 0.015 |
| −yz | 0.004 | 0.003 | −0.001 | −0.031 | 0.000 | 0.005 | 0.016 | 0.012 |
| +xz | 0.001 | −0.006 | −0.003 | 0.000 | 0.029 | 0.001 | 0.016 | 0.015 |
| −xz | −0.001 | 0.005 | −0.001 | 0.000 | −0.030 | −0.001 | 0.016 | 0.014 |
| +xy | −0.006 | −0.012 | −0.001 | −0.005 | 0.001 | 0.122 | 0.057 | 0.012 |
| −xy | 0.003 | 0.012 | 0.001 | 0.005 | −0.001 | −0.122 | 0.055 | 0.011 |

Each column of the stiffness is the difference between two such stresses over 0.012. So C₁₁ = (0.392 − (−0.403))/0.012 = 66.3 GPa. Making the matrix symmetric and giving it the relaxed structure's symmetry changes no entry by more than 0.1 GPa.

| C (GPa) | xx | yy | zz | yz | xz | xy |
| --- | --- | --- | --- | --- | --- | --- |
| xx | 66.3 | 23.2 | 7.6 | −0.7 | 0.1 | −0.7 |
| yy | 23.2 | 63.4 | 8.2 | −0.5 | −0.9 | −2.0 |
| zz | 7.6 | 8.2 | 25.0 | −0.1 | −0.1 | −0.2 |
| yz | −0.7 | −0.5 | −0.1 | 5.0 | 0.0 | −0.8 |
| xz | 0.1 | −0.9 | −0.1 | 0.0 | 4.9 | 0.1 |
| xy | −0.7 | −2.0 | −0.2 | −0.8 | 0.1 | 20.3 |

Its least eigenvalue is 4.9 GPa, so it resists every strain. Its inverse is the compliance S, and one over the sum of S's upper left nine entries is the static bulk modulus under even pressure, 19.5 GPa.

#### Grüneisen parameters

The force constants were calculated again in each of the twelve strained cells. A mode with eigenvector e and angular frequency ω then has γᵢ = −⟨e|∂D/∂εᵢ|e⟩/(2ω²) = −∂ln ω/∂εᵢ, where D is the dynamical matrix, and its volume parameter is the mean of γ along x, y and z. The optical modes at Γ are these. Modes within 0.005 THz share their mean. No separate long-range electric term is added to the phonons, so the splitting of longitudinal from transverse optical modes is missing at Γ and rough near it.

| Mode | THz | Mostly | γ xx | γ yy | γ zz | γ volume |
| --- | --- | --- | --- | --- | --- | --- |
| 4 | 0.31 | Br 60% | 2.19 | 3.29 | 10.97 | 5.48 |
| 5 | 0.33 | Br 62% | 2.81 | 3.05 | 10.88 | 5.58 |
| 6 | 0.36 | Br 73% | 2.00 | 2.92 | 9.87 | 4.93 |
| 7 | 0.37 | Br 72% | 4.30 | 2.48 | 10.10 | 5.63 |
| 8 | 0.51 | Br 71% | 1.38 | 3.09 | 11.12 | 5.20 |
| 9 | 0.52 | Br 71% | 3.96 | 2.62 | 11.03 | 5.87 |
| 10 | 0.67 | Br 63% | 8.93 | 6.04 | 8.96 | 7.98 |
| 11 | 0.78 | Br 63% | 5.23 | 2.98 | 7.32 | 5.18 |
| 12 | 0.81 | Br 69% | 4.56 | 3.30 | 8.67 | 5.51 |
| 13 | 1.13 | Br 73% | 2.92 | 2.83 | 9.29 | 5.02 |
| 14 | 1.18 | Br 83% | 0.17 | −0.03 | 1.33 | 0.49 |
| 15 | 1.71 | Br 65% | 0.06 | 0.23 | 0.16 | 0.15 |
| 16 | 1.85 | Br 54% | 2.13 | 1.62 | 0.33 | 1.36 |
| 17 | 1.93 | Br 60% | 0.28 | −0.71 | 0.13 | −0.10 |
| 18 | 2.04 | Br 48% | 1.35 | 1.04 | 0.41 | 0.93 |
| 19 | 2.17 | Br 50% | 1.84 | 1.61 | 0.52 | 1.32 |
| 20 | 2.29 | Br 53% | 0.84 | 0.82 | −0.04 | 0.54 |
| 21 | 2.30 | Br 51% | 0.95 | 0.90 | −0.01 | 0.61 |
| 22 | 2.32 | Br 51% | 0.90 | 0.81 | −0.12 | 0.53 |
| 23 | 2.36 | Br 58% | 1.53 | 1.77 | 0.13 | 1.14 |
| 24 | 2.38 | Br 55% | 1.20 | 1.08 | −0.05 | 0.75 |
| 25 | 2.38 | Br 48% | 1.20 | 1.08 | −0.05 | 0.75 |
| 26 | 2.39 | Br 52% | 1.03 | 0.99 | −0.02 | 0.67 |
| 27 | 2.40 | Co 53% | 1.02 | 0.95 | −0.14 | 0.61 |
| 28 | 2.69 | Br 79% | 1.71 | 0.46 | 0.24 | 0.80 |
| 29 | 2.73 | Br 80% | 2.61 | 1.08 | −0.12 | 1.19 |
| 30 | 2.79 | Zn 61% | 0.86 | −0.20 | −0.14 | 0.17 |
| 31 | 2.85 | Br 98% | 0.35 | 0.50 | 0.69 | 0.51 |
| 32 | 2.85 | Br 98% | 0.45 | 0.35 | 0.72 | 0.51 |
| 33 | 2.90 | Br 99% | 0.42 | 0.42 | 0.65 | 0.50 |
| 34 | 2.90 | Br 99% | 0.42 | 0.42 | 0.65 | 0.50 |
| 35 | 2.92 | Br 66% | 0.27 | 0.67 | 0.60 | 0.51 |
| 36 | 2.92 | Br 87% | 0.27 | 0.67 | 0.60 | 0.51 |
| 37 | 2.93 | Br 99% | 0.77 | 0.07 | 0.81 | 0.55 |
| 38 | 2.96 | Br 79% | 0.03 | 1.08 | 0.95 | 0.69 |
| 39 | 2.98 | Br 78% | 1.03 | 0.01 | 0.99 | 0.68 |
| 40 | 3.03 | Br 80% | 0.07 | 1.45 | 0.94 | 0.82 |
| 41 | 3.04 | Br 77% | 0.59 | 0.77 | 0.90 | 0.75 |
| 42 | 3.05 | Br 77% | 0.60 | 0.80 | 0.93 | 0.78 |
| 43 | 3.05 | Br 79% | 1.30 | 0.15 | 0.96 | 0.80 |
| 44 | 3.07 | Br 76% | 0.65 | 0.66 | 0.86 | 0.72 |
| 45 | 3.08 | Br 74% | 0.65 | 0.66 | 0.86 | 0.72 |
| 46 | 3.08 | Br 64% | 0.65 | 0.66 | 0.86 | 0.72 |
| 47 | 3.12 | Br 77% | 0.38 | 1.23 | 0.89 | 0.84 |
| 48 | 3.13 | Br 79% | 0.74 | 0.88 | 0.91 | 0.84 |
| 49 | 3.13 | Br 77% | 0.74 | 0.88 | 0.91 | 0.84 |
| 50 | 3.15 | Br 79% | 1.25 | 0.30 | 0.93 | 0.83 |
| 51 | 3.19 | Br 57% | 1.44 | 1.12 | 0.23 | 0.93 |
| 52 | 3.45 | Zn 46% | 0.10 | −0.08 | 0.07 | 0.03 |
| 53 | 3.59 | Br 60% | 1.04 | 0.89 | 0.47 | 0.80 |
| 54 | 3.72 | Br 87% | 0.84 | 1.16 | 0.05 | 0.68 |
| 55 | 3.73 | Br 87% | 1.12 | 0.88 | 0.05 | 0.68 |
| 56 | 3.74 | Br 73% | 1.06 | 1.14 | 0.20 | 0.80 |
| 57 | 3.74 | Br 89% | 1.06 | 1.14 | 0.20 | 0.80 |
| 58 | 3.75 | Br 80% | 1.06 | 1.14 | 0.20 | 0.80 |
| 59 | 3.75 | Br 83% | 0.92 | 0.90 | 0.09 | 0.63 |
| 60 | 3.76 | Br 82% | 0.92 | 0.90 | 0.09 | 0.63 |
| 61 | 3.78 | Br 86% | 0.82 | 1.05 | 0.27 | 0.71 |
| 62 | 3.79 | Br 86% | 1.01 | 0.89 | 0.25 | 0.72 |
| 63 | 3.80 | Br 87% | 0.97 | 0.91 | 0.26 | 0.71 |
| 64 | 3.80 | Br 87% | 0.97 | 0.91 | 0.26 | 0.71 |
| 65 | 3.81 | Br 87% | 0.95 | 0.93 | 0.29 | 0.73 |
| 66 | 3.82 | Br 88% | 0.95 | 0.93 | 0.29 | 0.73 |
| 67 | 3.96 | Br 53% | 0.66 | 0.64 | 0.28 | 0.53 |
| 68 | 4.29 | Br 51% | 1.33 | 1.58 | 0.38 | 1.10 |
| 69 | 4.49 | Br 100% | 0.96 | 0.91 | 0.27 | 0.71 |
| 70 | 4.56 | Br 84% | 1.51 | 1.52 | 0.35 | 1.13 |
| 71 | 4.56 | Br 83% | 1.51 | 1.52 | 0.35 | 1.13 |
| 72 | 4.56 | Br 73% | 1.51 | 1.52 | 0.35 | 1.13 |
| 73 | 4.56 | Br 88% | 1.51 | 1.52 | 0.35 | 1.13 |
| 74 | 4.56 | Br 80% | 1.51 | 1.52 | 0.35 | 1.13 |
| 75 | 4.60 | Br 99% | 0.74 | 0.70 | 0.35 | 0.60 |
| 76 | 4.60 | Br 99% | 0.74 | 0.70 | 0.35 | 0.60 |
| 77 | 4.61 | Br 96% | 0.99 | 1.01 | 0.35 | 0.78 |
| 78 | 4.65 | Br 57% | 2.11 | 2.39 | 0.39 | 1.63 |
| 79 | 4.66 | Br 55% | 2.11 | 2.39 | 0.39 | 1.63 |
| 80 | 4.66 | Br 51% | 2.11 | 2.39 | 0.39 | 1.63 |
| 81 | 4.67 | Br 90% | 0.90 | 0.93 | 0.61 | 0.82 |
| 82 | 4.73 | Br 98% | 0.60 | 0.63 | 0.84 | 0.69 |
| 83 | 4.78 | Fe 51% | 2.13 | 2.39 | 0.48 | 1.67 |
| 84 | 4.83 | Br 59% | −0.22 | 0.19 | 0.15 | 0.04 |
| 85 | 4.89 | Fe 41% | 0.48 | 1.87 | 0.46 | 0.94 |
| 86 | 4.93 | Fe 42% | 1.74 | 0.53 | 0.47 | 0.92 |
| 87 | 4.95 | Co 55% | 0.40 | 1.86 | 0.54 | 0.93 |
| 88 | 4.96 | Co 53% | 0.40 | 1.86 | 0.54 | 0.93 |
| 89 | 4.98 | Co 57% | 1.68 | 0.48 | 0.55 | 0.90 |
| 90 | 4.99 | Co 55% | 1.75 | 0.42 | 0.51 | 0.89 |
| 91 | 5.02 | Zn 44% | −0.18 | −0.62 | 0.12 | −0.23 |
| 92 | 5.44 | Br 41% | −0.07 | 0.11 | 0.24 | 0.10 |
| 93 | 5.52 | Br 41% | −0.28 | 0.78 | 0.35 | 0.28 |
| 94 | 5.54 | Co 36% | 0.02 | 2.13 | 0.40 | 0.85 |
| 95 | 5.56 | Co 67% | 0.15 | 2.14 | 0.44 | 0.91 |
| 96 | 5.57 | Co 66% | 0.23 | 2.08 | 0.51 | 0.94 |
| 97 | 5.60 | Co 66% | 2.18 | 0.02 | 0.43 | 0.88 |
| 98 | 5.60 | Co 40% | 2.18 | 0.02 | 0.43 | 0.88 |
| 99 | 5.61 | Co 67% | 2.19 | 0.03 | 0.46 | 0.90 |
| 100 | 5.73 | Fe 46% | 0.34 | 1.92 | 0.40 | 0.88 |
| 101 | 5.74 | Fe 64% | 0.39 | 1.83 | 0.49 | 0.90 |
| 102 | 5.76 | Fe 49% | 0.41 | 1.90 | 0.47 | 0.93 |
| 103 | 5.78 | Fe 64% | 1.92 | 0.26 | 0.46 | 0.88 |
| 104 | 5.79 | Fe 50% | 1.92 | 0.31 | 0.46 | 0.90 |
| 105 | 5.80 | Fe 50% | 1.98 | 0.26 | 0.50 | 0.91 |
| 106 | 5.91 | Zn 47% | 0.55 | 0.97 | 0.12 | 0.55 |
| 107 | 6.12 | Br 46% | 0.56 | 0.31 | 0.55 | 0.47 |
| 108 | 6.13 | Br 49% | 0.61 | 0.99 | 0.51 | 0.70 |
| 109 | 6.49 | Zn 46% | 0.25 | 0.80 | 0.43 | 0.50 |
| 110 | 6.60 | Co 34% | 1.24 | 1.10 | −0.03 | 0.77 |
| 111 | 6.90 | Co 33% | 1.03 | 1.03 | 0.11 | 0.72 |
| 112 | 6.94 | Br 35% | 0.90 | 1.00 | 0.19 | 0.70 |
| 113 | 7.05 | Fe 34% | 0.91 | 0.92 | 0.18 | 0.67 |
| 114 | 7.14 | Zn 54% | 0.62 | 0.52 | 0.30 | 0.48 |
| 115 | 7.32 | Zn 58% | 0.37 | 0.72 | 0.31 | 0.47 |
| 116 | 7.84 | Zn 54% | 0.84 | 0.45 | 0.24 | 0.51 |
| 117 | 7.98 | Zn 70% | 0.70 | 0.65 | 0.09 | 0.48 |
| 118 | 9.56 | O 45% | 0.77 | 0.62 | 0.24 | 0.54 |
| 119 | 10.50 | O 68% | 0.86 | 1.19 | 0.26 | 0.77 |
| 120 | 11.94 | O 89% | 0.63 | 0.78 | 0.02 | 0.47 |
| 121 | 13.60 | O 88% | 1.60 | 0.84 | 0.26 | 0.90 |
| 122 | 14.72 | O 83% | 0.53 | 0.54 | 0.15 | 0.41 |
| 123 | 15.92 | O 90% | 0.39 | 0.37 | 0.17 | 0.31 |
| 124 | 17.17 | O 93% | 1.08 | −0.07 | 0.12 | 0.38 |
| 125 | 18.36 | O 93% | 0.20 | 0.05 | 0.10 | 0.12 |
| 126 | 18.94 | O 90% | 0.52 | −0.04 | 0.04 | 0.17 |

Over the whole mesh, with the branches numbered by frequency at each wave vector:

| Branch | Range (THz) | Mean γ | Its standard deviation | Heat capacity at 300 K (k) | Mostly |
| --- | --- | --- | --- | --- | --- |
| 1 | 0.16 to 1.07 | 4.06 | 1.17 | 0.999 | Br 60% |
| 2 | 0.19 to 1.31 | 2.04 | 1.21 | 0.998 | Br 65% |
| 3 | 0.30 to 1.42 | 2.10 | 0.99 | 0.998 | Br 65% |
| 4 | 0.32 to 1.55 | 2.08 | 0.99 | 0.997 | Br 67% |
| 5 | 0.36 to 1.57 | 2.25 | 0.90 | 0.997 | Br 69% |
| 6 | 0.44 to 1.60 | 1.74 | 0.98 | 0.997 | Br 66% |
| 7 | 0.47 to 1.62 | 1.61 | 1.04 | 0.996 | Br 69% |
| 8 | 0.54 to 1.66 | 1.55 | 0.93 | 0.996 | Br 69% |
| 9 | 0.57 to 1.70 | 1.72 | 1.04 | 0.996 | Br 70% |
| 10 | 0.59 to 1.74 | 1.43 | 0.71 | 0.995 | Br 69% |
| 11 | 0.77 to 1.76 | 1.43 | 0.99 | 0.995 | Br 68% |
| 12 | 0.90 to 1.85 | 1.32 | 0.85 | 0.994 | Br 65% |
| 13 | 1.09 to 1.91 | 1.45 | 1.13 | 0.994 | Br 68% |
| 14 | 1.20 to 1.99 | 0.99 | 0.25 | 0.994 | Br 68% |
| 15 | 1.67 to 2.02 | 1.04 | 0.32 | 0.993 | Br 66% |
| 16 | 1.82 to 2.03 | 1.01 | 0.36 | 0.992 | Br 65% |
| 17 | 1.83 to 2.05 | 0.98 | 0.47 | 0.992 | Br 65% |
| 18 | 1.85 to 2.13 | 1.02 | 0.29 | 0.991 | Br 62% |
| 19 | 1.87 to 2.20 | 0.99 | 0.23 | 0.991 | Br 62% |
| 20 | 1.92 to 2.28 | 0.94 | 0.24 | 0.991 | Br 62% |
| 21 | 1.96 to 2.30 | 0.94 | 0.23 | 0.990 | Br 61% |
| 22 | 1.99 to 2.31 | 0.92 | 0.21 | 0.990 | Br 61% |
| 23 | 2.00 to 2.36 | 0.83 | 0.19 | 0.990 | Br 61% |
| 24 | 2.04 to 2.37 | 0.86 | 0.18 | 0.989 | Br 61% |
| 25 | 2.07 to 2.38 | 0.91 | 0.16 | 0.989 | Br 61% |
| 26 | 2.10 to 2.40 | 0.93 | 0.16 | 0.989 | Br 62% |
| 27 | 2.13 to 2.43 | 0.94 | 0.26 | 0.988 | Br 66% |
| 28 | 2.18 to 2.68 | 0.81 | 0.30 | 0.987 | Br 71% |
| 29 | 2.23 to 2.76 | 0.68 | 0.23 | 0.986 | Br 66% |
| 30 | 2.31 to 2.84 | 0.59 | 0.28 | 0.986 | Br 64% |
| 31 | 2.44 to 2.91 | 0.67 | 0.29 | 0.985 | Br 72% |
| 32 | 2.45 to 2.93 | 0.72 | 0.31 | 0.985 | Br 72% |
| 33 | 2.46 to 2.96 | 0.65 | 0.24 | 0.984 | Br 71% |
| 34 | 2.48 to 2.97 | 0.60 | 0.30 | 0.984 | Br 72% |
| 35 | 2.56 to 2.99 | 0.73 | 0.29 | 0.984 | Br 72% |
| 36 | 2.68 to 3.01 | 0.77 | 0.31 | 0.983 | Br 74% |
| 37 | 2.70 to 3.03 | 0.92 | 0.30 | 0.982 | Br 76% |
| 38 | 2.73 to 3.04 | 0.88 | 0.26 | 0.982 | Br 79% |
| 39 | 2.75 to 3.07 | 0.84 | 0.22 | 0.982 | Br 84% |
| 40 | 2.77 to 3.08 | 0.88 | 0.17 | 0.981 | Br 82% |
| 41 | 2.79 to 3.10 | 0.92 | 0.23 | 0.981 | Br 84% |
| 42 | 2.82 to 3.15 | 0.85 | 0.17 | 0.981 | Br 79% |
| 43 | 2.83 to 3.15 | 0.84 | 0.16 | 0.981 | Br 78% |
| 44 | 2.93 to 3.17 | 0.81 | 0.15 | 0.980 | Br 78% |
| 45 | 3.00 to 3.22 | 0.73 | 0.13 | 0.980 | Br 83% |
| 46 | 3.03 to 3.27 | 0.74 | 0.11 | 0.979 | Br 83% |
| 47 | 3.04 to 3.28 | 0.74 | 0.11 | 0.979 | Br 81% |
| 48 | 3.06 to 3.36 | 0.69 | 0.18 | 0.978 | Br 78% |
| 49 | 3.08 to 3.39 | 0.74 | 0.15 | 0.978 | Br 83% |
| 50 | 3.10 to 3.42 | 0.71 | 0.13 | 0.978 | Br 81% |
| 51 | 3.14 to 3.45 | 0.70 | 0.15 | 0.977 | Br 78% |
| 52 | 3.18 to 3.47 | 0.68 | 0.20 | 0.977 | Br 76% |
| 53 | 3.19 to 3.59 | 0.74 | 0.20 | 0.976 | Br 77% |
| 54 | 3.29 to 3.67 | 0.73 | 0.24 | 0.975 | Br 70% |
| 55 | 3.33 to 3.68 | 0.73 | 0.22 | 0.974 | Br 66% |
| 56 | 3.36 to 3.86 | 0.67 | 0.23 | 0.973 | Br 77% |
| 57 | 3.38 to 4.00 | 0.73 | 0.20 | 0.972 | Br 82% |
| 58 | 3.39 to 4.03 | 0.71 | 0.19 | 0.972 | Br 77% |
| 59 | 3.55 to 4.04 | 0.63 | 0.10 | 0.971 | Br 78% |
| 60 | 3.58 to 4.05 | 0.64 | 0.11 | 0.971 | Br 80% |
| 61 | 3.58 to 4.06 | 0.66 | 0.09 | 0.970 | Br 82% |
| 62 | 3.59 to 4.09 | 0.69 | 0.08 | 0.970 | Br 84% |
| 63 | 3.64 to 4.10 | 0.69 | 0.08 | 0.970 | Br 84% |
| 64 | 3.66 to 4.13 | 0.70 | 0.09 | 0.969 | Br 85% |
| 65 | 3.67 to 4.14 | 0.69 | 0.12 | 0.969 | Br 80% |
| 66 | 3.82 to 4.16 | 0.63 | 0.14 | 0.967 | Br 61% |
| 67 | 3.94 to 4.40 | 0.57 | 0.18 | 0.964 | Br 45% |
| 68 | 4.30 to 4.56 | 0.71 | 0.24 | 0.958 | Br 80% |
| 69 | 4.50 to 4.59 | 0.62 | 0.12 | 0.957 | Br 92% |
| 70 | 4.55 to 4.59 | 0.63 | 0.11 | 0.957 | Br 95% |
| 71 | 4.56 to 4.60 | 0.66 | 0.11 | 0.956 | Br 93% |
| 72 | 4.57 to 4.62 | 0.65 | 0.13 | 0.956 | Br 96% |
| 73 | 4.57 to 4.64 | 0.66 | 0.06 | 0.956 | Br 97% |
| 74 | 4.57 to 4.75 | 0.69 | 0.21 | 0.955 | Br 90% |
| 75 | 4.59 to 4.77 | 0.74 | 0.19 | 0.955 | Br 94% |
| 76 | 4.61 to 4.79 | 0.73 | 0.10 | 0.954 | Br 95% |
| 77 | 4.62 to 4.81 | 0.82 | 0.14 | 0.954 | Br 93% |
| 78 | 4.64 to 4.86 | 1.37 | 0.22 | 0.953 | Br 55% |
| 79 | 4.66 to 4.87 | 1.27 | 0.45 | 0.952 | Br 56% |
| 80 | 4.67 to 4.89 | 1.07 | 0.52 | 0.952 | Br 49% |
| 81 | 4.67 to 4.90 | 0.93 | 0.57 | 0.951 | Br 48% |
| 82 | 4.70 to 4.92 | 1.20 | 0.37 | 0.951 | Br 49% |
| 83 | 4.79 to 4.93 | 1.11 | 0.43 | 0.950 | Br 47% |
| 84 | 4.83 to 4.97 | 1.03 | 0.48 | 0.950 | Br 46% |
| 85 | 4.90 to 4.98 | 1.18 | 0.16 | 0.949 | Br 41% |
| 86 | 4.93 to 4.99 | 1.18 | 0.15 | 0.949 | Br 40% |
| 87 | 4.94 to 5.04 | 1.24 | 0.19 | 0.949 | Br 44% |
| 88 | 4.95 to 5.17 | 0.64 | 0.60 | 0.947 | Br 42% |
| 89 | 4.96 to 5.34 | 1.00 | 0.26 | 0.946 | Br 41% |
| 90 | 4.97 to 5.36 | 1.03 | 0.19 | 0.946 | Br 41% |
| 91 | 4.98 to 5.38 | 0.75 | 0.38 | 0.945 | Br 38% |
| 92 | 5.01 to 5.44 | 0.79 | 0.36 | 0.943 | Br 39% |
| 93 | 5.05 to 5.52 | 0.86 | 0.26 | 0.942 | Br 39% |
| 94 | 5.12 to 5.53 | 0.84 | 0.28 | 0.942 | Br 39% |
| 95 | 5.14 to 5.54 | 0.59 | 0.43 | 0.941 | Br 38% |
| 96 | 5.16 to 5.66 | 0.67 | 0.37 | 0.938 | Br 37% |
| 97 | 5.18 to 5.78 | 0.80 | 0.25 | 0.937 | Fe 34% |
| 98 | 5.27 to 5.85 | 0.71 | 0.27 | 0.936 | Br 34% |
| 99 | 5.50 to 5.98 | 0.59 | 0.27 | 0.933 | Br 37% |
| 100 | 5.75 to 6.02 | 0.56 | 0.13 | 0.928 | Br 40% |
| 101 | 5.76 to 6.19 | 0.64 | 0.11 | 0.925 | Br 33% |
| 102 | 5.78 to 6.35 | 0.63 | 0.11 | 0.924 | Co 33% |
| 103 | 5.81 to 6.39 | 0.63 | 0.10 | 0.923 | Br 31% |
| 104 | 5.82 to 6.42 | 0.62 | 0.11 | 0.922 | Co 30% |
| 105 | 5.82 to 6.45 | 0.63 | 0.09 | 0.921 | Fe 32% |
| 106 | 5.91 to 6.49 | 0.63 | 0.08 | 0.920 | Fe 36% |
| 107 | 6.09 to 6.53 | 0.60 | 0.07 | 0.919 | Br 32% |
| 108 | 6.14 to 6.57 | 0.64 | 0.06 | 0.918 | Fe 32% |
| 109 | 6.24 to 6.59 | 0.64 | 0.09 | 0.916 | Fe 33% |
| 110 | 6.31 to 6.63 | 0.65 | 0.08 | 0.915 | Fe 34% |
| 111 | 6.37 to 6.84 | 0.66 | 0.08 | 0.913 | Fe 37% |
| 112 | 6.52 to 6.95 | 0.55 | 0.11 | 0.910 | Zn 32% |
| 113 | 6.67 to 7.05 | 0.50 | 0.05 | 0.905 | Zn 47% |
| 114 | 6.91 to 7.26 | 0.45 | 0.05 | 0.900 | Zn 51% |
| 115 | 7.32 to 7.67 | 0.46 | 0.02 | 0.889 | Zn 58% |
| 116 | 7.59 to 7.84 | 0.47 | 0.05 | 0.883 | Zn 61% |
| 117 | 7.83 to 8.01 | 0.55 | 0.05 | 0.876 | Zn 57% |
| 118 | 9.38 to 9.98 | 0.67 | 0.06 | 0.822 | O 55% |
| 119 | 10.13 to 10.73 | 0.74 | 0.04 | 0.797 | O 66% |
| 120 | 11.93 to 12.07 | 0.50 | 0.03 | 0.743 | O 89% |
| 121 | 13.60 to 14.20 | 0.89 | 0.04 | 0.673 | O 88% |
| 122 | 14.73 to 15.55 | 0.35 | 0.04 | 0.625 | O 88% |
| 123 | 15.70 to 15.91 | 0.36 | 0.02 | 0.603 | O 91% |
| 124 | 17.17 to 17.81 | 0.38 | 0.03 | 0.541 | O 91% |
| 125 | 18.00 to 18.36 | 0.10 | 0.03 | 0.517 | O 91% |
| 126 | 18.66 to 18.96 | 0.12 | 0.04 | 0.496 | O 90% |

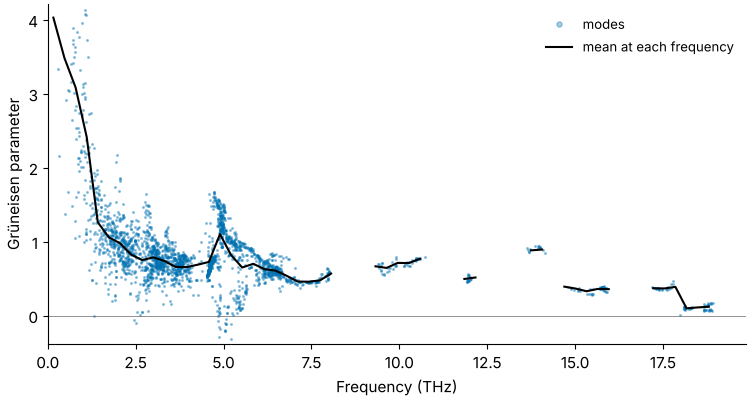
The volume Grüneisen parameters of 2,500 modes of F2 picked at random from the mesh, of which 20 lie outside the plot. A positive one softens as the crystal swells. Modes with a negative one hold 0.8% of the heat capacity at 300 K.

#### Expansion to first order

Warming at a fixed cell builds up a thermal pressure, positive in compression, whose slope with temperature is Σ c·γᵢ/V over the modes, where c is a mode's heat capacity. Letting the cell yield turns that into α = S·Σ c·γ/V. At 300 K, Cv = 2.8215 k per atom and V = 23.870 Å³ per atom, so Cv/V = 1.6320 MPa/K.

| Direction | γ, weighted by heat capacity | Thermal pressure's slope (MPa/K) | α (10⁻⁶/K) |
| --- | --- | --- | --- |
| xx | 1.063 | 1.735 | 17.42 |
| yy | 1.010 | 1.648 | 16.16 |
| zz | 0.590 | 0.962 | 27.93 |
| yz | 0.014 | 0.023 | 9.53 |
| xz | −0.003 | −0.005 | 2.32 |
| xy | −0.017 | −0.028 | 1.43 |

The first three add up to a volume coefficient of 61.5×10⁻⁶/K, and the shears are engineering strains. The tensor's principal values are 14.4, 17.3, 29.8×10⁻⁶/K. Zero-point motion alone swells the static cell by 0.52% in volume. The heat capacity at constant pressure adds T·V·α·C·α, which is 0.0435 k per atom at 300 K.

| T (K) | γ = αBV/Cv | α along a (10⁻⁶/K) | along b | along c | α volume | Volume over the static one (%) | Cp (J/(K mol of atoms)) |
| --- | --- | --- | --- | --- | --- | --- | --- |
| 30 | 1.306 | 4.16 | 3.63 | 13.90 | 20.95 | 0.550 | 4.493 |
| 40 | 1.089 | 6.23 | 5.58 | 16.87 | 27.68 | 0.574 | 7.125 |
| 50 | 0.978 | 8.05 | 7.42 | 19.16 | 33.46 | 0.605 | 9.593 |
| 75 | 0.857 | 11.38 | 10.99 | 22.94 | 43.90 | 0.703 | 14.375 |
| 100 | 0.809 | 13.40 | 13.19 | 25.03 | 50.11 | 0.821 | 17.403 |
| 125 | 0.785 | 14.66 | 14.53 | 26.25 | 53.90 | 0.951 | 19.342 |
| 150 | 0.769 | 15.50 | 15.39 | 27.01 | 56.34 | 1.089 | 20.651 |
| 200 | 0.751 | 16.51 | 16.34 | 27.85 | 59.15 | 1.379 | 22.271 |
| 250 | 0.740 | 17.08 | 16.82 | 28.27 | 60.64 | 1.679 | 23.214 |
| 300 | 0.734 | 17.43 | 17.09 | 28.52 | 61.52 | 1.984 | 23.821 |
| 350 | 0.730 | 17.65 | 17.26 | 28.67 | 62.07 | 2.293 | 24.243 |
| 400 | 0.727 | 17.81 | 17.37 | 28.77 | 62.45 | 2.605 | 24.554 |
| 450 | 0.724 | 17.92 | 17.44 | 28.84 | 62.71 | 2.918 | 24.795 |
| 500 | 0.723 | 18.00 | 17.49 | 28.89 | 62.90 | 3.232 | 24.990 |
| 600 | 0.721 | 18.11 | 17.56 | 28.95 | 63.16 | 3.862 | 25.295 |
| 700 | 0.719 | 18.18 | 17.61 | 28.99 | 63.31 | 4.494 | 25.534 |
| 800 | 0.718 | 18.23 | 17.63 | 29.02 | 63.42 | 5.128 | 25.737 |

Under 30 K the mesh is too coarse for the few modes that count. By 900 K the strain from warming has passed 1.7% in the mean or 3% in one direction, and a theory of first order gives no value.

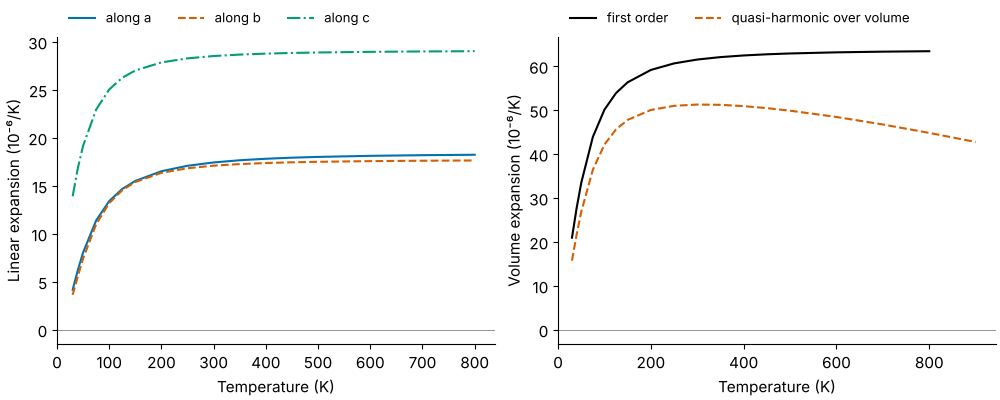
The coefficients of thermal expansion of F2, along the conventional cell's axes to first order (left) and of its volume (right). The first-order curves end before the strain from warming passes 1.7% in the mean or 3% in one direction. The quasi-harmonic curve ends where its least free energy leaves the volumes in the fit, or at 1,000 K.

#### The quasi-harmonic approximation over volume

At each of these volumes the cell's shape and the atoms were relaxed in the static potential, and the phonons were calculated again. Energies are in meV per atom, the static one being measured from the static minimum.

| Change (%) | Volume (Å³/atom) | Static energy | Static pressure (GPa) | Lowest mode (THz) | Mean (THz) | Phonons' free energy at 0 K | 300 K | 600 K | 900 K | In the fit |
| --- | --- | --- | --- | --- | --- | --- | --- | --- | --- | --- |
| −3.5 | 23.034 | 2.05 | 0.817 | 0.18 | 4.727 | 29.32 | −34.09 | −179.70 | −365.04 | yes |
| −2.0 | 23.392 | 0.63 | 0.444 | 0.18 | 4.692 | 29.11 | −34.77 | −181.03 | −367.01 | yes |
| −1.0 | 23.631 | 0.15 | 0.208 | 0.18 | 4.666 | 28.94 | −35.32 | −182.08 | −368.58 | yes |
| 0.0 | 23.870 | 0.00 | 0.000 | 0.16 | 4.640 | 28.78 | −35.92 | −183.26 | −370.35 | yes |
| 1.0 | 24.108 | 0.14 | −0.181 | 0.15 | 4.617 | 28.64 | −36.46 | −184.31 | −371.91 | yes |
| 2.0 | 24.347 | 0.53 | −0.337 | 0.13 | 4.597 | 28.52 | −36.93 | −185.22 | −373.27 | yes |
| 3.5 | 24.705 | 1.51 | −0.528 | 0.10 | 4.574 | 28.37 | −37.47 | −186.26 | −374.82 | yes |
| 5.0 | 25.063 | 2.85 | −0.668 | 0.06 | 4.555 | 28.25 | −37.92 | −187.14 | −376.11 | yes |
| 7.0 | 25.541 | 5.03 | −0.782 | 0.13i | 4.537 | 28.14 | −38.43 | −188.12 | −377.56 | no |
| 9.5 | 26.137 | 6.70 | −0.217 | 0.21i | 4.607 | 28.58 | −36.69 | −184.70 | −372.44 | no |

Modes that are imaginary or under 0.1 THz are left out of the sums, and take their entropy with them. So the fit uses the longest run of volumes round the static one in which a real lowest mode keeps a third of its frequency, the share that is left out changes by under 0.05%, the cell relaxed, and the results lie on smooth curves.

The static energy is fitted by a third-order Birch–Murnaghan curve, which gives the calculated pressures within 0.04 GPa, and the phonons' free energy by a parabola, which misses it at 300 K by at most 0.102 meV per atom. Their sum F is least at the equilibrium volume. There B = V·∂²F/∂V², α = (∂s/∂V)/B with s the entropy, and Cp = Cv + T·V·B·α².

| T (K) | Volume (Å³/atom) | B (GPa) | α volume (10⁻⁶/K) | The same to first order | Cp (J/(K mol of atoms)) |
| --- | --- | --- | --- | --- | --- |
| 0 | 23.9828 | 18.9 | 0.0 | 0.0 | 0.000 |
| 50 | 23.9981 | 18.7 | 26.8 | 33.5 | 9.621 |
| 75 | 24.0173 | 18.6 | 36.4 | 43.9 | 14.395 |
| 100 | 24.0412 | 18.5 | 42.2 | 50.1 | 17.408 |
| 125 | 24.0676 | 18.4 | 45.6 | 53.9 | 19.329 |
| 150 | 24.0960 | 18.2 | 47.8 | 56.3 | 20.620 |
| 200 | 24.1548 | 18.0 | 50.0 | 59.2 | 22.204 |
| 250 | 24.2162 | 17.8 | 51.0 | 60.6 | 23.109 |
| 300 | 24.2781 | 17.6 | 51.3 | 61.5 | 23.679 |
| 350 | 24.3404 | 17.4 | 51.2 | 62.1 | 24.060 |
| 400 | 24.4028 | 17.2 | 50.9 | 62.4 | 24.330 |
| 450 | 24.4647 | 17.1 | 50.5 | 62.7 | 24.527 |
| 500 | 24.5261 | 16.9 | 49.9 | 62.9 | 24.677 |
| 600 | 24.6468 | 16.7 | 48.4 | 63.2 | 24.885 |
| 700 | 24.7645 | 16.6 | 46.7 | 63.3 | 25.018 |
| 800 | 24.8781 | 16.5 | 44.8 | 63.4 | 25.106 |
| 900 | 24.9872 | 16.5 | 42.7 | none | 25.165 |

By 1000 K the least free energy has left the volumes in the fit, and no value is given.

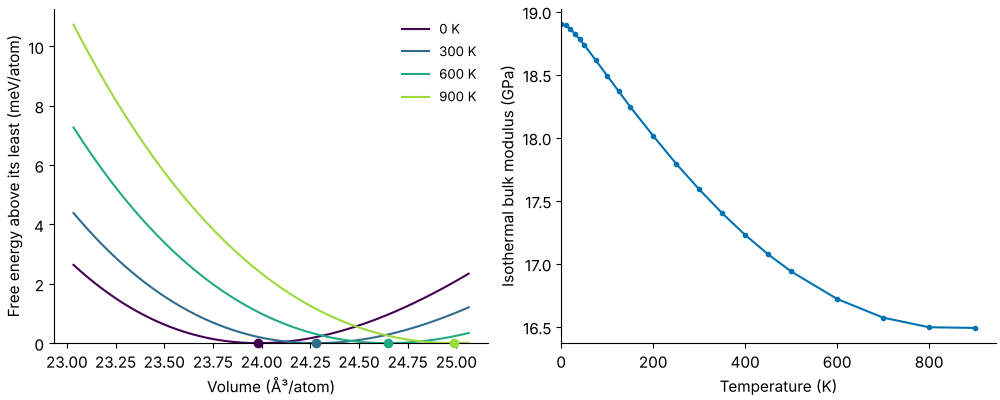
The fitted quasi-harmonic free energy of F2 against volume, each curve measured from its own lowest value, with a dot on each minimum that lies inside the range (left). The bulk modulus is the curvature at the minimum (right).

#### Error bars

The first-order calculation was repeated with a supercell of 294 atoms, a mesh of 10×10×2 and strains of ±1.0%. Its lowest mode is 0.18 THz. At 300 K the two runs give the following.

| Run | α along a (10⁻⁶/K) | along b | along c | α volume | γ = αBV/Cv | Static B (GPa) | Cp (J/(K mol of atoms)) | Entropy (J/(K mol of atoms)) |
| --- | --- | --- | --- | --- | --- | --- | --- | --- |
| Main | 17.43 | 17.09 | 28.52 | 61.52 | 0.73 | 19.47 | 23.82 | 38.14 |
| Repeated | 14.79 | 14.98 | 28.54 | 56.76 | 0.68 | 19.52 | 23.76 | 38.16 |

The fit over volume was repeated without an outer volume.

| Fit | B (GPa) | α volume (10⁻⁶/K) |
| --- | --- | --- |
| All volumes | 17.59 | 51.27 |
| Without the smallest | 19.15 | 47.76 |
| Without the largest | 16.71 | 57.48 |

| Value | Source | Arithmetic | Change |
| --- | --- | --- | --- |
| Volume expansion, first order (10⁻⁶/K) | supercell, mesh and strain | 56.76 − 61.52 | −4.76 |
| Volume expansion, first order (10⁻⁶/K) | the two theories | 51.27 − 61.52 | −10.25 |
| Volume expansion, quasi-harmonic over volume (10⁻⁶/K) | the two theories | 61.52 − 51.27 | 10.25 |
| Volume expansion, quasi-harmonic over volume (10⁻⁶/K) | the fit's range | 57.48 − 51.27 | 6.21 |
| Grüneisen parameter, αBV/Cv | supercell, mesh and strain | 0.68 − 0.73 | −0.05 |
| Grüneisen parameter, αBV/Cv | the two theories | −10.25 × 0.0119, which is BV/Cv in 10⁶ K | −0.12 |
| Cp (J/(K mol of atoms)) | supercell, mesh and strain | 23.76 − 23.82 | −0.06 |
| Cp (J/(K mol of atoms)) | the expansion's bar | 2 × 11.30/61.52 × 0.36, which is Cp − Cv | 0.13 |
| Vibrational entropy (J/(K mol of atoms)) | supercell, mesh and strain | 38.16 − 38.14 | 0.02 |
| Static bulk modulus (GPa) | supercell, mesh and strain | 19.52 − 19.47 | 0.05 |
| Bulk modulus, quasi-harmonic over volume (GPa) | the fit's range | 19.15 − 17.59 | 1.56 |

A value's bar is the root of the sum of the squares of its changes, and at least one in the last place that is printed.

### The polymorph's values

| At 300 K | Value | Error bar | The bar covers |
| --- | --- | --- | --- |
| Volume expansion, first order (10⁻⁶/K) | 61.5 | ±11.3 | supercell, mesh and strain; the two theories |
| Volume expansion, quasi-harmonic over volume (10⁻⁶/K) | 51.3 | ±12.0 | the two theories; the fit's range |
| Grüneisen parameter, αBV/Cv | 0.73 | ±0.13 | supercell, mesh and strain; the two theories |
| Cp (J/(K mol of atoms)) | 23.82 | ±0.14 | supercell, mesh and strain; the expansion's bar |
| Vibrational entropy (J/(K mol of atoms)) | 38.14 | ±0.02 | supercell, mesh and strain |
| Static bulk modulus (GPa) | 19.5 | ±0.1 | supercell, mesh and strain |
| Bulk modulus, quasi-harmonic over volume (GPa) | 17.6 | ±1.6 | the fit's range |
| Cp (J/(g K)) | 0.349 | ±0.002 | supercell, mesh and strain; the expansion's bar |
| Debye temperature of the hot limit, from the mean square frequency (K) | 354 | not calculated | nothing |

The linear expansion of F2 at 300 K, to first order and in 10⁻⁶/K, is:

| Run | Along a | Along b | Along c | Least principal value | Middle | Greatest |
| --- | --- | --- | --- | --- | --- | --- |
| Main | 17.4 | 17.1 | 28.5 | 14.4 | 17.3 | 29.8 |
| Repeated with other settings | 14.8 | 15.0 | 28.5 | 10.8 | 14.8 | 31.1 |

As a test, six supercells were drawn from the harmonic phonons' own distribution of displacements, with zero-point motion. This is the rms force that the harmonic constants miss in them, as a share of the whole, at the first of 100, 300 and 600 K where it passes 40%. A large share need not shift an element's mean frequency much.

| T (K) | All atoms of F2 | O | Fe | Co | Zn | Br |
| --- | --- | --- | --- | --- | --- | --- |
| 600 | 41% | 38% | 45% | 47% | 41% | 40% |

No bar covers anharmonicity beyond the quasi-harmonic level or the functional's error. The potential has no spins, so magnetic order, its heat capacity and its coupling to the lattice are left out. In F2 41% of the rms force at 600 K isn't harmonic, so its values at that temperature and above are rough. No separate long-range electric term is added to the phonons, so the splitting of longitudinal from transverse optical modes is missing at Γ and rough near it. Values above room temperature assume that the phase survives.

The route over volume fits a parabola to the phonons' free energy and entropy. On the same volumes, other polynomials give:

| T (K) | Fit | Volume expansion (10⁻⁶/K) | Bulk modulus (GPa) |
| --- | --- | --- | --- |
| 300 | Parabola, as above | 51.3 | 17.6 |
| 300 | Cubic | 50.9 | 19.2 |
| 300 | Quartic | 43.9 | 21.1 |
| 600 | Parabola, as above | 48.4 | 16.7 |
| 600 | Cubic | 31.0 | 25.3 |
| 600 | Quartic | 33.4 | 22.3 |

So these quasi-harmonic values hang on the fit's order, which no bar covers. The higher orders also follow the noise more, so they don't replace the parabola's.

## Powder patterns and thermal motion of polymorph F2

DFT here is VASP in r²SCAN+rVV10.

The phonons here are calculated in the learned interatomic potential that was used for the structure search.

A powder pattern is how a laboratory would recognise the phase. The lines' places follow from the cell by Bragg's law, λ = 2d sin θ, and their strengths from the structure factor F = Σ f·exp(−2π² g·U·g)·exp(2πi g·r), summed over the atoms. Here g is the reciprocal vector of length 1/d, r an atom's place, U its tensor of mean square displacements, and f its scattering strength. For X-rays f starts at the atomic number and falls with sin θ/λ, and for neutrons it's a fixed length, which doesn't grow with the atomic number. Both come from standard tables for neutral, natural atoms. The wavelength is set to λ = 1.5406 Å (copper Kα₁) throughout.

Polymorph F2 is an ensemble of orderings, and the values are those of ordering F2-407 (P1, 42 atoms) alone. It stands for 94% of the weight at 300 K, which is its own and that of any other orderings that weren't calculated and are assigned to it. It is periodic, so disorder among the sites isn't included.

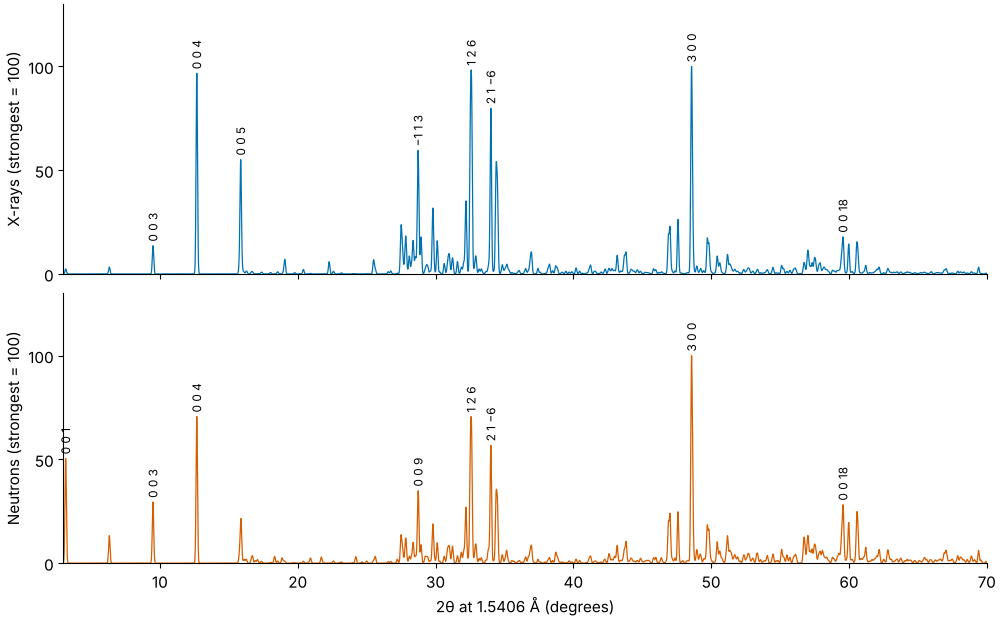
The calculated powder pattern of F2, for X-rays (top) and neutrons (bottom). Lines are given a full width of 0.12°, and some strong peaks are labelled, in the conventional cell of F2, by the reflection that adds the most at their top.

### Polymorph F2

DFT's static cell, in P1, has a = 6.448, b = 6.452 and c = 27.727 Å, with α = 86.3°, β = 88.8° and γ = 60.1°. The thermal strain comes from the learned potential's phonons in twelve strained cells. To first order it is the elastic compliance times Σ E·γ/V, where E is a mode's energy with its zero-point part, γ its Grüneisen tensor and V the volume. At 300 K that gives 0.58%, 0.55% and 0.89% along a, b and c. The cell then has a = 6.486, b = 6.488 and c = 27.974 Å, with α = 86.2°, β = 88.8° and γ = 60.0°, which is 2.0% larger in volume. The fractional coordinates are left as DFT's.

#### Thermal motion

An atom of mass m has U = Σ E·e·e*/(m·ω²), averaged over the mesh's wave vectors and summed over the branches, where E is a mode's energy with its zero-point part and e the atom's part of its eigenvector. These come from the learned potential's harmonic phonons, on a mesh of 12×12×2. A finite mesh misses a little of the longest waves' motion. At 300 K the distinct sites have the following, in Å², with B = 8π²U for the mean.

| Element and Wyckoff letter | x | y | z | Least U | Middle | Greatest | Mean U | B |
| --- | --- | --- | --- | --- | --- | --- | --- | --- |
| O a | 0.0933 | 0.2388 | 0.0007 | 0.0093 | 0.0127 | 0.0175 | 0.0132 | 1.04 |
| O a | 0.6081 | 0.6987 | 0.9976 | 0.0116 | 0.0172 | 0.0222 | 0.0170 | 1.34 |
| O a | 0.5483 | 0.2205 | 0.9976 | 0.0108 | 0.0153 | 0.0184 | 0.0148 | 1.17 |
| Fe a | 0.7260 | 0.9657 | 0.2738 | 0.0126 | 0.0126 | 0.0238 | 0.0163 | 1.29 |
| Fe a | 0.4053 | 0.8981 | 0.4966 | 0.0124 | 0.0125 | 0.0233 | 0.0161 | 1.27 |
| Fe a | 0.0842 | 0.8294 | 0.7200 | 0.0128 | 0.0128 | 0.0232 | 0.0163 | 1.29 |
| Fe a | 0.7495 | 0.5001 | 0.7202 | 0.0129 | 0.0130 | 0.0242 | 0.0167 | 1.32 |
| Fe a | 0.8552 | 0.1509 | 0.0214 | 0.0105 | 0.0199 | 0.0279 | 0.0194 | 1.53 |
| Co a | 0.7392 | 0.2312 | 0.4963 | 0.0120 | 0.0121 | 0.0230 | 0.0157 | 1.24 |
| Co a | 0.0723 | 0.5649 | 0.4963 | 0.0120 | 0.0121 | 0.0231 | 0.0157 | 1.24 |
| Co a | 0.3914 | 0.6330 | 0.2737 | 0.0120 | 0.0124 | 0.0232 | 0.0159 | 1.25 |
| Co a | 0.0586 | 0.2997 | 0.2736 | 0.0120 | 0.0124 | 0.0234 | 0.0159 | 1.26 |
| Co a | 0.4186 | 0.1646 | 0.7205 | 0.0125 | 0.0126 | 0.0237 | 0.0163 | 1.29 |
| Zn a | 0.3951 | 0.0055 | 0.9707 | 0.0104 | 0.0189 | 0.0241 | 0.0178 | 1.41 |
| Zn a | 0.4754 | 0.4031 | 0.9353 | 0.0147 | 0.0173 | 0.0380 | 0.0234 | 1.84 |
| Zn a | 0.2904 | 0.3201 | 0.0445 | 0.0131 | 0.0167 | 0.0188 | 0.0162 | 1.28 |
| Zn a | 0.8911 | 0.5371 | 0.9602 | 0.0115 | 0.0162 | 0.0199 | 0.0159 | 1.25 |
| Zn a | 0.6568 | 0.6979 | 0.0645 | 0.0143 | 0.0191 | 0.0257 | 0.0197 | 1.56 |
| Br a | 0.7513 | 0.8177 | 0.7734 | 0.0138 | 0.0143 | 0.0183 | 0.0155 | 1.22 |
| Br a | 0.0567 | 0.9814 | 0.2213 | 0.0134 | 0.0137 | 0.0180 | 0.0150 | 1.18 |
| Br a | 0.7284 | 0.2876 | 0.3258 | 0.0134 | 0.0137 | 0.0178 | 0.0150 | 1.18 |
| Br a | 0.7440 | 0.1815 | 0.6671 | 0.0137 | 0.0142 | 0.0179 | 0.0152 | 1.20 |
| Br a | 0.7393 | 0.9139 | 0.4442 | 0.0133 | 0.0136 | 0.0175 | 0.0148 | 1.17 |
| Br a | 0.0714 | 0.8821 | 0.5487 | 0.0133 | 0.0136 | 0.0175 | 0.0148 | 1.17 |
| Br a | 0.0439 | 0.7201 | 0.0721 | 0.0117 | 0.0179 | 0.0277 | 0.0191 | 1.51 |
| Br a | 0.0837 | 0.7712 | 0.9347 | 0.0150 | 0.0182 | 0.0359 | 0.0230 | 1.82 |
| Br a | 0.4186 | 0.4803 | 0.7735 | 0.0138 | 0.0143 | 0.0182 | 0.0154 | 1.22 |
| Br a | 0.7235 | 0.6445 | 0.2213 | 0.0132 | 0.0139 | 0.0182 | 0.0151 | 1.19 |
| Br a | 0.3936 | 0.9497 | 0.3260 | 0.0133 | 0.0137 | 0.0181 | 0.0150 | 1.19 |
| Br a | 0.4167 | 0.8496 | 0.6672 | 0.0138 | 0.0141 | 0.0180 | 0.0153 | 1.21 |
| Br a | 0.4021 | 0.5790 | 0.4440 | 0.0133 | 0.0136 | 0.0174 | 0.0148 | 1.17 |
| Br a | 0.7447 | 0.5467 | 0.5489 | 0.0134 | 0.0135 | 0.0175 | 0.0148 | 1.17 |
| Br a | 0.7316 | 0.3310 | 0.1041 | 0.0144 | 0.0202 | 0.0274 | 0.0207 | 1.63 |
| Br a | 0.7599 | 0.4482 | 0.8873 | 0.0146 | 0.0185 | 0.0361 | 0.0231 | 1.82 |
| Br a | 0.0898 | 0.1473 | 0.7731 | 0.0137 | 0.0144 | 0.0181 | 0.0154 | 1.21 |
| Br a | 0.3859 | 0.3200 | 0.2214 | 0.0134 | 0.0137 | 0.0181 | 0.0150 | 1.19 |
| Br a | 0.0637 | 0.6139 | 0.3263 | 0.0136 | 0.0136 | 0.0175 | 0.0149 | 1.18 |
| Br a | 0.0854 | 0.5115 | 0.6672 | 0.0137 | 0.0142 | 0.0179 | 0.0153 | 1.20 |
| Br a | 0.0669 | 0.2491 | 0.4440 | 0.0133 | 0.0135 | 0.0174 | 0.0148 | 1.17 |
| Br a | 0.4093 | 0.2174 | 0.5488 | 0.0133 | 0.0136 | 0.0174 | 0.0148 | 1.17 |
| Br a | 0.3869 | 0.0242 | 0.1108 | 0.0152 | 0.0163 | 0.0261 | 0.0192 | 1.52 |
| Br a | 0.4105 | 0.1253 | 0.8882 | 0.0168 | 0.0254 | 0.0327 | 0.0250 | 1.97 |

| T (K) | Mean U of O | Mean U of Fe | Mean U of Co | Mean U of Zn | Mean U of Br |
| --- | --- | --- | --- | --- | --- |
| 0 | 0.0034 | 0.0026 | 0.0025 | 0.0025 | 0.0023 |
| 100 | 0.0064 | 0.0062 | 0.0059 | 0.0067 | 0.0060 |
| 200 | 0.0106 | 0.0115 | 0.0108 | 0.0126 | 0.0113 |
| 300 | 0.0150 | 0.0170 | 0.0159 | 0.0186 | 0.0167 |
| 400 | 0.0196 | 0.0225 | 0.0211 | 0.0247 | 0.0222 |
| 600 | 0.0289 | 0.0336 | 0.0315 | 0.0369 | 0.0332 |
| 900 | 0.0429 | 0.0502 | 0.0471 | 0.0552 | 0.0497 |

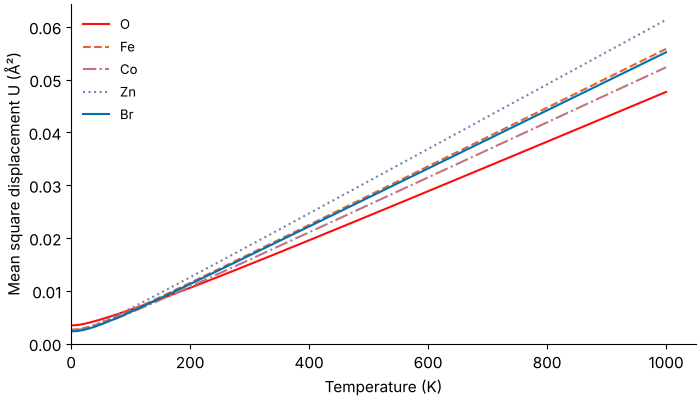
The harmonic mean square displacement along one direction in F2, averaged over directions and over each element's atoms. What remains at 0 K is zero-point motion.

#### The strongest X-ray line, worked through

For 0 0 4, d = 6.9777 Å, so 2θ = 12.68° and sin θ/λ = 0.0717 per Å. Each element's sum is over its atoms in the calculated cell of 42, and holds their phases and thermal factors.

| Element | f (electrons) | Sum, real part | Imaginary part |
| --- | --- | --- | --- |
| O | 7.60 | 2.974 | −0.102 |
| Fe | 24.68 | 4.105 | −0.372 |
| Co | 25.72 | 4.345 | 0.256 |
| Zn | 28.85 | 1.599 | −0.605 |
| Br | 33.60 | −0.214 | −0.045 |

Adding f times each sum gives |F| = 275.5 electrons. The line's strength is |F|² times the number of equivalent reflections, 2, times the Lorentz and polarisation factor (1 + cos²2θ)/(sin²θ·cos θ) = 161.1. Neutrons have the same form without the factor 1 + cos²2θ.

#### Lines

From 2θ = 3.1° to 70°, 360 distinct reflections reach 1% of the strongest for X-rays or for neutrons. These are the 150 strongest. Reflections that overlap are listed apart.

| h k l | d (Å) | 2θ (°) | Equivalents | X-ray F (electrons) | X-ray strength (strongest = 100) | Neutron F (fm) | Neutron strength (strongest = 100) |
| --- | --- | --- | --- | --- | --- | --- | --- |
| 0 0 1 | 27.9107 | 3.16 | 2 | 10.9 | 2.5 | 15.9 | 71.5 |
| 0 0 2 | 13.9554 | 6.33 | 2 | 25.5 | 3.5 | 16.3 | 18.8 |
| 0 0 3 | 9.3036 | 9.50 | 2 | 77.2 | 14.1 | 36.3 | 41.7 |
| 0 0 4 | 6.9777 | 12.68 | 2 | 275.5 | 100.0 | 74.9 | 100.0 |
| 1 0 0 | 5.6185 | 15.76 | 2 | 38.5 | 1.3 | 17.0 | 3.4 |
| 0 0 5 | 5.5821 | 15.86 | 2 | 254.1 | 53.9 | 39.8 | 18.2 |
| 0 1 1 | 5.5688 | 15.90 | 2 | 41.1 | 1.4 | 34.4 | 13.5 |
| 1 1 2 | 5.2979 | 16.72 | 2 | 32.8 | 0.8 | 20.3 | 4.3 |
| 1 0 −3 | 4.8386 | 18.32 | 2 | 9.3 | 0.1 | 23.2 | 4.6 |
| 1 1 −3 | 4.7001 | 18.87 | 2 | 16.2 | 0.2 | 20.8 | 3.5 |
| 0 0 6 | 4.6518 | 19.06 | 2 | 111.6 | 7.1 | 12.1 | 1.2 |
| 0 1 −4 | 4.2415 | 20.93 | 2 | 24.6 | 0.3 | 22.9 | 3.5 |
| 0 1 5 | 4.0898 | 21.71 | 2 | 13.8 | 0.1 | 25.9 | 4.2 |
| 0 0 7 | 3.9872 | 22.28 | 2 | 120.8 | 6.0 | 4.5 | 0.1 |
| 1 1 6 | 3.6729 | 24.21 | 2 | 19.8 | 0.1 | 29.7 | 4.4 |
| 0 0 8 | 3.4888 | 25.51 | 2 | 142.9 | 6.4 | 18.0 | 1.5 |
| 0 1 −6 | 3.4733 | 25.63 | 2 | 86.7 | 2.3 | 31.5 | 4.5 |
| 1 −1 0 | 3.2422 | 27.49 | 2 | 162.9 | 7.1 | 37.0 | 5.4 |
| 2 1 0 | 3.2420 | 27.49 | 2 | 183.4 | 9.0 | 48.0 | 9.1 |
| −1 1 1 | 3.2372 | 27.53 | 2 | 137.1 | 5.0 | 24.4 | 2.3 |
| 2 1 1 | 3.2283 | 27.61 | 2 | 192.3 | 9.8 | 45.4 | 8.0 |
| 2 1 −1 | 3.2126 | 27.75 | 2 | 109.6 | 3.1 | 25.5 | 2.5 |
| 1 −1 1 | 3.2041 | 27.82 | 2 | 198.0 | 10.2 | 46.9 | 8.5 |
| 1 2 2 | 3.2000 | 27.86 | 2 | 188.7 | 9.2 | 48.7 | 9.1 |
| 2 1 2 | 3.1729 | 28.10 | 2 | 171.2 | 7.5 | 35.1 | 4.7 |
| 0 1 −7 | 3.1560 | 28.25 | 2 | 131.5 | 4.3 | 33.2 | 4.1 |
| 2 1 −2 | 3.1432 | 28.37 | 2 | 256.0 | 16.3 | 61.0 | 13.8 |
| 1 −1 2 | 3.1273 | 28.52 | 2 | 152.2 | 5.7 | 29.5 | 3.2 |
| 1 2 3 | 3.1217 | 28.57 | 2 | 124.4 | 3.8 | 26.1 | 2.5 |
| 1 2 −2 | 3.1083 | 28.70 | 2 | 250.0 | 15.2 | 52.2 | 9.9 |
| −1 1 3 | 3.1051 | 28.73 | 2 | 331.2 | 26.6 | 71.3 | 18.4 |
| 0 0 9 | 3.1012 | 28.76 | 2 | 340.3 | 28.0 | 87.4 | 27.6 |
| 2 1 3 | 3.0820 | 28.95 | 2 | 277.6 | 18.4 | 59.2 | 12.5 |
| 0 1 8 | 3.0514 | 29.24 | 2 | 97.4 | 2.2 | 34.6 | 4.2 |
| 2 1 −3 | 3.0414 | 29.34 | 2 | 125.0 | 3.6 | 30.1 | 3.2 |
| 1 1 8 | 3.0319 | 29.44 | 2 | 118.9 | 3.3 | 32.3 | 3.6 |
| 1 2 −3 | 2.9964 | 29.79 | 2 | 324.3 | 23.6 | 76.4 | 19.7 |
| −1 1 4 | 2.9919 | 29.84 | 2 | 233.3 | 12.2 | 52.4 | 9.3 |
| 2 1 4 | 2.9644 | 30.12 | 2 | 274.9 | 16.6 | 64.8 | 13.9 |
| 2 1 −4 | 2.9165 | 30.63 | 2 | 156.7 | 5.2 | 37.9 | 4.6 |
| 1 1 −8 | 2.8978 | 30.83 | 2 | 82.5 | 1.4 | 37.4 | 4.4 |
| 1 −1 4 | 2.8912 | 30.90 | 2 | 167.0 | 5.8 | 48.8 | 7.5 |
| 1 2 5 | 2.8840 | 30.98 | 2 | 150.5 | 4.7 | 39.4 | 4.9 |
| 0 1 −8 | 2.8811 | 31.01 | 2 | 149.1 | 4.6 | 43.4 | 5.9 |
| 1 2 −4 | 2.8650 | 31.19 | 2 | 134.8 | 3.7 | 44.8 | 6.2 |
| −1 1 5 | 2.8598 | 31.25 | 2 | 168.4 | 5.7 | 49.1 | 7.5 |
| 2 1 5 | 2.8298 | 31.59 | 2 | 177.1 | 6.2 | 40.8 | 5.1 |
| 0 2 1 | 2.8086 | 31.84 | 2 | 30.0 | 0.2 | 30.4 | 2.8 |
| 2 2 0 | 2.8047 | 31.88 | 2 | 89.5 | 1.6 | 35.9 | 3.8 |
| 0 1 9 | 2.7907 | 32.05 | 2 | 103.3 | 2.0 | 46.7 | 6.4 |
| 2 1 −5 | 2.7779 | 32.20 | 2 | 402.5 | 30.8 | 99.6 | 29.0 |
| 1 1 9 | 2.7739 | 32.25 | 2 | 145.7 | 4.0 | 37.0 | 4.0 |
| 0 2 −1 | 2.7731 | 32.25 | 2 | 49.1 | 0.5 | 30.7 | 2.7 |
| 2 0 −2 | 2.7613 | 32.40 | 2 | 54.7 | 0.6 | 31.2 | 2.8 |
| 1 −1 5 | 2.7506 | 32.53 | 2 | 598.7 | 66.6 | 152.5 | 66.8 |
| 1 2 6 | 2.7432 | 32.62 | 2 | 661.3 | 80.8 | 164.2 | 77.0 |
| 1 2 −5 | 2.7232 | 32.86 | 2 | 94.9 | 1.6 | 31.8 | 2.8 |
| −1 1 6 | 2.7176 | 32.93 | 2 | 187.0 | 6.3 | 48.3 | 6.5 |
| 0 2 −2 | 2.7164 | 32.95 | 2 | 76.7 | 1.1 | 38.8 | 4.2 |
| 2 1 6 | 2.6868 | 33.32 | 2 | 117.1 | 2.4 | 36.5 | 3.7 |
| 2 2 4 | 2.6489 | 33.81 | 2 | 87.7 | 1.3 | 47.2 | 6.0 |
| 0 1 −9 | 2.6434 | 33.88 | 2 | 134.2 | 3.1 | 38.0 | 3.8 |
| 0 2 −3 | 2.6391 | 33.94 | 2 | 92.1 | 1.4 | 38.5 | 3.9 |
| 2 1 −6 | 2.6336 | 34.01 | 2 | 697.3 | 82.0 | 172.7 | 78.8 |
| 1 −1 6 | 2.6057 | 34.39 | 2 | 540.5 | 48.1 | 128.3 | 42.6 |
| 1 2 7 | 2.5983 | 34.49 | 2 | 490.5 | 39.4 | 120.8 | 37.6 |
| −1 1 7 | 2.5725 | 34.85 | 2 | 154.9 | 3.8 | 34.0 | 2.9 |
| 1 1 10 | 2.5506 | 35.16 | 2 | 151.9 | 3.6 | 56.9 | 8.1 |
| 0 2 −5 | 2.4443 | 36.74 | 2 | 104.2 | 1.5 | 42.9 | 4.2 |
| 1 2 −7 | 2.4356 | 36.87 | 2 | 191.7 | 5.2 | 49.3 | 5.5 |
| −1 1 8 | 2.4299 | 36.96 | 2 | 259.6 | 9.5 | 68.3 | 10.6 |
| 2 1 8 | 2.4006 | 37.43 | 2 | 142.4 | 2.8 | 34.3 | 2.6 |
| 1 −1 8 | 2.3237 | 38.72 | 2 | 161.4 | 3.3 | 52.9 | 5.8 |
| 1 2 9 | 2.3170 | 38.84 | 2 | 150.5 | 2.9 | 44.3 | 4.1 |
| 1 −1 9 | 2.1925 | 41.14 | 2 | 138.3 | 2.1 | 39.0 | 2.8 |
| 1 2 10 | 2.1863 | 41.26 | 2 | 165.6 | 3.0 | 38.7 | 2.8 |
| 2 1 −10 | 2.0933 | 43.18 | 2 | 294.4 | 8.6 | 80.5 | 11.1 |
| 1 −1 10 | 2.0699 | 43.70 | 2 | 281.5 | 7.7 | 69.0 | 8.0 |
| 1 2 11 | 2.0642 | 43.82 | 2 | 315.8 | 9.6 | 86.4 | 12.5 |
| 1 1 −13 | 1.9722 | 45.98 | 2 | 153.8 | 2.0 | 48.7 | 3.7 |
| 1 2 −11 | 1.9359 | 46.90 | 2 | 463.6 | 17.7 | 130.8 | 25.5 |
| −1 1 12 | 1.9313 | 47.01 | 2 | 516.2 | 21.9 | 143.2 | 30.4 |
| 0 1 14 | 1.9176 | 47.37 | 2 | 125.1 | 1.3 | 44.7 | 2.9 |
| 2 1 12 | 1.9092 | 47.59 | 2 | 575.3 | 26.4 | 153.4 | 34.2 |
| 0 3 1 | 1.8737 | 48.55 | 2 | 720.0 | 39.6 | 194.3 | 53.0 |
| 3 0 0 | 1.8728 | 48.57 | 2 | 666.4 | 33.9 | 180.3 | 45.6 |
| 3 3 1 | 1.8719 | 48.60 | 2 | 641.7 | 31.4 | 172.3 | 41.6 |
| 3 0 −1 | 1.8703 | 48.64 | 2 | 286.9 | 6.3 | 84.6 | 10.0 |
| 0 3 0 | 1.8698 | 48.66 | 2 | 187.8 | 2.7 | 57.5 | 4.6 |
| 3 3 0 | 1.8698 | 48.66 | 2 | 347.5 | 9.2 | 104.3 | 15.2 |
| 3 0 −2 | 1.8595 | 48.94 | 2 | 151.9 | 1.7 | 50.7 | 3.6 |
| 3 3 −1 | 1.8594 | 48.95 | 2 | 135.2 | 1.4 | 51.8 | 3.7 |
| 1 2 −12 | 1.8324 | 49.72 | 2 | 476.6 | 16.4 | 132.7 | 23.8 |
| −1 1 13 | 1.8282 | 49.84 | 2 | 436.1 | 13.7 | 122.3 | 20.1 |
| 2 1 13 | 1.8079 | 50.44 | 2 | 307.2 | 6.6 | 93.8 | 11.6 |
| 3 0 4 | 1.8027 | 50.59 | 2 | 192.5 | 2.6 | 49.5 | 3.2 |
| 3 3 5 | 1.8005 | 50.66 | 2 | 192.8 | 2.6 | 58.8 | 4.5 |
| −1 2 9 | 1.7964 | 50.78 | 2 | 95.5 | 0.6 | 48.4 | 3.1 |
| 2 −1 8 | 1.7866 | 51.08 | 2 | 99.7 | 0.7 | 50.2 | 3.2 |
| 3 3 −4 | 1.7837 | 51.17 | 2 | 250.6 | 4.3 | 82.8 | 8.8 |
| 3 0 −5 | 1.7829 | 51.20 | 2 | 283.2 | 5.4 | 85.9 | 9.5 |
| 0 3 −4 | 1.7779 | 51.35 | 2 | 235.0 | 3.7 | 71.7 | 6.6 |
| 0 3 6 | 1.7747 | 51.45 | 2 | 199.4 | 2.7 | 66.4 | 5.6 |
| 3 3 6 | 1.7660 | 51.72 | 2 | 163.3 | 1.8 | 58.9 | 4.4 |
| −1 1 14 | 1.7332 | 52.77 | 2 | 163.2 | 1.7 | 48.2 | 2.8 |
| 2 1 14 | 1.7146 | 53.39 | 2 | 160.1 | 1.6 | 55.0 | 3.6 |
| 2 0 13 | 1.6948 | 54.07 | 2 | 139.2 | 1.2 | 54.8 | 3.5 |
| 2 1 −14 | 1.6823 | 54.50 | 2 | 178.3 | 1.9 | 50.5 | 3.0 |
| 1 −1 14 | 1.6653 | 55.10 | 2 | 229.7 | 3.0 | 69.5 | 5.5 |
| 0 2 −13 | 1.6545 | 55.49 | 2 | 111.4 | 0.7 | 55.5 | 3.5 |
| 0 3 9 | 1.6486 | 55.71 | 2 | 157.5 | 1.4 | 52.1 | 3.0 |
| 3 3 9 | 1.6382 | 56.10 | 2 | 204.3 | 2.3 | 62.7 | 4.4 |
| −2 2 1 | 1.6226 | 56.69 | 2 | 146.0 | 1.1 | 57.3 | 3.6 |
| 4 2 0 | 1.6210 | 56.74 | 2 | 142.3 | 1.1 | 54.1 | 3.2 |
| 4 2 1 | 1.6203 | 56.77 | 2 | 176.3 | 1.7 | 71.1 | 5.5 |
| 2 0 14 | 1.6155 | 56.95 | 2 | 148.7 | 1.2 | 55.3 | 3.3 |
| 3 3 −8 | 1.6145 | 57.00 | 2 | 315.0 | 5.3 | 76.6 | 6.3 |
| 4 2 2 | 1.6141 | 57.01 | 2 | 162.1 | 1.4 | 56.2 | 3.4 |
| 3 0 −9 | 1.6129 | 57.06 | 2 | 325.7 | 5.6 | 88.6 | 8.5 |
| 2 4 −1 | 1.6096 | 57.18 | 2 | 195.4 | 2.0 | 63.1 | 4.3 |
| −2 2 3 | 1.6093 | 57.20 | 2 | 167.7 | 1.5 | 55.4 | 3.3 |
| 4 2 −2 | 1.6063 | 57.31 | 2 | 192.8 | 1.9 | 62.9 | 4.2 |
| 0 3 −8 | 1.6059 | 57.33 | 2 | 261.2 | 3.6 | 69.2 | 5.1 |
| 4 2 3 | 1.6028 | 57.45 | 2 | 147.6 | 1.1 | 53.1 | 3.0 |
| 2 −2 2 | 1.6021 | 57.48 | 2 | 208.0 | 2.2 | 64.3 | 4.4 |
| 0 3 10 | 1.6015 | 57.50 | 2 | 235.3 | 2.9 | 55.0 | 3.2 |
| 2 4 4 | 1.6000 | 57.56 | 2 | 249.2 | 3.2 | 72.2 | 5.5 |
| 3 0 9 | 1.5936 | 57.81 | 2 | 257.3 | 3.4 | 62.1 | 4.1 |
| 4 2 −3 | 1.5912 | 57.91 | 2 | 220.0 | 2.5 | 56.0 | 3.3 |
| 3 3 10 | 1.5910 | 57.92 | 2 | 220.4 | 2.5 | 61.8 | 4.0 |
| 2 2 −14 | 1.5876 | 58.05 | 2 | 100.7 | 0.5 | 62.1 | 4.1 |
| 1 2 16 | 1.5798 | 58.37 | 2 | 193.3 | 1.9 | 55.5 | 3.2 |
| 1 2 −15 | 1.5690 | 58.80 | 2 | 187.6 | 1.7 | 59.4 | 3.6 |
| 2 4 −4 | 1.5542 | 59.42 | 2 | 245.7 | 2.9 | 67.0 | 4.6 |
| −2 2 6 | 1.5526 | 59.49 | 2 | 392.4 | 7.4 | 115.1 | 13.4 |
| 0 0 18 | 1.5506 | 59.57 | 2 | 536.1 | 13.8 | 170.9 | 29.5 |
| 2 1 16 | 1.5500 | 59.60 | 2 | 209.1 | 2.1 | 60.5 | 3.7 |
| 2 0 15 | 1.5417 | 59.95 | 2 | 134.2 | 0.9 | 59.4 | 3.5 |
| 4 2 6 | 1.5410 | 59.98 | 2 | 541.5 | 13.9 | 152.2 | 23.2 |
| 2 4 −5 | 1.5277 | 60.56 | 2 | 529.5 | 13.0 | 168.9 | 28.1 |
| −2 2 7 | 1.5257 | 60.65 | 2 | 429.5 | 8.5 | 134.8 | 17.8 |
| 4 2 7 | 1.5130 | 61.21 | 2 | 294.7 | 3.9 | 101.6 | 10.0 |
| 1 2 −16 | 1.4950 | 62.03 | 2 | 200.8 | 1.8 | 60.5 | 3.5 |
| −1 1 17 | 1.4919 | 62.17 | 2 | 256.0 | 2.9 | 82.8 | 6.5 |
| 2 −2 7 | 1.4788 | 62.79 | 2 | 165.5 | 1.2 | 62.5 | 3.7 |
| 2 1 17 | 1.4775 | 62.85 | 2 | 193.9 | 1.6 | 67.6 | 4.3 |
| 2 4 −9 | 1.3975 | 66.90 | 2 | 209.6 | 1.6 | 83.3 | 5.9 |
| −2 2 11 | 1.3947 | 67.05 | 2 | 194.4 | 1.4 | 68.5 | 4.0 |
| 4 2 11 | 1.3795 | 67.89 | 2 | 188.0 | 1.3 | 75.3 | 4.7 |
| 4 2 −11 | 1.3530 | 69.41 | 2 | 299.0 | 3.1 | 98.8 | 7.9 |

### Limits

As a test, six supercells were drawn from the harmonic phonons' own distribution of displacements, with zero-point motion. This is the rms force that the harmonic constants miss in them, as a share of the whole, at the first of 100, 300 and 600 K where it passes 40%. A large share need not shift an element's mean frequency much.

| T (K) | All atoms of F2 | O | Fe | Co | Zn | Br |
| --- | --- | --- | --- | --- | --- | --- |
| 600 | 41% | 38% | 45% | 47% | 41% | 40% |

Texture, absorption, anomalous scattering and diffuse scattering are left out. Each ordering is periodic, so lines that come only from its order would be weaker, broader or absent in a disordered sample. The neutron pattern is the nuclei's alone, with no magnetic lines. In F2 41% of the rms force at 600 K isn't harmonic, so its values at that temperature and above are rough. No separate long-range electric term is added to the phonons, so the splitting of longitudinal from transverse optical modes is missing at Γ and rough near it. Fluorescence from Co and Fe would raise the background at this wavelength (copper Kα₁).

## Local structure and the atoms' vibrations of polymorph F2

The phonons here are calculated in the learned interatomic potential that was used for the structure search.

Total scattering and X-ray absorption fine structure see distances between atoms, blurred by vibration. Neighbours tend to move together, so the blur is less than their separate motions would give. For two atoms joined by the unit vector d, the mean square relative displacement is σ² = d·U₁·d + d·U₂·d − 2⟨(d·u₁)(d·u₂)⟩, where U is an atom's own mean square displacement and the last term is summed over all the phonons with their phases.

Polymorph F2 is an ensemble of orderings, and the values are those of ordering F2-407 (P1, 42 atoms) alone. It stands for 94% of the weight at 300 K, which is its own and that of any other orderings that weren't calculated and are assigned to it. It is periodic, so disorder among the sites isn't included.

### Polymorph F2

The phonons are the learned potential's, from a supercell of 378 atoms and a mesh of 12×12×2 wave vectors. Distances are those of its static structure, with no thermal expansion.

#### Near contacts

Each row is a set of contacts that symmetry makes equal, in the first shell of its two elements. Two elements are listed if their shortest distance is within 1.25 times the larger of their nearest-neighbour distances. A shell ends at the widest gap in their distances that begins within 1.35 times the shortest. σ² is in Å². The last column is the share of the two atoms' separate motion at 300 K that their moving together removes.

| Pair | Length (Å) | In the primitive cell | σ² at 20 K | σ² at 100 K | σ² at 200 K | σ² at 300 K | σ² at 450 K | σ² at 600 K | Correlation |
| --- | --- | --- | --- | --- | --- | --- | --- | --- | --- |
| Fe–O | 1.944 | 1 | 0.0027 | 0.0028 | 0.0031 | 0.0036 | 0.0047 | 0.0058 | 85% |
| Fe–O | 1.967 | 1 | 0.0028 | 0.0029 | 0.0032 | 0.0038 | 0.0049 | 0.0062 | 83% |
| Zn–O | 1.875 | 1 | 0.0023 | 0.0024 | 0.0025 | 0.0029 | 0.0036 | 0.0044 | 89% |
| Zn–O | 1.888 | 1 | 0.0024 | 0.0025 | 0.0027 | 0.0031 | 0.0039 | 0.0048 | 92% |
| Zn–O | 1.912 | 1 | 0.0025 | 0.0026 | 0.0029 | 0.0034 | 0.0043 | 0.0054 | 88% |
| Zn–O | 1.956 | 1 | 0.0029 | 0.0030 | 0.0035 | 0.0042 | 0.0055 | 0.0069 | 88% |
| Zn–O | 1.960 | 1 | 0.0029 | 0.0030 | 0.0035 | 0.0042 | 0.0056 | 0.0070 | 86% |
| Zn–O | 1.984 | 1 | 0.0031 | 0.0032 | 0.0037 | 0.0045 | 0.0059 | 0.0075 | 83% |
| Zn–O | 1.990 | 1 | 0.0031 | 0.0033 | 0.0039 | 0.0048 | 0.0065 | 0.0082 | 80% |
| Zn–O | 2.035 | 1 | 0.0035 | 0.0038 | 0.0048 | 0.0061 | 0.0083 | 0.0107 | 81% |
| Zn–O | 2.196 | 1 | 0.0054 | 0.0074 | 0.0115 | 0.0161 | 0.0233 | 0.0307 | 58% |
| Fe–Br | 2.564 | 1 | 0.0029 | 0.0036 | 0.0055 | 0.0077 | 0.0113 | 0.0149 | 83% |
| Fe–Br | 2.606 | 1 | 0.0031 | 0.0040 | 0.0063 | 0.0090 | 0.0131 | 0.0174 | 70% |
| Fe–Br | 2.608 | 1 | 0.0031 | 0.0040 | 0.0064 | 0.0091 | 0.0133 | 0.0175 | 71% |
| Fe–Br | 2.610 | 1 | 0.0031 | 0.0040 | 0.0065 | 0.0092 | 0.0134 | 0.0178 | 70% |
| Fe–Br | 2.610 | 1 | 0.0032 | 0.0041 | 0.0066 | 0.0094 | 0.0137 | 0.0181 | 70% |
| Fe–Br | 2.610 | 1 | 0.0032 | 0.0041 | 0.0066 | 0.0094 | 0.0137 | 0.0181 | 70% |
| Fe–Br | 2.610 | 1 | 0.0032 | 0.0041 | 0.0066 | 0.0094 | 0.0137 | 0.0181 | 70% |
| Fe–Br | 2.611 | 1 | 0.0031 | 0.0041 | 0.0065 | 0.0092 | 0.0135 | 0.0178 | 70% |
| Fe–Br | 2.613 | 1 | 0.0032 | 0.0041 | 0.0066 | 0.0095 | 0.0138 | 0.0183 | 70% |
| Fe–Br | 2.613 | 1 | 0.0032 | 0.0041 | 0.0066 | 0.0094 | 0.0138 | 0.0182 | 70% |
| Fe–Br | 2.614 | 1 | 0.0032 | 0.0041 | 0.0065 | 0.0093 | 0.0136 | 0.0180 | 70% |
| Fe–Br | 2.614 | 1 | 0.0032 | 0.0041 | 0.0065 | 0.0093 | 0.0136 | 0.0180 | 70% |
| Fe–Br | 2.614 | 1 | 0.0032 | 0.0041 | 0.0065 | 0.0093 | 0.0137 | 0.0180 | 70% |
| Fe–Br | 2.614 | 1 | 0.0032 | 0.0042 | 0.0067 | 0.0096 | 0.0140 | 0.0186 | 70% |
| Fe–Br | 2.615 | 1 | 0.0032 | 0.0041 | 0.0066 | 0.0093 | 0.0137 | 0.0181 | 69% |
| Fe–Br | 2.615 | 1 | 0.0032 | 0.0041 | 0.0066 | 0.0095 | 0.0139 | 0.0183 | 70% |
| Fe–Br | 2.615 | 1 | 0.0032 | 0.0042 | 0.0067 | 0.0096 | 0.0140 | 0.0185 | 70% |
| Fe–Br | 2.616 | 1 | 0.0032 | 0.0041 | 0.0066 | 0.0094 | 0.0138 | 0.0182 | 70% |
| Fe–Br | 2.616 | 1 | 0.0032 | 0.0041 | 0.0066 | 0.0094 | 0.0138 | 0.0182 | 69% |
| Fe–Br | 2.616 | 1 | 0.0032 | 0.0042 | 0.0068 | 0.0096 | 0.0141 | 0.0187 | 70% |
| Fe–Br | 2.617 | 1 | 0.0032 | 0.0042 | 0.0068 | 0.0097 | 0.0142 | 0.0188 | 70% |
| Fe–Br | 2.617 | 1 | 0.0032 | 0.0042 | 0.0068 | 0.0098 | 0.0143 | 0.0189 | 70% |
| Fe–Br | 2.619 | 1 | 0.0032 | 0.0042 | 0.0067 | 0.0095 | 0.0139 | 0.0184 | 70% |
| Fe–Br | 2.619 | 1 | 0.0032 | 0.0042 | 0.0068 | 0.0097 | 0.0142 | 0.0188 | 69% |
| Fe–Br | 2.624 | 1 | 0.0033 | 0.0043 | 0.0069 | 0.0098 | 0.0144 | 0.0190 | 69% |
| Fe–Br | 2.703 | 1 | 0.0039 | 0.0060 | 0.0102 | 0.0149 | 0.0219 | 0.0291 | 64% |
| Fe–Br | 3.268 | 1 | 0.0077 | 0.0204 | 0.0391 | 0.0582 | 0.0869 | 0.1157 | 3% |
| Co–Br | 2.585 | 1 | 0.0031 | 0.0040 | 0.0065 | 0.0092 | 0.0135 | 0.0179 | 69% |
| Co–Br | 2.585 | 1 | 0.0031 | 0.0041 | 0.0065 | 0.0093 | 0.0136 | 0.0180 | 69% |
| Co–Br | 2.586 | 1 | 0.0031 | 0.0041 | 0.0065 | 0.0093 | 0.0137 | 0.0181 | 69% |
| Co–Br | 2.586 | 1 | 0.0031 | 0.0041 | 0.0066 | 0.0094 | 0.0137 | 0.0182 | 69% |
| Co–Br | 2.586 | 1 | 0.0032 | 0.0041 | 0.0066 | 0.0095 | 0.0139 | 0.0184 | 70% |
| Co–Br | 2.587 | 1 | 0.0031 | 0.0041 | 0.0066 | 0.0094 | 0.0138 | 0.0182 | 69% |
| Co–Br | 2.587 | 1 | 0.0031 | 0.0041 | 0.0066 | 0.0094 | 0.0138 | 0.0183 | 69% |
| Co–Br | 2.587 | 1 | 0.0031 | 0.0041 | 0.0066 | 0.0094 | 0.0138 | 0.0182 | 69% |
| Co–Br | 2.587 | 1 | 0.0031 | 0.0041 | 0.0066 | 0.0094 | 0.0138 | 0.0182 | 69% |
| Co–Br | 2.588 | 1 | 0.0032 | 0.0042 | 0.0067 | 0.0096 | 0.0141 | 0.0186 | 69% |
| Co–Br | 2.589 | 1 | 0.0031 | 0.0041 | 0.0066 | 0.0094 | 0.0138 | 0.0183 | 69% |
| Co–Br | 2.589 | 1 | 0.0032 | 0.0041 | 0.0066 | 0.0095 | 0.0139 | 0.0183 | 69% |
| Co–Br | 2.590 | 1 | 0.0032 | 0.0041 | 0.0067 | 0.0095 | 0.0140 | 0.0185 | 68% |
| Co–Br | 2.590 | 1 | 0.0032 | 0.0041 | 0.0067 | 0.0096 | 0.0140 | 0.0185 | 69% |
| Co–Br | 2.591 | 1 | 0.0032 | 0.0042 | 0.0067 | 0.0096 | 0.0141 | 0.0186 | 68% |
| Co–Br | 2.591 | 1 | 0.0032 | 0.0041 | 0.0067 | 0.0096 | 0.0140 | 0.0185 | 68% |
| Co–Br | 2.591 | 1 | 0.0032 | 0.0041 | 0.0067 | 0.0095 | 0.0140 | 0.0185 | 69% |
| Co–Br | 2.591 | 1 | 0.0032 | 0.0041 | 0.0067 | 0.0095 | 0.0139 | 0.0184 | 68% |
| Co–Br | 2.592 | 1 | 0.0032 | 0.0042 | 0.0067 | 0.0096 | 0.0141 | 0.0186 | 68% |
| Co–Br | 2.592 | 1 | 0.0032 | 0.0042 | 0.0067 | 0.0096 | 0.0141 | 0.0186 | 68% |
| Co–Br | 2.592 | 1 | 0.0032 | 0.0042 | 0.0068 | 0.0097 | 0.0142 | 0.0187 | 68% |
| Co–Br | 2.592 | 1 | 0.0032 | 0.0042 | 0.0067 | 0.0096 | 0.0141 | 0.0187 | 68% |
| Co–Br | 2.592 | 1 | 0.0032 | 0.0042 | 0.0067 | 0.0096 | 0.0141 | 0.0187 | 68% |
| Co–Br | 2.592 | 1 | 0.0032 | 0.0042 | 0.0068 | 0.0097 | 0.0143 | 0.0189 | 69% |
| Co–Br | 2.592 | 1 | 0.0032 | 0.0042 | 0.0068 | 0.0098 | 0.0143 | 0.0189 | 69% |
| Co–Br | 2.593 | 1 | 0.0032 | 0.0042 | 0.0068 | 0.0097 | 0.0142 | 0.0188 | 68% |
| Co–Br | 2.594 | 1 | 0.0032 | 0.0043 | 0.0069 | 0.0099 | 0.0145 | 0.0192 | 69% |
| Co–Br | 2.595 | 1 | 0.0032 | 0.0043 | 0.0070 | 0.0099 | 0.0146 | 0.0193 | 69% |
| Co–Br | 2.599 | 1 | 0.0032 | 0.0043 | 0.0070 | 0.0100 | 0.0147 | 0.0195 | 68% |
| Co–Br | 2.599 | 1 | 0.0033 | 0.0043 | 0.0071 | 0.0101 | 0.0148 | 0.0196 | 68% |
| Zn–Br | 2.366 | 1 | 0.0020 | 0.0022 | 0.0030 | 0.0041 | 0.0059 | 0.0077 | 87% |
| Zn–Br | 2.367 | 1 | 0.0020 | 0.0021 | 0.0029 | 0.0040 | 0.0056 | 0.0074 | 87% |
| Zn–Br | 2.385 | 1 | 0.0021 | 0.0023 | 0.0033 | 0.0045 | 0.0065 | 0.0085 | 88% |
| Zn–Br | 2.387 | 1 | 0.0021 | 0.0023 | 0.0033 | 0.0044 | 0.0064 | 0.0083 | 86% |
| Zn–Br | 2.413 | 1 | 0.0022 | 0.0025 | 0.0036 | 0.0049 | 0.0071 | 0.0093 | 86% |
| Zn–Br | 2.413 | 1 | 0.0022 | 0.0025 | 0.0035 | 0.0049 | 0.0070 | 0.0092 | 87% |
| Zn–Br | 2.431 | 1 | 0.0023 | 0.0026 | 0.0039 | 0.0054 | 0.0077 | 0.0102 | 79% |
| Zn–Br | 2.455 | 1 | 0.0025 | 0.0030 | 0.0046 | 0.0064 | 0.0093 | 0.0123 | 84% |
| Zn–Br | 2.458 | 1 | 0.0025 | 0.0030 | 0.0046 | 0.0064 | 0.0093 | 0.0123 | 80% |
| Zn–Br | 2.481 | 1 | 0.0028 | 0.0036 | 0.0058 | 0.0083 | 0.0121 | 0.0160 | 87% |
| Zn–Br | 2.596 | 1 | 0.0037 | 0.0054 | 0.0092 | 0.0133 | 0.0197 | 0.0261 | 70% |

Where a shell is narrow, a measurement sees its thermal σ² and the static variance of its lengths added together. By kind, and split at any gap of over 0.2 Å, these are:

| Pair | Contacts in the primitive cell | Mean length (Å) | Static variance (Å²) | Thermal σ² at 20 K (Å²) | At 300 K | Range of lengths (Å) | Range of σ² at 300 K |
| --- | --- | --- | --- | --- | --- | --- | --- |
| Fe–O | 2 | 1.956 | 0.0001 | 0.0028 | 0.0037 | 1.944 to 1.967 | 0.0036 to 0.0038 |
| Zn–O | 9 | 1.977 | 0.0083 | 0.0031 | 0.0055 | 1.875 to 2.196 | 0.0029 to 0.0161 |
| Fe–Br from 2.56 Å | 26 | 2.615 | 0.0004 | 0.0032 | 0.0096 | 2.564 to 2.703 | 0.0077 to 0.0149 |
| Fe–Br from 3.27 Å | 1 | 3.268 | 0.0000 | 0.0077 | 0.0582 | 3.268 to 3.268 | 0.0582 to 0.0582 |
| Co–Br | 30 | 2.590 | 0.0000 | 0.0032 | 0.0096 | 2.585 to 2.599 | 0.0092 to 0.0101 |
| Zn–Br | 11 | 2.432 | 0.0040 | 0.0024 | 0.0061 | 2.366 to 2.596 | 0.0040 to 0.0133 |

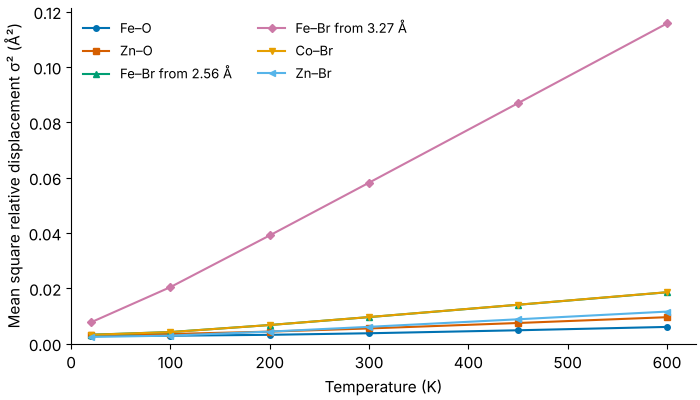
The mean σ² of each kind of near contact in F2. A stiff bond has a small value that rises slowly.

#### Pair distribution

Every pair within 13.5 Å adds a Gaussian of variance σ² at its distance. With ρᵢⱼ(r) the pairs of two elements per Å and per atom, each counted from both of its atoms, ρ the atoms per Å³ and w an element's weight, G(r) = Σ wᵢ·wⱼ·ρᵢⱼ(r)/(⟨w⟩²·r) − 4πr·ρ. Here ρ = 1/23.870. For X-rays w is taken as the atomic number, and for neutrons it is the natural element's scattering length in pymatgen's table. At 300 K, in 1/Å²:

| r (Å) | X-rays | neutrons |
| --- | --- | --- |
| 1.20 | −0.63 | −0.63 |
| 1.30 | −0.68 | −0.68 |
| 1.40 | −0.74 | −0.74 |
| 1.50 | −0.79 | −0.79 |
| 1.60 | −0.84 | −0.84 |
| 1.70 | −0.89 | −0.89 |
| 1.80 | −0.90 | −0.78 |
| 1.90 | −0.72 | 0.00 |
| 2.00 | −0.81 | −0.15 |
| 2.10 | −1.04 | −0.89 |
| 2.20 | −1.11 | −1.07 |
| 2.30 | −0.71 | −0.77 |
| 2.40 | 0.43 | 0.14 |
| 2.50 | 1.85 | 1.44 |
| 2.60 | 2.95 | 2.70 |
| 2.70 | 1.09 | 1.13 |
| 2.80 | −0.82 | −0.72 |
| 2.90 | −1.33 | −1.23 |
| 3.00 | −1.36 | −1.23 |
| 3.10 | −1.26 | −1.11 |
| 3.20 | −1.17 | −1.00 |
| 3.30 | −1.11 | −0.86 |
| 3.40 | −0.74 | −0.43 |
| 3.50 | 0.69 | 0.90 |
| 3.60 | 3.15 | 3.05 |
| 3.70 | 4.58 | 4.23 |
| 3.80 | 3.73 | 3.41 |
| 3.90 | 1.78 | 1.64 |
| 4.00 | 0.14 | 0.14 |
| 4.10 | −0.92 | −0.85 |
| 4.20 | −1.47 | −1.38 |
| 4.30 | −1.44 | −1.37 |
| 4.40 | −0.81 | −0.82 |
| 4.50 | −0.05 | −0.17 |
| 4.60 | 0.02 | −0.13 |
| 4.70 | −0.66 | −0.69 |
| 4.80 | −1.36 | −1.31 |
| 4.90 | −1.68 | −1.63 |
| 5.00 | −1.54 | −1.51 |
| 5.10 | −0.98 | −1.02 |
| 5.20 | −0.46 | −0.57 |
| 5.30 | −0.50 | −0.57 |
| 5.40 | −0.86 | −0.82 |
| 5.50 | −1.20 | −1.06 |
| 5.60 | −1.24 | −1.06 |
| 5.70 | −0.50 | −0.34 |
| 5.80 | 0.94 | 1.02 |
| 5.90 | 1.85 | 1.85 |
| 6.00 | 1.36 | 1.35 |
| 6.10 | 0.36 | 0.38 |
| 6.20 | 0.28 | 0.26 |
| 6.30 | 1.62 | 1.49 |
| 6.40 | 3.36 | 3.12 |
| 6.50 | 3.57 | 3.31 |
| 6.60 | 1.91 | 1.71 |
| 6.70 | −0.20 | −0.25 |
| 6.80 | −1.59 | −1.49 |
| 6.90 | −2.13 | −1.94 |
| 7.00 | −2.17 | −1.95 |
| 7.10 | −1.98 | −1.77 |
| 7.20 | −1.58 | −1.42 |
| 7.30 | −0.81 | −0.77 |
| 7.40 | 0.10 | −0.01 |
| 7.50 | 0.38 | 0.21 |
| 7.60 | −0.09 | −0.20 |
| 7.70 | −0.38 | −0.42 |
| 7.80 | 0.14 | 0.11 |
| 7.90 | 0.78 | 0.71 |
| 8.00 | 0.66 | 0.60 |

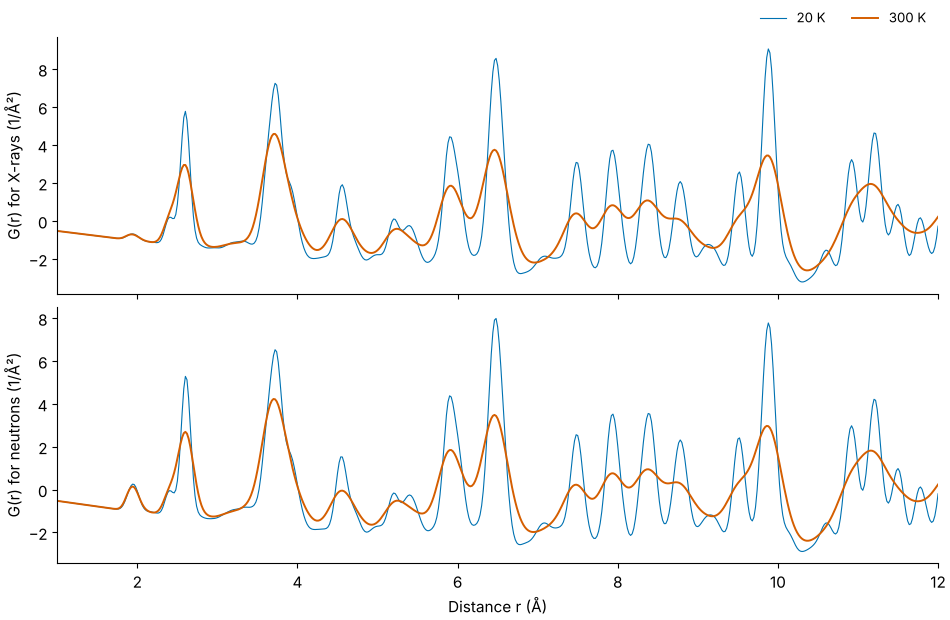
The reduced pair distribution function of F2 at 20 and 300 K, weighted for X-rays and for neutrons. The peaks' widths come from harmonic vibration alone, with no instrument's blur.

#### Kinetic energies and isotopes

An atom's kinetic energy K is half of its share of every mode's energy, and its mean force constant is its mass times its mean square angular frequency. K exceeds the classical 3kT/2 by an amount that, when hot, goes as the force constant over the mass, so among one element's sites the stiffest draws the heavy isotopes most. Modes too soft to count elsewhere are given their classical energy here. For a nominal isotope one unit heavier than the element's mean mass m, whether or not it has one, ln β = (K/kT − 3/2)/(m + 1), to first order in the mass. For the first site below at 300 K that is (53.133/25.852 − 1.5)/(16.00 + 1) = 32.67×10⁻³. Between two phases at equilibrium the difference of their 1000 ln β is the vibrational part of the fractionation, per thousand. In the heaviest elements the nucleus's size matters more.

| Element | Atoms | Nearest neighbour (Å) | K at 20 K (meV) | K at 300 K | K at 600 K | Force constant (N/m) | 1000 ln β at 300 K | At 600 K |
| --- | --- | --- | --- | --- | --- | --- | --- | --- |
| O | 1 | 1.967 | 41.157 | 53.133 | 85.206 | 199 | 32.67 | 8.70 |
| O | 1 | 1.875 | 42.285 | 55.021 | 86.394 | 231 | 36.96 | 10.06 |
| O | 1 | 1.944 | 40.088 | 52.808 | 85.058 | 195 | 31.92 | 8.54 |
| Fe | 1 | 2.606 | 14.136 | 40.703 | 78.528 | 86 | 1.31 | 0.33 |
| Fe | 1 | 2.610 | 14.158 | 40.709 | 78.531 | 87 | 1.31 | 0.33 |
| Fe | 1 | 2.610 | 14.065 | 40.685 | 78.519 | 86 | 1.30 | 0.33 |
| Fe | 1 | 2.610 | 14.001 | 40.669 | 78.511 | 85 | 1.29 | 0.32 |
| Fe | 1 | 1.944 | 16.280 | 41.838 | 79.141 | 142 | 2.08 | 0.54 |
| Co | 1 | 2.586 | 13.733 | 40.587 | 78.469 | 86 | 1.17 | 0.29 |
| Co | 1 | 2.586 | 13.732 | 40.587 | 78.469 | 86 | 1.17 | 0.29 |
| Co | 1 | 2.585 | 13.746 | 40.590 | 78.471 | 86 | 1.17 | 0.30 |
| Co | 1 | 2.585 | 13.722 | 40.584 | 78.468 | 85 | 1.17 | 0.29 |
| Co | 1 | 2.586 | 13.628 | 40.561 | 78.456 | 84 | 1.15 | 0.29 |
| Zn | 1 | 1.875 | 16.010 | 41.893 | 79.176 | 170 | 1.82 | 0.47 |
| Zn | 1 | 1.956 | 14.775 | 41.250 | 78.821 | 132 | 1.44 | 0.37 |
| Zn | 1 | 1.960 | 15.593 | 41.438 | 78.918 | 142 | 1.55 | 0.40 |
| Zn | 1 | 1.912 | 16.242 | 41.749 | 79.090 | 161 | 1.73 | 0.45 |
| Zn | 1 | 1.888 | 15.135 | 41.541 | 78.985 | 150 | 1.61 | 0.42 |
| Br | 1 | 2.594 | 10.987 | 39.936 | 78.139 | 74 | 0.55 | 0.14 |
| Br | 1 | 2.591 | 11.113 | 39.958 | 78.150 | 75 | 0.56 | 0.14 |
| Br | 1 | 2.585 | 11.152 | 39.966 | 78.154 | 76 | 0.57 | 0.14 |
| Br | 1 | 2.586 | 11.069 | 39.952 | 78.147 | 75 | 0.56 | 0.14 |
| Br | 1 | 2.592 | 11.111 | 39.956 | 78.149 | 75 | 0.56 | 0.14 |
| Br | 1 | 2.592 | 11.100 | 39.953 | 78.147 | 75 | 0.56 | 0.14 |
| Br | 1 | 2.431 | 10.614 | 39.920 | 78.132 | 73 | 0.55 | 0.14 |
| Br | 1 | 2.455 | 10.214 | 39.891 | 78.118 | 71 | 0.53 | 0.13 |
| Br | 1 | 2.595 | 10.969 | 39.930 | 78.136 | 74 | 0.55 | 0.14 |
| Br | 1 | 2.591 | 11.042 | 39.940 | 78.141 | 74 | 0.56 | 0.14 |
| Br | 1 | 2.589 | 11.137 | 39.963 | 78.153 | 76 | 0.57 | 0.14 |
| Br | 1 | 2.592 | 11.042 | 39.947 | 78.144 | 75 | 0.56 | 0.14 |
| Br | 1 | 2.586 | 11.135 | 39.961 | 78.151 | 76 | 0.57 | 0.14 |
| Br | 1 | 2.587 | 11.110 | 39.955 | 78.149 | 75 | 0.56 | 0.14 |
| Br | 1 | 2.366 | 10.781 | 40.078 | 78.214 | 84 | 0.62 | 0.16 |
| Br | 1 | 2.367 | 11.212 | 40.224 | 78.288 | 93 | 0.69 | 0.18 |
| Br | 1 | 2.588 | 11.024 | 39.944 | 78.143 | 74 | 0.56 | 0.14 |
| Br | 1 | 2.585 | 11.119 | 39.958 | 78.150 | 75 | 0.56 | 0.14 |
| Br | 1 | 2.587 | 11.139 | 39.962 | 78.152 | 76 | 0.57 | 0.14 |
| Br | 1 | 2.592 | 11.066 | 39.952 | 78.147 | 75 | 0.56 | 0.14 |
| Br | 1 | 2.586 | 11.137 | 39.962 | 78.152 | 76 | 0.57 | 0.14 |
| Br | 1 | 2.587 | 11.130 | 39.960 | 78.151 | 76 | 0.57 | 0.14 |
| Br | 1 | 2.387 | 11.399 | 40.211 | 78.281 | 92 | 0.68 | 0.17 |
| Br | 1 | 2.385 | 10.762 | 40.079 | 78.214 | 84 | 0.62 | 0.16 |

### Limits

As a test, six supercells were drawn from the harmonic phonons' own distribution of displacements, with zero-point motion. This is the rms force that the harmonic constants miss in them, as a share of the whole, at the first of 100, 300 and 600 K where it passes 40%. A large share need not shift an element's mean frequency much.

| T (K) | All atoms of F2 | O | Fe | Co | Zn | Br |
| --- | --- | --- | --- | --- | --- | --- |
| 600 | 41% | 38% | 45% | 47% | 41% | 40% |

The motion is harmonic, so the peaks are symmetric. These values have no error bar of their own. The potential has no spins, so magnetic order, its heat capacity and its coupling to the lattice are left out. In F2 41% of the rms force at 600 K isn't harmonic, so its values at that temperature and above are rough. No separate long-range electric term is added to the phonons, so the splitting of longitudinal from transverse optical modes is missing at Γ and rough near it.

## Optical properties of Zn5Fe5Co5Br24O3 in polymorph F2

Values are for ordering F2-407 (P1) alone. It stands for 94% of this polymorph's weight at 300 K, which includes any orderings that have no DFT of their own.

#### Set-up

The cell has 42 atoms, and these vectors in Å, which fix the axes x, y and z and all fractional coordinates: a₁ = (6.4480, 0.0000, 0.0000); a₂ = (3.2196, 5.5917, 0.0000); a₃ = (0.5772, 1.7102, 27.6682). The ground state is that of r²SCAN+rVV10 in VASP, at 600 eV on a 3×3×1 mesh, with 411 valence electrons. A Hubbard U − J of 2.1 eV on the d shell of Fe and 2.3 eV on the d shell of Co is added, as calculated in VASP for this composition, chosen within the range tried to match HSE06's moment, and the structure is kept as it was relaxed, without a U and with the relaxation's own spins. The spins are parallel, as in the relaxation, which need not be the lowest order.

```
       N       E                     dE             d eps       ncg     rms          rms(c)
DAV:   1    -0.546145301170E+03   -0.54615E+03   -0.10881E-03  7155   0.259E-01    0.305E-02
DAV:   2    -0.546145311924E+03   -0.10754E-04   -0.11518E-04  5415   0.130E-01    0.301E-02
DAV:   3    -0.546145317082E+03   -0.51578E-05   -0.30278E-05  4185   0.846E-02    0.268E-02
DAV:   4    -0.546145335620E+03   -0.18538E-04   -0.24320E-05  4080   0.169E-01    0.179E-02
DAV:   5    -0.546145341348E+03   -0.57274E-05   -0.27779E-05  4020   0.608E-02
   1 F= -.54614534E+03 E0= -.54614534E+03  d E =-.477844E-20  mag=    35.0000
```

Its density was then held while many empty bands were found on other meshes. ε₂ is the sum of the squared dipoles of all the vertical transitions at each energy, broadened by Gaussians of 0.1 eV, since tetrahedra need too much memory in so large a cell. This treats electrons and holes as independent, so it has no excitons, no local fields and no transitions that need a phonon. These are the optical run's main settings.

```
ENCUT = 600
NBANDS = 502
ISMEAR = 0
SIGMA = 0.1
ISPIN = 2
LDAU = True
LDAUL = -1 2 2 -1 -1
LDAUU = 0.0 2.1 2.3 0.0 0.0
METAGGA = R2SCAN
LUSE_VDW = True
BPARAM = 11.95
CPARAM = 0.0093
ICHARG = 11
LOPTICS = True
OMEGAMAX = 120
NEDOS = 12001
CSHIFT = 1e-06
```

#### Convergence

On the 2×2×1 mesh VASP's real part begins with the static tensor:

```
  frequency dependent      REAL DIELECTRIC FUNCTION (independent particle, no local field effects) density-density
     E(ev)        X           Y           Z
    0.000000    4.333043    4.400968    3.982996
```

On the 3×3×1 mesh VASP's real part begins with the static tensor:

```
  frequency dependent      REAL DIELECTRIC FUNCTION (independent particle, no local field effects) density-density
     E(ev)        X           Y           Z
    0.000000    4.228113    4.305949    3.977526
```

| Mesh | Distinct points | Bands | Complete to (eV) | Least direct gap (eV) | ε₁(0) along x | Along y | Along z | Mean |
| --- | --- | --- | --- | --- | --- | --- | --- | --- |
| 2×2×1 | 4 | 540 | 25.88 | 1.649 | 4.333 | 4.401 | 3.983 | 4.239 |
| 3×3×1 | 5 | 540 | 24.79 | 1.723 | 4.228 | 4.306 | 3.977 | 4.170 |

A run is complete up to its top band's lowest level, measured from the valence top. VASP rounds the number of bands up to suit its processors, so two meshes can have unlike numbers. The finer mesh is the one used from here on. As a check, the static limit was also summed directly from the dipoles at the mesh's points, as ε = 1 + (8π e²/V) Σ w r²/ΔE, where r² is the squared dipole as a mean over x, y and z, with e² = 14.400 eV Å, V = 997.58 Å³ and w each point's weight with its spins. That gives 4.170, against 4.171 from VASP. Up to 22 eV, where both runs are complete, this sum is 4.186 on the coarser mesh and 4.117 on the finer. The table shows how this sum and the oscillator strengths build up with the transitions' energy.

| Up to (eV) | ε₁(0) so far | Electrons' worth of strength |
| --- | --- | --- |
| 2 | 1.005 | 0.01 |
| 3 | 1.028 | 0.12 |
| 4 | 1.151 | 1.27 |
| 5 | 1.394 | 4.88 |
| 6 | 1.674 | 11.05 |
| 7 | 1.974 | 20.26 |
| 8 | 2.426 | 38.66 |
| 9 | 2.809 | 58.58 |
| 10 | 3.143 | 80.49 |
| 12 | 3.640 | 123.17 |
| 14 | 3.879 | 151.74 |
| 16 | 3.989 | 169.45 |
| 18 | 4.048 | 181.63 |
| 20 | 4.089 | 192.17 |
| 22 | 4.117 | 201.16 |
| 24 | 4.137 | 208.72 |
| 26 | 4.149 | 214.40 |
| 28 | 4.158 | 218.95 |
| 30 | 4.162 | 221.18 |
| all | 4.170 | 239.60 |

A complete set of bands would give about the cell's 411 electrons, so 171 are missing, all in transitions above 24.79 eV. One electron's strength at the energy ΔE adds (4π e² ħ²/mV)/ΔE² = 1.38 eV²/ΔE² to the static permittivity. So the permittivity here is too low, by at most 171 × 1.38/24.79² = 0.39, and by less as far as those transitions lie higher.

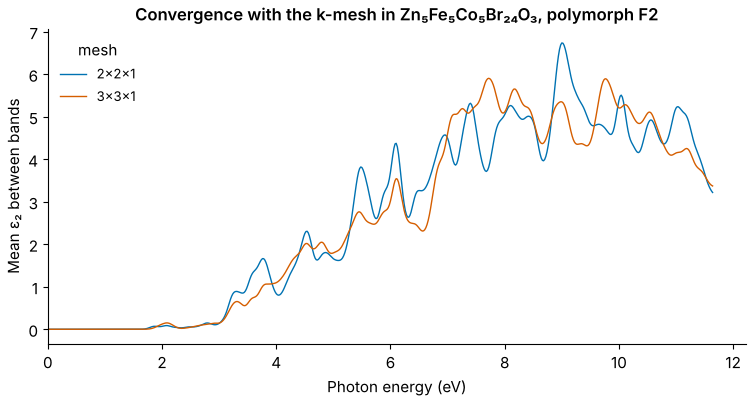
The mean ε₂ of transitions between bands on each k-mesh, as calculated, with no shift and no further smoothing.

#### The gap

The band edges were sought on the finer mesh and in a further run at the held density, at Γ and at the points where the band edges lay without a U. These are VASP's levels in eV round the gap, where the edges and the least direct gap lie.

```
 spin component 2
 k-point     2 :       0.5000    0.5000    0.0000
  band No.  band energies     occupation
    187       1.6777      1.00000
    188       2.0026      1.00000
    189       3.7773      0.00000
    190       3.8145      0.00000
 spin component 2
 k-point     3 :       0.0000    0.5000    0.0000
  band No.  band energies     occupation
    187       1.8413      1.00000
    188       1.9807      1.00000
    189       3.6300      0.00000
    190       3.6982      0.00000
```

So r²SCAN+rVV10+U has the valence top at (0.5, 0.5, 0), spin 2 and the conduction bottom at (0, 0.5, 0), spin 2, and its gap is 3.6300 − 2.0026 = 1.627 eV. The least direct gap is 1.649 eV, at (0, 0.5, 0), spin 2.

A semilocal functional tends to make gaps too narrow, so the levels were calculated again in the hybrid HSE06, with no U. A gap needs fewer k-points than a spectrum does. It was run at 500 eV on a 2×2×1 mesh, with the points where the band edges lay without a U added at no weight where the mesh lacks them. r²SCAN+U was run first with the same settings and no rVV10, to give the starting orbitals and a gap to compare with.

```
 spin component 1
 k-point     1 :       0.0000    0.0000    0.0000
  band No.  band energies     occupation
    222       1.2524      1.00000
    223       1.2948      1.00000
    224       4.4060      0.00000
    225       5.9401      0.00000
 k-point     2 :       0.5000    0.0000    0.0000
  band No.  band energies     occupation
    222       1.0565      1.00000
    223       1.1090      1.00000
    224       5.8949      0.00000
    225       5.9639      0.00000
 k-point     3 :       0.0000    0.5000    0.0000
  band No.  band energies     occupation
    222       1.0735      1.00000
    223       1.1525      1.00000
    224       5.6796      0.00000
    225       5.8580      0.00000
 k-point     4 :       0.5000    0.5000    0.0000
  band No.  band energies     occupation
    222       1.0715      1.00000
    223       1.1350      1.00000
    224       5.7020      0.00000
    225       5.8949      0.00000
 spin component 2
 k-point     1 :       0.0000    0.0000    0.0000
  band No.  band energies     occupation
    187       1.8585      1.00000
    188       1.9396      1.00000
    189       3.7470      0.00000
    190       3.7548      0.00000
 k-point     2 :       0.5000    0.0000    0.0000
  band No.  band energies     occupation
    187       1.8014      1.00000
    188       1.9905      1.00000
    189       3.6985      0.00000
    190       3.7382      0.00000
 k-point     3 :       0.0000    0.5000    0.0000
  band No.  band energies     occupation
    187       1.8340      1.00000
    188       1.9745      1.00000
    189       3.6497      0.00000
    190       3.8102      0.00000
 k-point     4 :       0.5000    0.5000    0.0000
  band No.  band energies     occupation
    187       1.7261      1.00000
    188       1.9969      1.00000
    189       3.7118      0.00000
    190       3.8293      0.00000
```

Its gap is 3.6497 − 1.9969 = 1.653 eV, and its least direct gap among these few points 1.675 eV. The hybrid then took these settings and cycles.

```
ENCUT = 500
NBANDS = 240
ISPIN = 2
GGA = PE
LHFCALC = True
HFSCREEN = 0.20787
PRECFOCK = Fast
```

```
       N       E                     dE             d eps       ncg     rms          rms(c)
DAV:   1    -0.230187971941E+03   -0.23019E+03   -0.46555E+00  7470   0.357E+01    0.118E+00
DAV:   2    -0.230303673392E+03   -0.11570E+00   -0.11233E+00  7620   0.723E+00    0.982E-01
DAV:   3    -0.230299807661E+03    0.38657E-02   -0.82933E-02  6945   0.388E+00    0.657E-01
DAV:   4    -0.230296684748E+03    0.31229E-02   -0.28723E-02  6465   0.170E+00    0.497E-01
DAV:   5    -0.230294460821E+03    0.22239E-02   -0.66533E-03  4995   0.952E-01    0.378E-01
DAV:   6    -0.230293678608E+03    0.78221E-03   -0.53048E-03  3945   0.696E-01    0.294E-01
DAV:   7    -0.230293305973E+03    0.37263E-03   -0.21266E-03  3150   0.594E-01
   1 F= -.23029331E+03 E0= -.23029331E+03  d E =-.305370E-21  mag=    35.0000
```

These are its levels at every point that was run.

```
 spin component 1
 k-point     1 :       0.0000    0.0000    0.0000
  band No.  band energies     occupation
    222       0.8025      1.00000
    223       0.8516      1.00000
    224       4.6805      0.00000
    225       6.0874      0.00000
 k-point     2 :       0.5000    0.0000    0.0000
  band No.  band energies     occupation
    222       0.5846      1.00000
    223       0.6377      1.00000
    224       6.2088      0.00000
    225       6.2610      0.00000
 k-point     3 :       0.0000    0.5000    0.0000
  band No.  band energies     occupation
    222       0.5968      1.00000
    223       0.6856      1.00000
    224       6.0392      0.00000
    225       6.1760      0.00000
 k-point     4 :       0.5000    0.5000    0.0000
  band No.  band energies     occupation
    222       0.6012      1.00000
    223       0.6670      1.00000
    224       6.0619      0.00000
    225       6.2340      0.00000
 spin component 2
 k-point     1 :       0.0000    0.0000    0.0000
  band No.  band energies     occupation
    187       1.0234      1.00000
    188       1.0793      1.00000
    189       4.1801      0.00000
    190       4.2018      0.00000
 k-point     2 :       0.5000    0.0000    0.0000
  band No.  band energies     occupation
    187       1.0051      1.00000
    188       1.1297      1.00000
    189       4.0985      0.00000
    190       4.1615      0.00000
 k-point     3 :       0.0000    0.5000    0.0000
  band No.  band energies     occupation
    187       1.0156      1.00000
    188       1.1143      1.00000
    189       4.0281      0.00000
    190       4.2481      0.00000
 k-point     4 :       0.5000    0.5000    0.0000
  band No.  band energies     occupation
    187       0.9146      1.00000
    188       1.1379      1.00000
    189       4.1307      0.00000
    190       4.2470      0.00000
```

The valence top lies at (0.5, 0.5, 0) in spin 2 and the conduction bottom at (0, 0.5, 0) in spin 2, so the gap is 4.0281 − 1.1379 = 2.890 eV. Among these points the least direct gap is 2.914 eV, at (0, 0.5, 0). At the same settings the hybrid thus changes the gap by +1.237 eV. Those settings, with no rVV10, a lower cutoff and fewer points, take the gap from r²SCAN+rVV10+U's 1.627 to 1.653 eV, which no error bar here covers. Against the gap of the spectrum's own bands, HSE06's lies 2.8902 − 1.6274 = 1.2628 eV higher. Moving all their empty levels up by that puts their least direct gap at 1.649 + 1.263 = 2.91 eV.

These are the gaps within each spin, from the levels of those two runs.

| Spin | r²SCAN+U (eV) | HSE06 (eV) | Change |
| --- | --- | --- | --- |
| 1 | 3.111 | 3.829 | +0.718 |
| 2 | 1.653 | 2.890 | +1.237 |

So one shift doesn't suit every transition. The table of error bars also has the values with all of them moved by 0.718 eV, which shows what that could do to the permittivity and index, and doesn't apply to the edge.

For an error bar both were run again on a 1×1×1 mesh. First r²SCAN+U, then HSE06:

```
 spin component 2
 k-point     2 :       0.5000    0.5000    0.0000
  band No.  band energies     occupation
    187       1.8652      1.00000
    188       2.0807      1.00000
    189       3.6677      0.00000
    190       3.7037      0.00000
```

```
 spin component 2
 k-point     2 :       0.5000    0.5000    0.0000
  band No.  band energies     occupation
    187       1.1373      1.00000
    188       1.3025      0.96181
    189       4.0460      0.00000
    190       4.0860      0.00000
```

Here the gaps are 3.6677 − 2.0807 = 1.587 eV and 4.0460 − 1.3025 = 2.744 eV, so the hybrid's change is +1.157 eV. HSE06's gaps on the two meshes differ by |2.8902 − 2.7435| = 0.1467 eV.

Spin–orbit coupling was left out, since without a U no p, d or f shell of arsenic or a heavier element makes up 5% of either band edge.

#### Which transitions are allowed

A transition's oscillator strength along an axis is f = ΔE |r|² / (ħ²/2m), with r the dipole between its two states, read from VASP's file WAVEDER. It is added up over degenerate levels, for one spin. ħ²/2m is 3.810 eV Å². Here and below, physical constants are CODATA's. V1 is the highest filled band and C1 the lowest empty one. Here a transition counts as allowed if f reaches 0.05 along some axis, as forbidden if it stays under 0.001, and as weak in between. These are the lowest at the points of the further run, among those from at most the 11 highest filled bands to at most the 7 lowest empty ones, with r²SCAN+rVV10+U's own energies.

At (0.333, 0, 0):

| ΔE (eV) | Spin | From | To | r² along x, y, z (Å²) | f along x | f along y | f along z | Kind |
| --- | --- | --- | --- | --- | --- | --- | --- | --- |
| 1.723 | 2 | V1 (Fe d 92%) | C1 (Co d 82% and Fe d 15%) | 0.0001, 0.0000, 0.0002 | 0.0000 | 0.0000 | 0.0001 | forbidden |
| 1.815 | 2 | V1 (Fe d 92%) | C2 (Co d 92%) | 0.0000, 0.0000, 0.0000 | 0.0000 | 0.0000 | 0.0000 | forbidden |
| 1.858 | 2 | V1 (Fe d 92%) | C3 (Co d 92%) | 0.0000, 0.0000, 0.0000 | 0.0000 | 0.0000 | 0.0000 | forbidden |
| 1.863 | 2 | V1 (Fe d 92%) | C4 (Co d 95%) | 0.0002, 0.0001, 0.0010 | 0.0001 | 0.0000 | 0.0005 | forbidden |
| 1.904 | 2 | V1 (Fe d 92%) | C5 (Co d 95%) | 0.0000, 0.0000, 0.0000 | 0.0000 | 0.0000 | 0.0000 | forbidden |
| 1.926 | 2 | V2 (Fe d 90%) | C1 (Co d 82% and Fe d 15%) | 0.0003, 0.0029, 0.0000 | 0.0002 | 0.0015 | 0.0000 | weak |
| 1.976 | 2 | V3 (Fe d 94%) | C1 (Co d 82% and Fe d 15%) | 0.0000, 0.0000, 0.0000 | 0.0000 | 0.0000 | 0.0000 | forbidden |
| 2.012 | 2 | V4 (Fe d 93%) | C1 (Co d 82% and Fe d 15%) | 0.0004, 0.0001, 0.0004 | 0.0002 | 0.0001 | 0.0002 | forbidden |
| 2.019 | 2 | V2 (Fe d 90%) | C2 (Co d 92%) | 0.0004, 0.0002, 0.0002 | 0.0002 | 0.0001 | 0.0001 | forbidden |
| 2.050 | 2 | V5 (Fe d 92%) | C1 (Co d 82% and Fe d 15%) | 0.0000, 0.0000, 0.0001 | 0.0000 | 0.0000 | 0.0000 | forbidden |
| 2.061 | 2 | V2 (Fe d 90%) | C3 (Co d 92%) | 0.0009, 0.0025, 0.0004 | 0.0005 | 0.0014 | 0.0002 | weak |
| 2.067 | 2 | V2 (Fe d 90%) | C4 (Co d 95%) | 0.0298, 0.0789, 0.0029 | 0.0162 | 0.0428 | 0.0016 | weak |

At (0.5, 0.5, 0):

| ΔE (eV) | Spin | From | To | r² along x, y, z (Å²) | f along x | f along y | f along z | Kind |
| --- | --- | --- | --- | --- | --- | --- | --- | --- |
| 1.775 | 2 | V1 (Fe d 92%) | C1 (Co d 89%) | 0.0000, 0.0000, 0.0008 | 0.0000 | 0.0000 | 0.0004 | forbidden |
| 1.812 | 2 | V1 (Fe d 92%) | C2 (Co d 90%) | 0.0000, 0.0000, 0.0000 | 0.0000 | 0.0000 | 0.0000 | forbidden |
| 1.839 | 2 | V1 (Fe d 92%) | C3 (Co d 88%) | 0.0000, 0.0000, 0.0001 | 0.0000 | 0.0000 | 0.0000 | forbidden |
| 1.893 | 2 | V1 (Fe d 92%) | C4 (Co d 95%) | 0.0000, 0.0000, 0.0007 | 0.0000 | 0.0000 | 0.0003 | forbidden |
| 1.917 | 2 | V1 (Fe d 92%) | C5 (Co d 95%) | 0.0000, 0.0000, 0.0000 | 0.0000 | 0.0000 | 0.0000 | forbidden |
| 2.100 | 2 | V2 (Fe d 94%) | C1 (Co d 89%) | 0.0000, 0.0000, 0.0001 | 0.0000 | 0.0000 | 0.0000 | forbidden |
| 2.134 | 2 | V3 (Fe d 94%) | C1 (Co d 89%) | 0.0001, 0.0000, 0.0003 | 0.0000 | 0.0000 | 0.0002 | forbidden |
| 2.137 | 2 | V2 (Fe d 94%) | C2 (Co d 90%) | 0.0001, 0.0011, 0.0000 | 0.0000 | 0.0006 | 0.0000 | forbidden |
| 2.141 | 2 | V4 (Fe d 93%) | C1 (Co d 89%) | 0.0000, 0.0000, 0.0003 | 0.0000 | 0.0000 | 0.0002 | forbidden |
| 2.146 | 2 | V5 (Fe d 94%) | C1 (Co d 89%) | 0.0000, 0.0000, 0.0000 | 0.0000 | 0.0000 | 0.0000 | forbidden |
| 2.164 | 2 | V2 (Fe d 94%) | C3 (Co d 88%) | 0.0039, 0.0118, 0.0011 | 0.0022 | 0.0067 | 0.0006 | weak |
| 2.171 | 2 | V3 (Fe d 94%) | C2 (Co d 90%) | 0.0001, 0.0004, 0.0001 | 0.0001 | 0.0002 | 0.0001 | forbidden |

At (0, 0.5, 0):

| ΔE (eV) | Spin | From | To | r² along x, y, z (Å²) | f along x | f along y | f along z | Kind |
| --- | --- | --- | --- | --- | --- | --- | --- | --- |
| 1.649 | 2 | V1 (Fe d 92%) | C1 (Co d 59% and Fe d 37%) | 0.0000, 0.0000, 0.0000 | 0.0000 | 0.0000 | 0.0000 | forbidden |
| 1.718 | 2 | V1 (Fe d 92%) | C2 (Co d 76% and Fe d 21%) | 0.0000, 0.0000, 0.0000 | 0.0000 | 0.0000 | 0.0000 | forbidden |
| 1.789 | 2 | V2 (Fe d 92%) | C1 (Co d 59% and Fe d 37%) | 0.0073, 0.0001, 0.0000 | 0.0034 | 0.0000 | 0.0000 | weak |
| 1.809 | 2 | V1 (Fe d 92%) | C3 (Co d 90%) | 0.0000, 0.0001, 0.0012 | 0.0000 | 0.0000 | 0.0006 | forbidden |
| 1.816 | 2 | V3 (Fe d 89%) | C1 (Co d 59% and Fe d 37%) | 0.0412, 0.0000, 0.0003 | 0.0196 | 0.0000 | 0.0001 | weak |
| 1.857 | 2 | V2 (Fe d 92%) | C2 (Co d 76% and Fe d 21%) | 0.0001, 0.0001, 0.0001 | 0.0000 | 0.0001 | 0.0000 | forbidden |
| 1.863 | 2 | V4 (Fe d 88% and Br p 11%) | C1 (Co d 59% and Fe d 37%) | 0.1740, 0.0000, 0.0001 | 0.0851 | 0.0000 | 0.0000 | allowed |
| 1.884 | 2 | V3 (Fe d 89%) | C2 (Co d 76% and Fe d 21%) | 0.0019, 0.0000, 0.0000 | 0.0009 | 0.0000 | 0.0000 | forbidden |
| 1.911 | 2 | V1 (Fe d 92%) | C4 (Co d 95%) | 0.0000, 0.0003, 0.0000 | 0.0000 | 0.0001 | 0.0000 | forbidden |
| 1.921 | 2 | V1 (Fe d 92%) | C5 (Co d 95%) | 0.0000, 0.0000, 0.0000 | 0.0000 | 0.0000 | 0.0000 | forbidden |
| 1.931 | 2 | V4 (Fe d 88% and Br p 11%) | C2 (Co d 76% and Fe d 21%) | 0.0075, 0.0001, 0.0000 | 0.0038 | 0.0001 | 0.0000 | weak |
| 1.948 | 2 | V2 (Fe d 92%) | C3 (Co d 90%) | 0.0000, 0.0000, 0.0000 | 0.0000 | 0.0000 | 0.0000 | forbidden |

At Γ:

| ΔE (eV) | Spin | From | To | r² along x, y, z (Å²) | f along x | f along y | f along z | Kind |
| --- | --- | --- | --- | --- | --- | --- | --- | --- |
| 1.798 | 2 | V1 (Fe d 93%) | C1+2 (Co d 97%) | 0.0002, 0.0002, 0.0001 | 0.0001 | 0.0001 | 0.0001 | forbidden |
| 1.823 | 2 | V1 (Fe d 93%) | C3+4 (Co d 97%) | 0.0000, 0.0000, 0.0000 | 0.0000 | 0.0000 | 0.0000 | forbidden |
| 1.834 | 2 | V1 (Fe d 93%) | C5 (Co d 97%) | 0.0000, 0.0001, 0.0000 | 0.0000 | 0.0000 | 0.0000 | forbidden |
| 1.880 | 2 | V2 (Fe d 94%) | C1+2 (Co d 97%) | 0.0001, 0.0000, 0.0000 | 0.0000 | 0.0000 | 0.0000 | forbidden |
| 1.905 | 2 | V2 (Fe d 94%) | C3+4 (Co d 97%) | 0.0003, 0.0000, 0.0009 | 0.0001 | 0.0000 | 0.0004 | forbidden |
| 1.916 | 2 | V2 (Fe d 94%) | C5 (Co d 97%) | 0.0260, 0.0000, 0.0000 | 0.0131 | 0.0000 | 0.0000 | weak |
| 1.971 | 2 | V3 (Fe d 92%) | C1+2 (Co d 97%) | 0.0000, 0.0002, 0.0007 | 0.0000 | 0.0001 | 0.0003 | forbidden |
| 1.989 | 2 | V4 (Fe d 92%) | C1+2 (Co d 97%) | 0.0079, 0.0290, 0.0000 | 0.0041 | 0.0151 | 0.0000 | weak |
| 1.996 | 2 | V3 (Fe d 92%) | C3+4 (Co d 97%) | 0.0371, 0.0004, 0.0000 | 0.0194 | 0.0002 | 0.0000 | weak |
| 2.007 | 2 | V3 (Fe d 92%) | C5 (Co d 97%) | 0.0000, 0.0000, 0.0002 | 0.0000 | 0.0000 | 0.0001 | forbidden |
| 2.014 | 2 | V4 (Fe d 92%) | C3+4 (Co d 97%) | 0.0003, 0.0000, 0.0003 | 0.0001 | 0.0000 | 0.0001 | forbidden |
| 2.025 | 2 | V4 (Fe d 92%) | C5 (Co d 97%) | 0.0000, 0.0000, 0.0000 | 0.0000 | 0.0000 | 0.0000 | forbidden |

The lowest transition, at (0, 0.5, 0), goes from Fe d 92% to Co d 59% and Fe d 37%. It is forbidden. The lowest allowed one at the points listed lies 0.214 eV higher, at (0, 0.5, 0).

#### The spectrum

These are rows of VASP's imaginary part, every 0.1 eV and then every 0.5, on the 3×3×1 mesh, from just under the gap, before any shift.

```
  frequency dependent IMAGINARY DIELECTRIC FUNCTION (independent particle, no local field effects) density-density
     E(ev)      X         Y         Z
    1.400000    0.000000    0.000000    0.000000
    1.500000    0.000001    0.000001    0.000002
    1.600000    0.000064    0.000027    0.000078
    1.700000    0.002929    0.000319    0.000841
    1.800000    0.031925    0.005696    0.002787
    1.900000    0.121261    0.052160    0.003847
    2.000000    0.221122    0.133402    0.008053
    2.100000    0.252283    0.181874    0.015812
    2.200000    0.120870    0.128536    0.013404
    2.300000    0.032322    0.037469    0.006736
    2.400000    0.035301    0.030303    0.014174
    2.500000    0.083194    0.028238    0.031788
    2.600000    0.116384    0.053378    0.062059
    2.700000    0.126115    0.105478    0.074480
    2.800000    0.156200    0.123809    0.081551
    2.900000    0.204641    0.139780    0.079104
    3.000000    0.232309    0.142257    0.061380
    3.100000    0.422814    0.296865    0.069785
    3.200000    0.788342    0.652503    0.096285
    3.300000    0.918096    0.751779    0.271995
    3.400000    0.753945    0.545577    0.426422
    3.500000    0.545582    0.919169    0.371194
    3.600000    0.597362    1.240753    0.382756
    3.700000    0.875603    1.134369    0.617065
    3.800000    1.268390    1.203128    0.676705
    3.900000    1.291950    1.153470    0.754155
    4.000000    1.118974    1.149801    1.020909
    4.100000    1.055390    1.318556    1.304269
    4.200000    1.193826    1.553502    1.577009
    4.300000    1.430250    1.841008    1.652131
    4.400000    1.806198    2.115171    1.400731
    4.500000    2.249542    2.396969    1.339740
    4.600000    2.232637    2.202733    1.379396
    4.700000    2.198833    2.270395    1.321466
    4.800000    2.173825    2.542818    1.468290
    4.900000    1.848495    2.298169    1.440567
    5.000000    1.601667    2.147447    1.621303
    5.100000    1.677488    2.065823    1.868103
    5.200000    1.959584    2.154000    2.176218
    5.300000    2.263274    2.574758    2.284843
    5.400000    2.872006    3.065103    2.153877
    5.500000    2.895338    3.044867    2.155998
    5.600000    2.668851    2.634431    2.241473
    5.700000    2.639948    2.590193    2.182106
    5.800000    2.672281    2.666866    2.452113
    5.900000    2.973164    3.075338    2.285657
    6.000000    3.386232    3.533507    2.122150
    6.100000    3.981095    4.395077    2.256736
    6.200000    3.200202    3.784088    2.209436
    6.300000    2.627540    2.892131    2.200406
    6.400000    2.654827    2.843039    1.938167
    6.500000    2.509370    2.882867    1.739233
    6.600000    2.515820    2.648916    1.877878
    6.700000    2.979372    3.043838    2.470921
    6.800000    3.775403    3.873614    3.255981
    6.900000    4.260609    4.253312    3.597204
    7.000000    4.849059    4.587346    4.298256
    7.100000    5.087883    5.083403    5.035194
    7.200000    4.804174    5.511596    5.069708
    7.300000    5.253591    5.573827    4.621022
    7.400000    5.530646    5.570926    4.261958
    7.500000    5.410466    5.990291    4.395018
    7.600000    5.722495    6.184644    4.747358
    7.700000    6.434152    6.666159    4.567018
    7.800000    6.326068    6.943589    3.980208
    7.900000    5.762215    6.161443    3.804197
    8.000000    5.648162    5.408718    4.303155
    8.100000    5.871990    5.364286    5.225807
    8.200000    5.655439    5.588361    5.615661
    8.300000    5.115481    5.366706    5.553030
    8.400000    4.952881    5.125738    5.564391
    8.500000    4.965175    4.788790    5.069902
    8.600000    4.284861    4.375036    4.743466
    8.700000    3.915852    3.963877    5.320968
    8.800000    4.220680    3.950190    6.329232
    8.900000    4.564628    4.654860    6.569299
    9.000000    4.898076    5.141104    6.038106
    9.100000    4.876823    4.899239    5.276726
    9.200000    4.268385    4.197130    4.920738
    9.300000    3.975353    4.058894    5.031132
    9.400000    4.017947    4.162709    4.867306
    9.500000    4.328652    4.243886    4.699052
    9.600000    5.154838    4.819550    5.057618
    9.700000    5.786954    5.909482    5.446491
    9.800000    5.667334    6.009669    5.865154
    9.900000    5.398850    5.428813    5.731393
   10.000000    5.104145    5.141640    5.418201
   10.100000    5.033611    5.200300    5.577389
   10.200000    4.887167    4.886699    5.649876
   10.300000    4.643256    4.733065    5.257083
   10.400000    4.648187    4.741450    5.270164
   10.500000    5.010270    4.977467    5.253907
   10.600000    5.043172    4.960858    5.000349
   10.700000    4.621514    4.606244    4.617068
   10.800000    4.373302    4.283268    4.193267
   10.900000    4.236685    4.101207    3.940038
   11.000000    4.306540    4.151782    3.992696
   11.100000    4.416954    4.232625    3.903168
   11.200000    4.530836    4.339397    3.881669
   11.300000    4.078079    4.040845    3.828650
   11.400000    3.786096    3.728330    3.803786
   11.500000    3.580146    3.449733    3.845681
   11.600000    3.269033    3.203305    3.778189
   12.000000    3.228634    3.310256    3.586238
   12.500000    2.896940    2.842513    2.969890
   13.000000    2.374386    2.342070    2.479406
   13.500000    1.785679    1.763191    1.894254
   14.000000    1.746172    1.689581    1.666585
   14.500000    1.443510    1.448824    1.355240
   15.000000    1.251590    1.169323    1.326970
   15.500000    1.150154    1.047970    1.165353
   16.000000    0.968299    0.933360    1.057752
   16.500000    0.841379    0.810652    0.789520
   17.000000    0.716010    0.721122    0.683702
   17.500000    0.724820    0.709984    0.827198
   18.000000    0.737768    0.721332    0.782826
   18.500000    0.628936    0.605549    0.616416
   19.000000    0.599348    0.577284    0.642367
   19.500000    0.572021    0.539828    0.553861
   20.000000    0.501805    0.511216    0.509212
   20.500000    0.450782    0.436621    0.470213
   21.000000    0.453433    0.467466    0.449703
   21.500000    0.473822    0.481553    0.473045
   22.000000    0.462778    0.451237    0.418460
   22.500000    0.376340    0.370047    0.376850
   23.000000    0.365515    0.361108    0.357587
   23.500000    0.324243    0.322917    0.347485
```

Every transition under 30 eV was moved up by the 1.263 eV that brings the gap to HSE06's, with its dipole kept, and ε₁ was found again. That takes the mean static permittivity from 4.17 to 3.73, with principal values from 3.58 to 3.84.

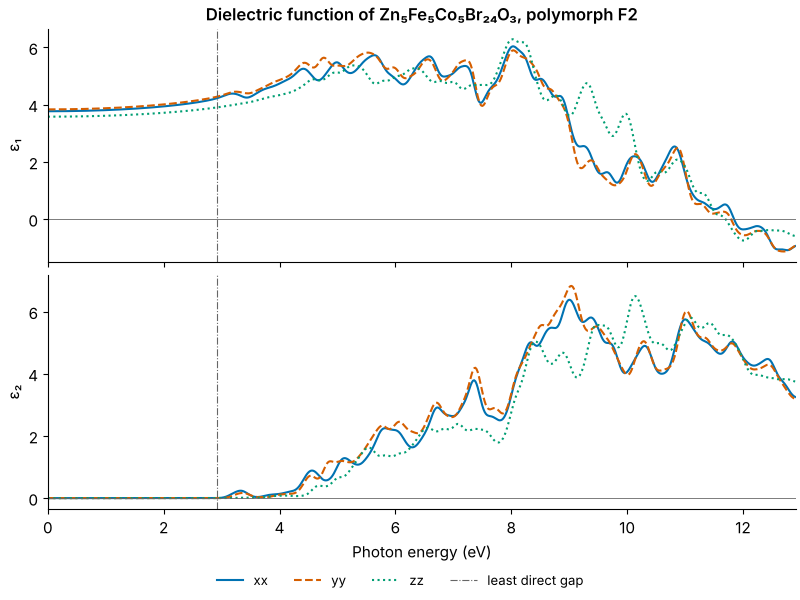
The real (top) and imaginary (bottom) diagonal parts of the dielectric tensor from independent transitions in r²SCAN+rVV10+U, moved up by 1.26 eV to HSE06's gap, smoothed by 0.05 eV.

The table gives the tensor that results, in the axes above, each value as a mean over 0.02 eV. The complex index is n + ik = √ε, the absorption coefficient is α = 4πk/λ, and the reflectance face on is |(√ε − 1)/(√ε + 1)|². In the table n, k and α are those of the mean of the tensor's diagonal, and R is the mean over its three principal polarisations.

| Energy (eV) | ε₁ xx | ε₁ yy | ε₁ zz | ε₁ xy | ε₁ xz | ε₁ yz | ε₂ xx | ε₂ yy | ε₂ zz | ε₂ xy | ε₂ xz | ε₂ yz | n | k | α (1/µm) | R (%) |
| --- | --- | --- | --- | --- | --- | --- | --- | --- | --- | --- | --- | --- | --- | --- | --- | --- |
| 0.0 | 3.77 | 3.83 | 3.58 | 0.01 | -0.02 | 0.01 | 0.00 | 0.00 | 0.00 | 0.00 | 0.00 | 0.00 | 1.931 | 0.000 | 0.00 | 10.1 |
| 0.5 | 3.78 | 3.84 | 3.59 | 0.01 | -0.02 | 0.01 | 0.00 | 0.00 | 0.00 | 0.00 | 0.00 | 0.00 | 1.933 | 0.000 | 0.00 | 10.1 |
| 1.0 | 3.81 | 3.87 | 3.61 | 0.01 | -0.02 | 0.01 | 0.00 | 0.00 | 0.00 | 0.00 | 0.00 | 0.00 | 1.940 | 0.000 | 0.00 | 10.2 |
| 1.5 | 3.86 | 3.93 | 3.65 | 0.01 | -0.02 | 0.01 | 0.00 | 0.00 | 0.00 | 0.00 | 0.00 | 0.00 | 1.953 | 0.000 | 0.00 | 10.4 |
| 2.0 | 3.94 | 4.01 | 3.71 | 0.01 | -0.02 | 0.01 | 0.00 | 0.00 | 0.00 | 0.00 | 0.00 | 0.00 | 1.972 | 0.000 | 0.00 | 10.7 |
| 2.1 | 3.96 | 4.03 | 3.73 | 0.01 | -0.02 | 0.01 | 0.00 | 0.00 | 0.00 | 0.00 | 0.00 | 0.00 | 1.976 | 0.000 | 0.00 | 10.8 |
| 2.2 | 3.98 | 4.05 | 3.75 | 0.01 | -0.02 | 0.01 | 0.00 | 0.00 | 0.00 | 0.00 | 0.00 | 0.00 | 1.981 | 0.000 | 0.00 | 10.8 |
| 2.3 | 4.00 | 4.07 | 3.76 | 0.01 | -0.02 | 0.01 | 0.00 | 0.00 | 0.00 | 0.00 | 0.00 | 0.00 | 1.987 | 0.000 | 0.00 | 10.9 |
| 2.4 | 4.03 | 4.10 | 3.78 | 0.01 | -0.02 | 0.01 | 0.00 | 0.00 | 0.00 | 0.00 | 0.00 | 0.00 | 1.992 | 0.000 | 0.00 | 11.0 |
| 2.5 | 4.06 | 4.13 | 3.80 | 0.01 | -0.02 | 0.01 | 0.00 | 0.00 | 0.00 | 0.00 | 0.00 | 0.00 | 1.999 | 0.000 | 0.00 | 11.1 |
| 2.6 | 4.09 | 4.16 | 3.82 | 0.01 | -0.02 | 0.01 | 0.00 | 0.00 | 0.00 | 0.00 | 0.00 | 0.00 | 2.006 | 0.000 | 0.00 | 11.2 |
| 2.7 | 4.12 | 4.19 | 3.85 | 0.02 | -0.02 | 0.01 | 0.00 | 0.00 | 0.00 | 0.00 | 0.00 | 0.00 | 2.013 | 0.000 | 0.00 | 11.3 |
| 2.8 | 4.16 | 4.23 | 3.87 | 0.02 | -0.02 | 0.01 | 0.00 | 0.00 | 0.00 | 0.00 | 0.00 | 0.00 | 2.021 | 0.000 | 0.00 | 11.4 |
| 2.9 | 4.21 | 4.27 | 3.90 | 0.02 | -0.02 | 0.01 | 0.00 | 0.00 | 0.00 | 0.00 | 0.00 | 0.00 | 2.031 | 0.000 | 0.00 | 11.6 |
| 3.0 | 4.28 | 4.32 | 3.93 | 0.02 | -0.02 | 0.01 | 0.01 | 0.00 | 0.00 | 0.00 | 0.00 | 0.00 | 2.043 | 0.001 | 0.02 | 11.7 |
| 3.1 | 4.36 | 4.39 | 3.96 | 0.02 | -0.01 | 0.01 | 0.06 | 0.02 | 0.00 | 0.00 | 0.00 | 0.00 | 2.058 | 0.006 | 0.19 | 12.0 |
| 3.2 | 4.40 | 4.46 | 3.99 | 0.03 | -0.02 | 0.00 | 0.16 | 0.08 | 0.00 | 0.01 | 0.01 | 0.00 | 2.069 | 0.020 | 0.66 | 12.1 |
| 3.3 | 4.35 | 4.45 | 4.02 | 0.02 | -0.02 | 0.01 | 0.25 | 0.16 | 0.01 | 0.04 | 0.01 | -0.01 | 2.068 | 0.034 | 1.12 | 12.1 |
| 3.4 | 4.24 | 4.40 | 4.05 | -0.02 | -0.02 | 0.02 | 0.22 | 0.17 | 0.02 | 0.02 | 0.00 | -0.01 | 2.057 | 0.033 | 1.12 | 12.0 |
| 3.5 | 4.27 | 4.39 | 4.09 | 0.00 | -0.02 | 0.02 | 0.08 | 0.09 | 0.01 | -0.01 | 0.00 | 0.00 | 2.061 | 0.014 | 0.51 | 12.0 |
| 3.6 | 4.39 | 4.49 | 4.14 | 0.01 | -0.02 | 0.02 | 0.03 | 0.03 | 0.01 | 0.00 | 0.00 | 0.00 | 2.084 | 0.005 | 0.19 | 12.3 |
| 3.7 | 4.51 | 4.58 | 4.20 | 0.01 | -0.02 | 0.01 | 0.05 | 0.03 | 0.02 | 0.00 | 0.00 | 0.00 | 2.105 | 0.008 | 0.30 | 12.7 |
| 3.8 | 4.59 | 4.68 | 4.26 | 0.01 | -0.02 | 0.02 | 0.10 | 0.03 | 0.04 | 0.00 | 0.01 | 0.00 | 2.123 | 0.014 | 0.53 | 12.9 |
| 3.9 | 4.64 | 4.79 | 4.29 | 0.01 | -0.03 | 0.01 | 0.12 | 0.07 | 0.07 | 0.00 | 0.00 | 0.01 | 2.139 | 0.020 | 0.80 | 13.2 |
| 4.0 | 4.74 | 4.86 | 4.33 | 0.01 | -0.02 | 0.00 | 0.13 | 0.11 | 0.08 | 0.00 | -0.01 | 0.01 | 2.155 | 0.025 | 1.02 | 13.4 |
| 4.1 | 4.84 | 4.94 | 4.38 | 0.02 | 0.00 | 0.00 | 0.17 | 0.13 | 0.08 | 0.00 | -0.01 | 0.00 | 2.173 | 0.030 | 1.25 | 13.7 |
| 4.2 | 4.94 | 5.05 | 4.43 | 0.01 | -0.01 | 0.00 | 0.22 | 0.14 | 0.07 | 0.02 | 0.01 | -0.01 | 2.193 | 0.033 | 1.38 | 14.0 |
| 4.3 | 5.12 | 5.27 | 4.53 | 0.00 | -0.01 | 0.00 | 0.28 | 0.17 | 0.06 | 0.03 | 0.01 | -0.01 | 2.230 | 0.038 | 1.66 | 14.5 |
| 4.4 | 5.29 | 5.49 | 4.65 | -0.04 | 0.00 | 0.00 | 0.55 | 0.41 | 0.07 | 0.04 | 0.01 | 0.00 | 2.269 | 0.075 | 3.37 | 15.1 |
| 4.5 | 5.17 | 5.42 | 4.83 | -0.12 | 0.03 | -0.03 | 0.87 | 0.74 | 0.13 | -0.03 | 0.05 | -0.02 | 2.270 | 0.128 | 5.86 | 15.2 |
| 4.6 | 4.90 | 5.23 | 4.91 | -0.02 | -0.08 | -0.01 | 0.90 | 0.68 | 0.36 | -0.15 | 0.13 | -0.12 | 2.243 | 0.144 | 6.70 | 14.9 |
| 4.7 | 4.82 | 5.56 | 4.82 | 0.04 | -0.14 | 0.16 | 0.67 | 0.59 | 0.41 | -0.06 | -0.04 | -0.09 | 2.255 | 0.123 | 5.88 | 15.0 |
| 4.8 | 5.08 | 5.67 | 4.92 | 0.07 | -0.02 | 0.13 | 0.54 | 1.13 | 0.36 | -0.12 | -0.04 | 0.12 | 2.290 | 0.148 | 7.18 | 15.6 |
| 4.9 | 5.36 | 5.33 | 5.12 | 0.12 | -0.05 | -0.03 | 0.65 | 1.19 | 0.46 | -0.01 | -0.03 | 0.06 | 2.301 | 0.167 | 8.28 | 15.8 |
| 5.0 | 5.54 | 5.39 | 5.11 | 0.09 | 0.00 | 0.02 | 1.04 | 1.15 | 0.69 | 0.01 | -0.07 | 0.01 | 2.321 | 0.207 | 10.49 | 16.2 |
| 5.1 | 5.27 | 5.33 | 5.16 | 0.08 | 0.05 | 0.00 | 1.33 | 1.21 | 0.66 | 0.07 | -0.01 | 0.03 | 2.303 | 0.231 | 11.94 | 16.0 |
| 5.2 | 5.08 | 5.39 | 5.35 | -0.03 | 0.04 | 0.00 | 1.23 | 1.14 | 0.85 | 0.08 | 0.05 | 0.00 | 2.308 | 0.232 | 12.24 | 16.1 |
| 5.3 | 5.15 | 5.60 | 5.38 | -0.08 | -0.04 | -0.01 | 1.08 | 1.19 | 1.12 | -0.03 | 0.07 | 0.00 | 2.331 | 0.242 | 13.00 | 16.4 |
| 5.4 | 5.39 | 5.75 | 5.32 | 0.02 | -0.02 | 0.01 | 1.07 | 1.40 | 1.39 | -0.11 | 0.00 | -0.03 | 2.358 | 0.273 | 14.96 | 16.9 |
| 5.5 | 5.60 | 5.83 | 5.09 | 0.09 | 0.03 | 0.05 | 1.28 | 1.65 | 1.64 | -0.01 | 0.05 | -0.02 | 2.369 | 0.322 | 17.95 | 17.3 |
| 5.6 | 5.73 | 5.79 | 4.74 | 0.01 | -0.04 | 0.02 | 1.55 | 1.96 | 1.60 | -0.02 | 0.12 | 0.04 | 2.356 | 0.362 | 20.55 | 17.3 |
| 5.7 | 5.72 | 5.66 | 4.74 | 0.07 | -0.11 | -0.06 | 2.02 | 2.25 | 1.33 | -0.09 | 0.06 | -0.01 | 2.351 | 0.397 | 22.92 | 17.4 |
| 5.8 | 5.29 | 5.28 | 4.86 | 0.16 | -0.08 | 0.01 | 2.29 | 2.36 | 1.39 | 0.00 | 0.02 | -0.11 | 2.310 | 0.437 | 25.67 | 17.1 |
| 5.9 | 5.06 | 5.26 | 4.83 | 0.10 | -0.09 | 0.09 | 2.20 | 2.16 | 1.34 | 0.11 | 0.00 | -0.08 | 2.285 | 0.415 | 24.83 | 16.6 |
| 6.0 | 4.92 | 5.33 | 5.00 | -0.06 | -0.03 | 0.12 | 2.20 | 2.39 | 1.37 | 0.09 | 0.01 | -0.05 | 2.296 | 0.433 | 26.33 | 16.9 |
| 6.1 | 4.68 | 4.98 | 5.00 | -0.04 | -0.07 | 0.17 | 2.07 | 2.49 | 1.46 | -0.06 | 0.05 | 0.00 | 2.255 | 0.444 | 27.47 | 16.5 |
| 6.2 | 4.75 | 4.91 | 5.17 | 0.04 | -0.10 | 0.16 | 1.72 | 2.20 | 1.48 | -0.06 | 0.03 | 0.06 | 2.259 | 0.398 | 25.02 | 16.2 |
| 6.3 | 5.09 | 5.03 | 5.27 | 0.05 | -0.13 | 0.18 | 1.60 | 2.14 | 1.72 | -0.05 | 0.02 | 0.12 | 2.300 | 0.396 | 25.26 | 16.7 |
| 6.4 | 5.43 | 5.23 | 5.29 | 0.06 | -0.15 | 0.10 | 1.76 | 2.05 | 1.97 | -0.10 | -0.06 | 0.26 | 2.342 | 0.411 | 26.68 | 17.4 |
| 6.5 | 5.60 | 5.56 | 5.10 | 0.20 | -0.04 | -0.10 | 2.05 | 2.28 | 2.25 | -0.10 | -0.10 | 0.21 | 2.374 | 0.462 | 30.44 | 18.1 |
| 6.6 | 5.76 | 5.61 | 4.82 | 0.25 | -0.01 | -0.12 | 2.46 | 2.76 | 2.27 | 0.08 | -0.02 | 0.05 | 2.381 | 0.524 | 35.07 | 18.6 |
| 6.7 | 5.37 | 5.19 | 4.78 | 0.09 | -0.04 | 0.01 | 3.00 | 3.16 | 2.11 | 0.14 | -0.01 | 0.00 | 2.337 | 0.590 | 40.06 | 18.6 |
| 6.8 | 4.94 | 4.76 | 4.85 | 0.07 | -0.02 | 0.03 | 2.78 | 2.86 | 2.23 | 0.07 | -0.03 | 0.12 | 2.276 | 0.577 | 39.76 | 17.7 |
| 6.9 | 5.01 | 4.93 | 4.72 | 0.08 | 0.00 | -0.11 | 2.67 | 2.63 | 2.20 | 0.08 | 0.05 | 0.13 | 2.277 | 0.549 | 38.39 | 17.5 |
| 7.0 | 5.08 | 5.14 | 4.85 | 0.08 | -0.11 | -0.11 | 2.61 | 2.57 | 2.26 | 0.09 | 0.06 | 0.00 | 2.305 | 0.538 | 38.20 | 17.8 |
| 7.1 | 5.32 | 5.49 | 4.61 | 0.03 | -0.07 | -0.05 | 2.77 | 2.82 | 2.45 | 0.14 | -0.03 | 0.00 | 2.338 | 0.573 | 41.23 | 18.4 |
| 7.2 | 5.36 | 5.53 | 4.52 | 0.01 | -0.03 | -0.04 | 3.08 | 3.20 | 2.17 | 0.04 | 0.04 | -0.03 | 2.345 | 0.601 | 43.85 | 18.7 |
| 7.3 | 5.27 | 5.56 | 4.71 | 0.04 | -0.08 | -0.01 | 3.69 | 3.90 | 2.18 | 0.12 | 0.09 | 0.04 | 2.377 | 0.685 | 50.71 | 19.9 |
| 7.4 | 4.22 | 4.40 | 4.67 | -0.06 | -0.14 | -0.10 | 3.83 | 4.35 | 2.24 | 0.01 | 0.06 | 0.02 | 2.243 | 0.774 | 58.04 | 19.5 |
| 7.5 | 4.00 | 3.81 | 4.71 | 0.10 | -0.15 | -0.10 | 2.87 | 3.36 | 2.20 | -0.05 | 0.07 | -0.08 | 2.146 | 0.655 | 49.82 | 17.1 |
| 7.6 | 4.50 | 4.34 | 4.66 | 0.18 | -0.25 | 0.00 | 2.63 | 2.78 | 2.14 | 0.05 | 0.06 | -0.16 | 2.197 | 0.572 | 44.05 | 16.7 |
| 7.7 | 4.68 | 4.68 | 4.84 | 0.15 | -0.26 | 0.12 | 2.62 | 2.95 | 1.84 | 0.18 | -0.05 | -0.08 | 2.244 | 0.550 | 42.94 | 17.2 |
| 7.8 | 5.03 | 4.74 | 5.36 | 0.01 | -0.24 | 0.09 | 2.46 | 2.76 | 1.76 | 0.22 | -0.04 | 0.01 | 2.302 | 0.505 | 39.94 | 17.6 |
| 7.9 | 5.63 | 5.40 | 5.98 | -0.12 | -0.36 | 0.08 | 2.62 | 2.70 | 2.04 | 0.15 | -0.12 | 0.00 | 2.434 | 0.504 | 40.35 | 19.2 |
| 8.0 | 6.10 | 5.95 | 6.35 | -0.09 | -0.28 | 0.09 | 3.29 | 3.35 | 2.77 | -0.11 | -0.34 | 0.06 | 2.552 | 0.615 | 49.85 | 21.4 |
| 8.1 | 5.95 | 5.82 | 6.18 | 0.25 | -0.07 | 0.03 | 4.01 | 4.09 | 3.41 | -0.05 | -0.36 | 0.07 | 2.558 | 0.750 | 61.57 | 22.7 |
| 8.2 | 5.82 | 5.64 | 6.21 | 0.19 | 0.04 | 0.04 | 4.45 | 4.35 | 3.78 | 0.23 | -0.26 | 0.02 | 2.561 | 0.819 | 68.04 | 23.3 |
| 8.3 | 5.38 | 5.59 | 5.99 | 0.05 | 0.02 | 0.05 | 5.07 | 4.80 | 4.68 | 0.28 | -0.13 | 0.09 | 2.559 | 0.948 | 79.73 | 24.6 |
| 8.4 | 4.77 | 5.34 | 5.12 | -0.12 | 0.00 | -0.02 | 4.91 | 5.18 | 5.08 | 0.27 | -0.14 | 0.04 | 2.474 | 1.022 | 87.02 | 24.5 |
| 8.5 | 4.97 | 4.92 | 4.39 | -0.15 | -0.06 | 0.04 | 4.94 | 5.63 | 4.96 | 0.06 | -0.03 | -0.01 | 2.428 | 1.066 | 91.85 | 24.6 |
| 8.6 | 4.75 | 4.51 | 4.09 | 0.03 | -0.19 | 0.14 | 5.38 | 5.46 | 4.44 | 0.07 | -0.18 | 0.05 | 2.368 | 1.076 | 93.83 | 24.2 |
| 8.7 | 4.32 | 4.57 | 4.28 | -0.08 | -0.08 | 0.11 | 5.52 | 5.76 | 4.27 | 0.19 | -0.25 | 0.19 | 2.365 | 1.096 | 96.60 | 24.4 |
| 8.8 | 4.27 | 4.20 | 4.37 | -0.11 | 0.00 | -0.05 | 5.41 | 6.05 | 4.51 | 0.00 | -0.24 | 0.23 | 2.357 | 1.130 | 100.75 | 24.8 |
| 8.9 | 4.30 | 3.97 | 3.94 | 0.04 | -0.02 | -0.15 | 6.05 | 6.34 | 4.76 | 0.07 | -0.19 | 0.13 | 2.354 | 1.214 | 109.50 | 25.9 |
| 9.0 | 3.41 | 3.35 | 3.53 | -0.06 | 0.04 | -0.10 | 6.47 | 6.85 | 4.36 | 0.13 | -0.24 | -0.02 | 2.264 | 1.302 | 118.77 | 26.5 |
| 9.1 | 2.63 | 2.18 | 3.82 | -0.07 | 0.04 | 0.02 | 6.15 | 6.75 | 3.83 | 0.01 | -0.11 | 0.06 | 2.139 | 1.304 | 120.24 | 26.1 |
| 9.2 | 2.52 | 1.68 | 4.46 | 0.09 | -0.12 | -0.12 | 5.62 | 5.81 | 3.94 | 0.04 | -0.21 | 0.12 | 2.094 | 1.223 | 114.08 | 25.2 |
| 9.3 | 2.57 | 1.96 | 4.85 | 0.02 | 0.03 | -0.09 | 5.72 | 5.32 | 4.59 | 0.24 | -0.37 | -0.06 | 2.145 | 1.215 | 114.52 | 25.3 |
| 9.4 | 2.09 | 2.11 | 4.47 | -0.11 | 0.21 | 0.02 | 5.87 | 5.45 | 5.51 | 0.13 | -0.32 | 0.04 | 2.145 | 1.308 | 124.59 | 26.6 |
| 9.5 | 1.58 | 1.73 | 3.73 | -0.04 | 0.29 | -0.08 | 5.47 | 5.56 | 5.57 | 0.15 | -0.12 | 0.06 | 2.044 | 1.353 | 130.32 | 26.8 |
| 9.6 | 1.60 | 1.45 | 3.43 | -0.14 | 0.11 | -0.06 | 4.97 | 5.25 | 5.57 | 0.18 | 0.01 | 0.01 | 1.982 | 1.329 | 129.29 | 26.0 |
| 9.7 | 1.65 | 1.26 | 2.92 | -0.18 | 0.01 | -0.05 | 5.04 | 5.04 | 5.43 | 0.08 | -0.12 | 0.01 | 1.931 | 1.337 | 131.47 | 25.9 |
| 9.8 | 1.21 | 1.15 | 2.91 | -0.10 | 0.08 | -0.01 | 4.75 | 4.60 | 4.86 | 0.04 | -0.15 | -0.02 | 1.845 | 1.284 | 127.55 | 24.7 |
| 9.9 | 1.40 | 1.28 | 3.53 | -0.10 | 0.08 | 0.03 | 4.05 | 4.23 | 4.85 | 0.09 | -0.15 | 0.03 | 1.859 | 1.178 | 118.16 | 22.8 |
| 10.0 | 2.00 | 1.68 | 3.79 | -0.13 | 0.09 | -0.01 | 4.01 | 3.88 | 5.72 | 0.06 | -0.18 | 0.11 | 1.958 | 1.158 | 117.41 | 22.5 |
| 10.1 | 2.22 | 2.31 | 2.98 | -0.14 | 0.15 | -0.09 | 4.36 | 4.19 | 6.56 | 0.05 | -0.17 | 0.07 | 2.016 | 1.250 | 127.93 | 24.1 |
| 10.2 | 2.17 | 2.22 | 1.89 | -0.12 | 0.15 | -0.06 | 4.68 | 4.86 | 6.41 | -0.01 | -0.18 | 0.05 | 1.976 | 1.345 | 139.10 | 25.8 |
| 10.3 | 1.79 | 1.60 | 1.31 | -0.04 | 0.26 | -0.07 | 4.98 | 5.15 | 5.76 | 0.04 | -0.18 | 0.06 | 1.883 | 1.406 | 146.76 | 26.8 |
| 10.4 | 1.25 | 1.06 | 1.36 | -0.10 | 0.29 | -0.10 | 4.67 | 4.63 | 5.07 | 0.15 | -0.04 | 0.06 | 1.757 | 1.364 | 143.76 | 25.7 |
| 10.5 | 1.38 | 1.34 | 1.69 | -0.23 | 0.24 | -0.13 | 4.08 | 4.10 | 4.95 | 0.07 | 0.01 | 0.03 | 1.745 | 1.254 | 133.47 | 23.4 |
| 10.6 | 1.80 | 1.70 | 1.62 | -0.18 | 0.18 | -0.15 | 3.99 | 4.11 | 5.00 | -0.02 | 0.07 | 0.00 | 1.788 | 1.221 | 131.16 | 22.8 |
| 10.7 | 2.20 | 1.91 | 1.65 | -0.15 | 0.11 | -0.14 | 4.06 | 4.16 | 4.73 | -0.01 | 0.02 | -0.08 | 1.822 | 1.184 | 128.44 | 22.2 |
| 10.8 | 2.61 | 2.34 | 2.05 | -0.17 | 0.13 | -0.05 | 4.61 | 4.35 | 4.80 | 0.01 | -0.02 | -0.12 | 1.934 | 1.186 | 129.81 | 22.8 |
| 10.9 | 2.39 | 2.61 | 2.09 | -0.23 | 0.19 | 0.03 | 5.46 | 5.23 | 5.25 | -0.06 | 0.02 | -0.07 | 2.022 | 1.314 | 145.14 | 25.6 |
| 11.0 | 1.54 | 1.74 | 1.88 | -0.15 | 0.09 | 0.00 | 5.84 | 6.14 | 5.62 | -0.17 | 0.08 | 0.03 | 1.979 | 1.482 | 165.24 | 28.5 |
| 11.1 | 0.96 | 0.69 | 1.33 | -0.04 | 0.07 | -0.06 | 5.56 | 5.82 | 5.88 | -0.12 | -0.02 | 0.00 | 1.849 | 1.557 | 175.18 | 29.9 |
| 11.2 | 0.66 | 0.48 | 0.88 | -0.10 | 0.17 | -0.06 | 5.28 | 5.24 | 5.56 | -0.05 | -0.01 | -0.01 | 1.743 | 1.537 | 174.50 | 29.5 |
| 11.3 | 0.61 | 0.57 | 0.95 | -0.07 | 0.11 | -0.06 | 5.06 | 5.17 | 5.43 | -0.15 | 0.10 | -0.07 | 1.729 | 1.509 | 172.84 | 28.9 |
| 11.4 | 0.45 | 0.23 | 0.73 | 0.02 | 0.02 | 0.05 | 5.01 | 5.11 | 5.68 | -0.09 | 0.00 | -0.04 | 1.697 | 1.552 | 179.31 | 29.9 |
| 11.5 | 0.32 | 0.18 | 0.21 | 0.01 | 0.13 | -0.01 | 4.78 | 4.80 | 5.53 | -0.01 | -0.05 | 0.10 | 1.625 | 1.550 | 180.67 | 30.0 |
| 11.6 | 0.41 | 0.24 | 0.14 | -0.08 | 0.17 | -0.15 | 4.60 | 4.73 | 5.21 | 0.04 | 0.04 | 0.04 | 1.599 | 1.515 | 178.14 | 29.3 |
| 11.7 | 0.57 | 0.29 | 0.03 | -0.15 | 0.11 | -0.11 | 4.75 | 4.80 | 5.28 | -0.07 | 0.07 | -0.09 | 1.620 | 1.526 | 180.92 | 29.5 |
| 11.8 | 0.25 | -0.01 | -0.34 | -0.06 | 0.12 | -0.03 | 5.11 | 5.05 | 5.17 | -0.12 | 0.06 | -0.05 | 1.593 | 1.603 | 191.71 | 31.5 |
| 11.9 | -0.28 | -0.46 | -0.63 | -0.05 | 0.09 | -0.09 | 4.89 | 4.81 | 4.89 | -0.07 | 0.08 | -0.04 | 1.487 | 1.634 | 197.05 | 32.9 |
| 12.0 | -0.37 | -0.57 | -0.78 | -0.04 | 0.10 | -0.06 | 4.50 | 4.48 | 4.46 | -0.11 | 0.10 | -0.12 | 1.404 | 1.596 | 194.09 | 32.6 |
| 12.1 | -0.34 | -0.55 | -0.67 | -0.02 | 0.04 | 0.01 | 4.32 | 4.20 | 4.06 | -0.08 | 0.10 | -0.09 | 1.361 | 1.540 | 188.88 | 31.5 |
| 12.2 | -0.24 | -0.41 | -0.41 | 0.00 | 0.05 | 0.00 | 4.23 | 4.12 | 3.95 | -0.10 | 0.06 | -0.07 | 1.371 | 1.496 | 184.94 | 30.2 |
| 12.3 | -0.25 | -0.41 | -0.42 | 0.00 | 0.04 | 0.03 | 4.34 | 4.16 | 3.97 | -0.03 | 0.09 | -0.05 | 1.381 | 1.506 | 187.75 | 30.4 |
| 12.4 | -0.43 | -0.50 | -0.38 | -0.07 | 0.02 | -0.01 | 4.49 | 4.29 | 3.87 | -0.07 | 0.05 | -0.04 | 1.379 | 1.530 | 192.25 | 31.0 |
| 12.5 | -0.94 | -0.90 | -0.39 | 0.00 | 0.06 | 0.01 | 4.41 | 4.28 | 3.87 | -0.14 | 0.04 | -0.04 | 1.325 | 1.580 | 200.19 | 32.9 |
| 12.6 | -1.08 | -1.12 | -0.40 | 0.06 | 0.08 | 0.00 | 3.92 | 3.90 | 3.81 | -0.07 | 0.09 | -0.06 | 1.247 | 1.556 | 198.69 | 33.3 |
| 12.7 | -1.05 | -1.14 | -0.41 | 0.04 | 0.03 | 0.07 | 3.74 | 3.63 | 3.83 | -0.03 | 0.12 | -0.04 | 1.217 | 1.533 | 197.32 | 33.1 |
| 12.8 | -1.11 | -1.09 | -0.52 | 0.02 | -0.01 | 0.03 | 3.44 | 3.33 | 3.83 | -0.01 | 0.12 | 0.04 | 1.170 | 1.508 | 195.66 | 33.2 |
| 12.9 | -0.90 | -0.90 | -0.60 | -0.01 | -0.05 | -0.05 | 3.23 | 3.16 | 3.73 | -0.02 | 0.08 | 0.00 | 1.155 | 1.461 | 191.01 | 32.0 |
| 13.0 | -0.80 | -0.72 | -0.68 | -0.03 | -0.02 | -0.02 | 3.22 | 3.16 | 3.65 | -0.03 | 0.05 | -0.06 | 1.160 | 1.442 | 189.95 | 31.2 |
| 13.5 | -0.91 | -0.94 | -1.09 | -0.04 | 0.03 | 0.03 | 3.05 | 2.96 | 3.71 | -0.03 | -0.01 | 0.02 | 1.096 | 1.477 | 202.07 | 33.3 |
| 14.0 | -1.23 | -1.39 | -1.27 | 0.03 | -0.01 | -0.02 | 2.85 | 2.81 | 2.46 | 0.00 | 0.02 | -0.03 | 0.923 | 1.465 | 207.90 | 36.9 |
| 14.5 | -1.22 | -1.22 | -1.21 | 0.01 | 0.06 | -0.01 | 1.82 | 1.82 | 2.16 | -0.01 | -0.01 | -0.01 | 0.731 | 1.324 | 194.55 | 38.5 |
| 15.0 | -0.78 | -0.80 | -0.99 | 0.05 | 0.03 | 0.00 | 1.86 | 1.81 | 1.75 | 0.01 | 0.01 | -0.03 | 0.756 | 1.195 | 181.65 | 33.0 |
| 15.5 | -0.92 | -0.95 | -0.92 | 0.01 | -0.03 | 0.03 | 1.57 | 1.49 | 1.54 | -0.01 | 0.04 | -0.01 | 0.657 | 1.166 | 183.20 | 36.0 |
| 16.0 | -0.73 | -0.81 | -0.59 | -0.01 | 0.01 | 0.04 | 1.36 | 1.38 | 1.41 | 0.00 | 0.01 | 0.01 | 0.649 | 1.064 | 172.57 | 32.6 |
| 16.5 | -0.59 | -0.64 | -0.51 | 0.01 | 0.03 | 0.01 | 1.19 | 1.11 | 1.39 | -0.02 | -0.01 | 0.00 | 0.624 | 0.984 | 164.55 | 31.0 |
| 17.0 | -0.54 | -0.53 | -0.54 | 0.01 | 0.01 | 0.01 | 1.04 | 0.98 | 1.14 | 0.00 | 0.01 | -0.01 | 0.567 | 0.927 | 159.80 | 31.6 |
| 17.5 | -0.43 | -0.45 | -0.55 | 0.01 | 0.00 | -0.01 | 0.93 | 0.87 | 0.90 | -0.02 | 0.01 | -0.01 | 0.520 | 0.863 | 153.15 | 32.0 |
| 18.0 | -0.37 | -0.36 | -0.35 | 0.00 | 0.00 | -0.01 | 0.81 | 0.76 | 0.70 | -0.01 | 0.02 | 0.01 | 0.489 | 0.773 | 141.10 | 30.6 |
| 18.5 | -0.23 | -0.20 | -0.13 | -0.01 | 0.00 | 0.00 | 0.73 | 0.69 | 0.75 | 0.00 | 0.02 | -0.03 | 0.529 | 0.684 | 128.17 | 24.6 |
| 19.0 | -0.14 | -0.13 | -0.18 | -0.01 | 0.00 | 0.01 | 0.72 | 0.70 | 0.77 | 0.00 | 0.01 | 0.02 | 0.546 | 0.670 | 129.02 | 23.1 |
| 19.5 | -0.13 | -0.15 | -0.22 | 0.00 | 0.01 | 0.00 | 0.71 | 0.71 | 0.74 | -0.01 | 0.01 | 0.01 | 0.535 | 0.671 | 132.58 | 23.7 |
| 20.0 | -0.08 | -0.07 | -0.06 | 0.00 | 0.00 | -0.01 | 0.60 | 0.59 | 0.62 | 0.00 | 0.01 | 0.00 | 0.518 | 0.583 | 118.16 | 21.6 |
| 20.5 | -0.02 | -0.02 | -0.05 | 0.01 | -0.01 | 0.00 | 0.57 | 0.56 | 0.57 | 0.01 | -0.01 | -0.01 | 0.520 | 0.548 | 113.81 | 20.3 |
| 21.0 | -0.02 | 0.00 | -0.02 | 0.01 | 0.01 | 0.00 | 0.55 | 0.53 | 0.53 | 0.00 | 0.00 | 0.00 | 0.513 | 0.525 | 111.71 | 20.0 |
| 21.5 | 0.03 | 0.04 | 0.05 | 0.00 | 0.00 | -0.01 | 0.47 | 0.46 | 0.50 | 0.00 | 0.00 | 0.01 | 0.510 | 0.469 | 102.29 | 18.4 |
| 22.0 | 0.12 | 0.14 | 0.09 | -0.01 | -0.01 | -0.01 | 0.43 | 0.43 | 0.45 | 0.00 | 0.01 | -0.01 | 0.532 | 0.410 | 91.50 | 15.4 |
| 22.5 | 0.18 | 0.19 | 0.16 | 0.01 | 0.00 | 0.00 | 0.47 | 0.45 | 0.44 | 0.00 | 0.00 | 0.00 | 0.574 | 0.393 | 89.64 | 12.8 |
| 23.0 | 0.14 | 0.15 | 0.12 | 0.01 | -0.01 | -0.01 | 0.50 | 0.50 | 0.46 | 0.00 | 0.01 | -0.01 | 0.566 | 0.431 | 100.47 | 14.2 |
| 23.5 | 0.14 | 0.14 | 0.16 | 0.00 | 0.00 | 0.01 | 0.39 | 0.40 | 0.38 | 0.00 | 0.00 | 0.00 | 0.531 | 0.368 | 87.61 | 14.3 |
| 24.0 | 0.19 | 0.20 | 0.20 | -0.01 | 0.00 | 0.00 | 0.37 | 0.37 | 0.37 | 0.01 | 0.00 | -0.01 | 0.554 | 0.334 | 81.14 | 12.3 |
| 24.5 | 0.20 | 0.20 | 0.23 | 0.00 | 0.00 | 0.00 | 0.36 | 0.35 | 0.35 | 0.00 | 0.00 | 0.00 | 0.558 | 0.319 | 79.11 | 11.7 |
| 25.0 | 0.22 | 0.22 | 0.22 | 0.01 | 0.00 | 0.00 | 0.32 | 0.31 | 0.32 | 0.00 | 0.00 | 0.00 | 0.548 | 0.289 | 73.17 | 11.6 |

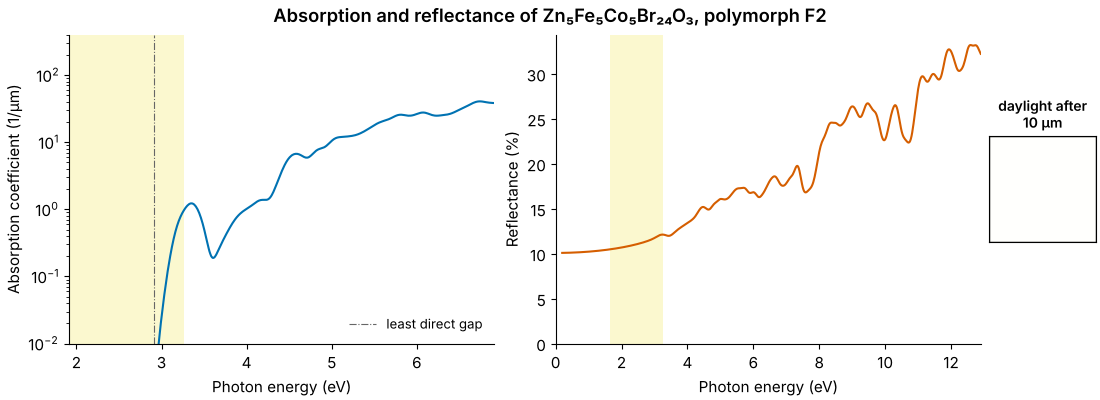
The absorption coefficient of the mean permittivity (left), and the reflectance face on as a mean over polarisations, smoothed by 0.05 eV (middle), moved up by 1.26 eV to HSE06's gap. Yellow marks the visible range. The square is the colour of daylight after 10 µm of the crystal, with no loss to reflection.

Daylight that has passed 10 µm of the crystal has the CIELAB coordinates L* 100, a* -1, b* 1, which is colourless. With no shift it has L* 36, a* -70, b* 44, which is dark green. Daylight and the eye are the CIE's standards, D65 and the observer of 1931. Excitons, which are left out, absorb below the gap, and so could colour it.

These are the most prominent peaks of the mean ε₂ between bands below 13 eV, after smoothing by 0.1 eV. The shares are those of the transitions within 0.25 eV of each, by the shells on which they start and end.

| Energy (eV) | ε₂ | Largest shares |
| --- | --- | --- |
| 7.36 | 3.20 | Br p → Fe d 16% and Br p → Br p 10% |
| 8.98 | 5.70 | Br p → Br p 14% and Br p → Br d 9% |
| 10.24 | 5.18 | Br p → Br d 14% and Br p → Br p 13% |
| 11.06 | 5.65 | Br p → Br d 18% and Br p → Br p 13% |

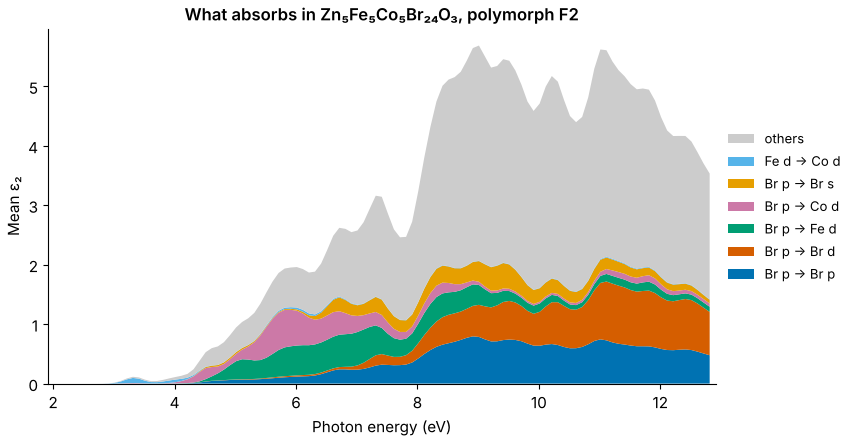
The mean ε₂, moved up by 1.26 eV to HSE06's gap, smoothed by 0.1 eV and split by the shells on which its transitions start and end. The shares are those at the coarser mesh's points, by the states' weights in the atoms' spheres.

#### Energy loss and films

A fast electron loses energy in proportion to −Im(1/ε), which peaks at a plasmon, where ε₁ passes through zero. A peak at which ε₁ stays far from zero comes from transitions between bands, and the main plasmon can lie above the range shown. Local fields, which are left out, move such peaks, and transitions above 30 eV count here only by their static part. The curve is highest near the end of its range, and isn't reliable there, since local fields can damp such a rise strongly and the calculated bands are running out.

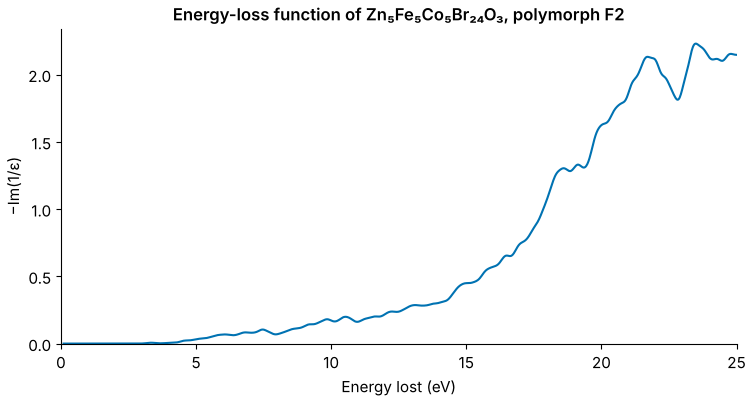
The loss function of the mean permittivity, as fast electrons would see it at small angles, moved up by 1.26 eV to HSE06's gap, smoothed by 0.1 eV.

| Peak (eV) | −Im(1/ε) | ε₁ there | ε₂ there |
| --- | --- | --- | --- |
| 21.70 | 2.13 | 0.08 | 0.45 |

A free-standing film of thickness d passes the share |(1 − r²) e^(iδ) / (1 − r² e^(2iδ))|² of the light, with r = (√ε − 1)/(√ε + 1) and δ = 2π √ε d/λ. The table gives it in %, for the mean permittivity.

| Wavelength (nm) | 50 nm | 200 nm | 1000 nm |
| --- | --- | --- | --- |
| 193 | 17.5 | 0.3 | 0.0 |
| 248 | 51.1 | 8.8 | 0.0 |
| 355 | 61.9 | 62.5 | 40.0 |
| 405 | 61.8 | 97.2 | 81.1 |
| 486 | 65.7 | 68.9 | 79.1 |
| 589 | 71.0 | 70.5 | 74.9 |
| 656 | 74.2 | 84.6 | 100.0 |
| 1064 | 86.9 | 77.7 | 71.4 |
| 1550 | 93.1 | 66.5 | 66.5 |
| 2500 | 97.2 | 74.5 | 67.1 |

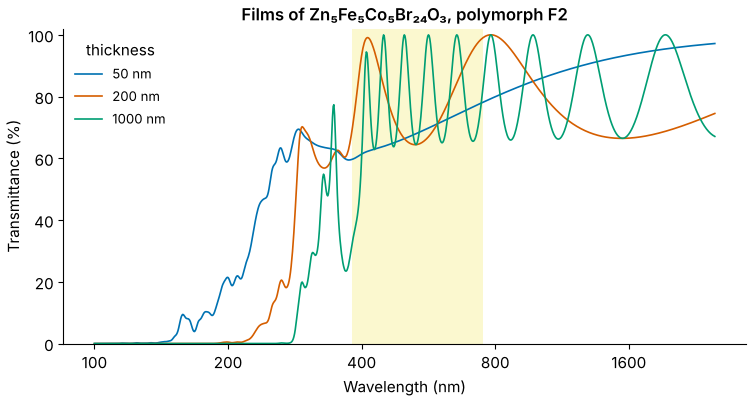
The transmittance of free-standing films of fine grains, with their interference fringes, moved up by 1.26 eV to HSE06's gap. Yellow marks the visible range.

#### Refractive index

Under the gap the principal indices are the roots of the tensor's eigenvalues, and the birefringence is the greatest less the least. The lattice's part, which lowers the index in the infrared, is left out.

| Wavelength (nm) | Least | Middle | Greatest | Mean | Birefringence |
| --- | --- | --- | --- | --- | --- |
| 486 | 1.952 | 2.018 | 2.036 | 2.002 | 0.083 |
| 589 | 1.931 | 1.990 | 2.008 | 1.976 | 0.077 |
| 656 | 1.923 | 1.980 | 1.998 | 1.967 | 0.075 |
| 1064 | 1.903 | 1.955 | 1.973 | 1.944 | 0.070 |
| 1550 | 1.897 | 1.948 | 1.965 | 1.937 | 0.068 |
| 2500 | 1.894 | 1.944 | 1.961 | 1.933 | 0.068 |
| 5000 | 1.892 | 1.942 | 1.959 | 1.931 | 0.067 |

The Abbe number is (n₅₈₉ − 1)/(n₄₈₆ − n₆₅₆) = 0.9763/0.03522 = 28. Infrared phonons and excitons, which are missing, would both lower it.

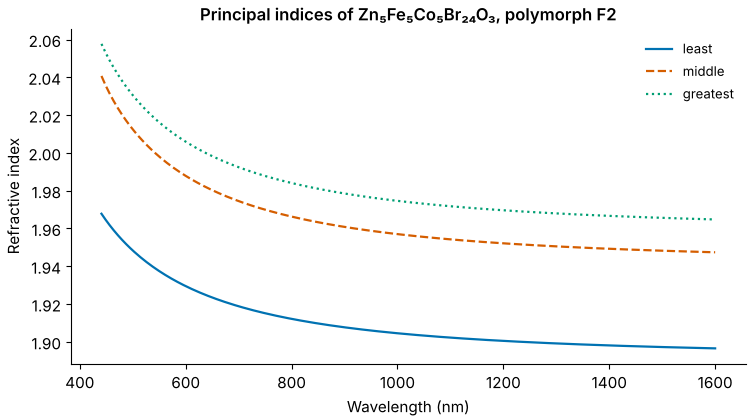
The three principal refractive indices where the crystal doesn't absorb by direct transitions, moved up by 1.26 eV to HSE06's gap. The lattice's part is left out.

Up to 2.18 eV the mean permittivity fits Sellmeier's form n² = 2.2481 + 1.4799 λ²/(λ² − 0.03739), with λ in µm, and misses by 4.7e-05 as a root mean square. From it come the group index, n − λ dn/dλ, and the dispersion of the group velocity, λ³/(2πc²) d²n/dλ². The lattice's part, which turns the dispersion negative in the infrared, is left out.

| Wavelength (nm) | Index | Group index | Dispersion (fs²/mm) |
| --- | --- | --- | --- |
| 589 | 1.977 | 2.078 | 363 |
| 656 | 1.967 | 2.045 | 304 |
| 1064 | 1.944 | 1.971 | 158 |
| 1550 | 1.937 | 1.949 | 103 |
| 2500 | 1.933 | 1.938 | 62 |

#### As a solar absorber

A film of thickness d with a mirror behind it absorbs the share 1 − exp(−2αd) of each energy in the standard spectrum AM1.5G (ASTM G173, 1000 W/m²), which gives its short-circuit current J. Its dark current is taken as the emission of a perfect absorber with its gap of 2.8902 eV, without spin–orbit coupling, at 300 K: J₀ = 2πq (kT)³ (x² + 2x + 2) exp(−x)/(h³c²) = 9.74e-43 mA/cm², with q the electron's charge and x the gap over kT. So a weak edge lowers the current, and isn't allowed to raise the open-circuit voltage, V = kT ln(J/J₀ + 1)/q. The efficiency is the greatest power on the diode's curve, J × V × the fill factor, over the sunlight's. All the sunlight above the gap would give 2.5 mA/cm² and 5.9%, which is Shockley and Queisser's limit. Defects, reflection and transport are left out.

| Thickness (nm) | J (mA/cm²) | Share of the light above the gap (%) | V (V) | Fill factor | Efficiency (%) |
| --- | --- | --- | --- | --- | --- |
| 50 | 0.09 | 4 | 2.439 | 0.942 | 0.2 |
| 100 | 0.18 | 7 | 2.456 | 0.942 | 0.4 |
| 200 | 0.33 | 13 | 2.472 | 0.942 | 0.8 |
| 500 | 0.66 | 26 | 2.490 | 0.943 | 1.6 |
| 1000 | 0.99 | 40 | 2.501 | 0.943 | 2.3 |
| 2000 | 1.31 | 52 | 2.508 | 0.943 | 3.1 |
| 5000 | 1.63 | 65 | 2.513 | 0.943 | 3.9 |

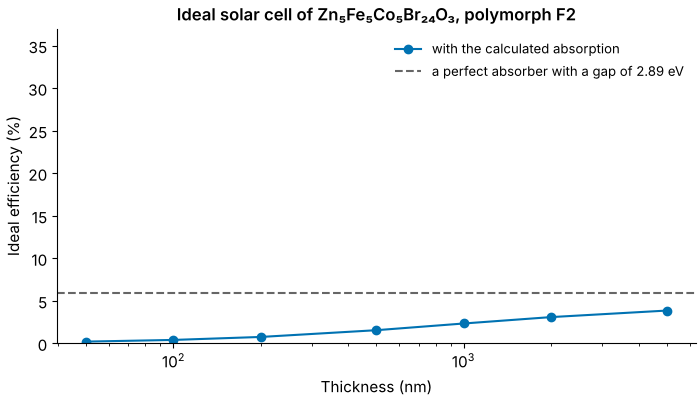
An ideal solar cell's efficiency against the film's thickness, with two passes of the light and a perfect absorber's dark current.

#### Error bars

Each value was found again from the coarser mesh's spectrum, and with the gap raised by its own error bar. Its error bar is the root of the sum of the two changes' squares. That covers the sampling of the Brillouin zone alone, and not along a₃, where both meshes have the same count. The last column has each value with r²SCAN+rVV10+U's own gap, and so shows how much it hangs on the functional. Neither covers excitons, local fields or the lattice's motion.

|  | Finer mesh | Coarser mesh | Gap raised by its error bar | ± | Shifted by 0.72 eV | With no shift |
| --- | --- | --- | --- | --- | --- | --- |
| Mean electronic permittivity after the shift | 3.728 | 3.780 | 3.685 | 0.068 | 3.900 | 4.170 |
| Least principal permittivity | 3.578 | 3.582 | 3.539 | 0.039 | 3.734 | 3.975 |
| Greatest principal permittivity | 3.836 | 3.910 | 3.791 | 0.086 | 4.020 | 4.308 |
| Mean index at 589 nm | 1.9763 | 1.9918 | 1.9625 | 0.0208 | 2.0344 | – |
| Birefringence at 589 nm without local fields | 0.0769 | 0.0964 | 0.0746 | 0.0197 | 0.0878 | – |
| Abbe number | 27.7 | 26.8 | 29.6 | 2.1 | – | – |
| Energy at which absorption first reaches 1 per µm (eV) | 3.270 | 3.966 | 3.407 | 0.710 | 2.786 | 3.003 |
| Absorption 0.5 eV above the least direct gap (1/µm) | 1.06 | 0.57 | 1.11 | 0.49 | 0.88 | 0.65 |
| Absorption 1 eV above the least direct gap (1/µm) | 0.83 | 0.72 | 0.87 | 0.11 | 0.71 | 0.55 |
| Ideal solar efficiency of a 500 nm film (%) | 1.55 | 1.65 | 1.17 | 0.40 | 4.64 | 9.13 |
| Ideal solar efficiency of a 2 µm film (%) | 3.09 | 3.81 | 2.25 | 1.10 | 9.22 | 18.29 |
| Solar limit of a perfect absorber with the same gap (%) | 5.95 | 5.95 | 4.18 | 1.77 | 15.56 | 30.18 |
| Reflectance at 589 nm (%) | 10.76 | 10.99 | 10.56 | 0.31 | 11.62 | 12.87 |

The error bar of HSE06's gaps is the 0.1467 eV between its two meshes, and covers the mesh alone.

#### Limits

The shift rests on HSE06. Another hybrid can give another gap, which the error bars don't cover.

Local fields differ between the axes, so they can change the birefringence by far more than its error bar here. A self-consistent response to a field includes them, and this spectrum doesn't.

Gaussians at a few k-points give the absorption just above the edge as separate bumps, and what they spill under the least direct gap is cut from ε₂ but kept in ε₁. So the onset and any thin film's efficiency are rough.

Transitions within an open shell (d–d or f–f), which are weak but can set a crystal's colour, aren't described by independent electrons. Nor are the multiplets and the pull of a hole left in such a shell, so an edge that starts on one is rough.



Further known sources of error: the limited number of empty bands.

## Carrier masses

The bands are VASP's, in r²SCAN, with a Hubbard U where the polymorph has one.

### Carrier masses of Zn5Fe5Co5Br24O3 (F2)

State F2-407 stands for 94% of the polymorph at 300 K. Values are also given for F2-957, which has no share of its own.

### Ordering F2-407

#### The bands

The cell, in Å, is the one relaxed in r²SCAN+rVV10, with 42 atoms. Tensors below are in its Cartesian frame, directions in square brackets are the nearest short multiples of its vectors, within 8°, and k-points are fractions of its reciprocal vectors.

```
    6.4480     0.0000     0.0000
    3.2196     5.5917     0.0000
    0.5772     1.7102    27.6682
```

The density was found in r²SCAN+U without spin–orbit coupling, in VASP, with plane waves to 500 eV on a 5×5×2 mesh. rVV10, which serves the forces, is left out. U − J is 2.1 eV on Fe d, as fixed by matching HSE06's moment in this compound; 2.3 eV on Co d, as fixed by matching HSE06's moment in this compound. The moments were started parallel, which needn't be the lowest order, and the cell ended with 35.0 μB. That state is kept at every temperature. That parts the two spins' edges by 709 meV for holes and 751 meV for electrons. Once heat disorders the moments both spins would count alike, which can double a band's effective density of states and add up to (k/e) ln 2 to the size of its Seebeck coefficient.

VASP printed these iterations, with the energy, its change and the residuals:

```
       N       E                     dE             d eps       ncg     rms          rms(c)
DAV:   1     0.902560070955E+04    0.90256E+04   -0.14863E+05 34575   0.236E+03
DAV:   2     0.198808094820E+04   -0.70375E+04   -0.66568E+04 37035   0.101E+03
DAV:   3    -0.934662205605E+02   -0.20815E+04   -0.19232E+04 52365   0.651E+02
DAV:   4    -0.582150065516E+03   -0.48868E+03   -0.44825E+03 55290   0.410E+02
DAV:   5    -0.667080939434E+03   -0.84931E+02   -0.81042E+02 55485   0.224E+02
DAV:   6    -0.684932596744E+03   -0.17852E+02   -0.17250E+02 56160   0.802E+01    0.573E+01
DAV:   7    -0.555775323888E+03    0.12916E+03   -0.37217E+02 51345   0.220E+02    0.421E+01
DAV:   8    -0.552581811478E+03    0.31935E+01   -0.88103E+01 53295   0.142E+02    0.454E+01
DAV:   9    -0.552877758187E+03   -0.29595E+00   -0.64470E+01 54720   0.754E+01    0.272E+01
DAV:  10    -0.551863183888E+03    0.10146E+01   -0.72738E+00 54375   0.397E+01    0.232E+01
DAV:  11    -0.552340398645E+03   -0.47721E+00   -0.15850E+01 52005   0.434E+01    0.295E+01
DAV:  12    -0.551790356926E+03    0.55004E+00   -0.13290E+01 52605   0.303E+01    0.181E+01
DAV:  13    -0.552584211920E+03   -0.79385E+00   -0.18354E+01 48375   0.342E+01    0.268E+01
DAV:  14    -0.552014431805E+03    0.56978E+00   -0.51115E+00 52755   0.157E+01    0.157E+01
DAV:  15    -0.553296880631E+03   -0.12824E+01   -0.21335E+00 52500   0.164E+01    0.184E+01
DAV:  16    -0.554401183173E+03   -0.11043E+01   -0.17565E+00 52785   0.134E+01    0.167E+01
DAV:  17    -0.555528087314E+03   -0.11269E+01   -0.16066E+00 55230   0.103E+01    0.178E+01
DAV:  18    -0.555564026495E+03   -0.35939E-01   -0.33642E-01 53100   0.945E+00    0.153E+01
DAV:  19    -0.557177038865E+03   -0.16130E+01   -0.24202E+00 48795   0.339E+01    0.117E+01
DAV:  20    -0.558035065222E+03   -0.85803E+00   -0.20261E+00 55710   0.199E+01    0.105E+01
DAV:  21    -0.558316936769E+03   -0.28187E+00   -0.13284E+00 50565   0.344E+01    0.787E+00
DAV:  22    -0.558594649333E+03   -0.27771E+00   -0.11842E+00 55290   0.200E+01    0.836E+00
DAV:  23    -0.558414714977E+03    0.17993E+00   -0.39553E-01 55215   0.134E+01    0.711E+00
DAV:  24    -0.558374333594E+03    0.40381E-01   -0.17070E-01 55935   0.848E+00    0.607E+00
DAV:  25    -0.558462713152E+03   -0.88380E-01   -0.32482E-01 50790   0.193E+01    0.469E+00
DAV:  26    -0.558467367697E+03   -0.46545E-02   -0.27500E-01 56160   0.823E+00    0.429E+00
DAV:  27    -0.558458092560E+03    0.92751E-02   -0.41995E-02 56160   0.417E+00    0.395E+00
DAV:  28    -0.558493808656E+03   -0.35716E-01   -0.70305E-02 53715   0.869E+00    0.307E+00
DAV:  29    -0.558476016737E+03    0.17792E-01   -0.84356E-02 55980   0.609E+00    0.255E+00
DAV:  30    -0.558456591228E+03    0.19426E-01   -0.21125E-02 56145   0.330E+00    0.228E+00
DAV:  31    -0.558427352814E+03    0.29238E-01   -0.12964E-02 52080   0.370E+00    0.198E+00
DAV:  32    -0.558392753578E+03    0.34599E-01   -0.21892E-02 55260   0.484E+00    0.161E+00
DAV:  33    -0.558359062328E+03    0.33691E-01   -0.17730E-02 54555   0.390E+00    0.143E+00
DAV:  34    -0.558326348702E+03    0.32714E-01   -0.14752E-02 52830   0.382E+00    0.121E+00
DAV:  35    -0.558297002579E+03    0.29346E-01   -0.16255E-02 54495   0.359E+00    0.104E+00
DAV:  36    -0.558259464648E+03    0.37538E-01   -0.16501E-02 53280   0.592E+00    0.738E-01
DAV:  37    -0.558243904366E+03    0.15560E-01   -0.34271E-02 54210   0.368E+00    0.619E-01
DAV:  38    -0.558239742972E+03    0.41614E-02   -0.23523E-02 51675   0.191E+00    0.532E-01
DAV:  39    -0.558236689460E+03    0.30535E-02   -0.52251E-03 43530   0.118E+00    0.483E-01
DAV:  40    -0.558230324296E+03    0.63652E-02   -0.25111E-03 45075   0.285E+00    0.326E-01
DAV:  41    -0.558225518484E+03    0.48058E-02   -0.59802E-03 50460   0.317E+00    0.199E-01
DAV:  42    -0.558226463987E+03   -0.94550E-03   -0.11244E-02 50190   0.531E-01    0.205E-01
DAV:  43    -0.558225659826E+03    0.80416E-03   -0.21368E-04 24885   0.987E-01    0.160E-01
DAV:  44    -0.558224634352E+03    0.10255E-02   -0.12490E-03 36750   0.190E+00    0.822E-02
DAV:  45    -0.558224802506E+03   -0.16815E-03   -0.31933E-03 38775   0.610E-01    0.627E-02
DAV:  46    -0.558224963327E+03   -0.16082E-03   -0.15937E-03 38055   0.249E-01    0.603E-02
DAV:  47    -0.558224986936E+03   -0.23609E-04   -0.19182E-04 24600   0.187E-01
   1 F= -.55822499E+03 E0= -.55822499E+03  d E =-.739282E-15  mag=    35.0002
```

Transport needs the bands' slopes within a few kT of each edge, which a uniform mesh smooths over where a valley is narrow. So the levels were found on an 8×8×2 mesh. No band bends sharply enough near an edge to need a finer spacing there. The mesh has 68 distinct k-points. 19 valence and 25 conduction levels come within 1.2 eV of the edges, and BoltzTraP2 fitted each by a Fourier series that reaches 102 Å in real space. The density, the levels and the fit took 14528 s on 60 CPUs (Intel Xeon).

These are the levels in eV that VASP returned at those k-points, beginning with the nearest to either edge. V1 is the highest valence level and C1 the lowest conduction level.

| k | V3 | V2 | V1 | C1 | C2 | C3 |
| --- | --- | --- | --- | --- | --- | --- |
| (0.5, 0.5, 0) | 1.6492 | 1.6701 | 1.9927 | 3.7883 | 3.8342 | 3.8533 |
| (0.5, 0.5, 0.5) | 1.6492 | 1.6701 | 1.9927 | 3.7883 | 3.8343 | 3.8534 |
| (0, 0.5, 0) | 1.8131 | 1.8300 | 1.9701 | 3.6530 | 3.7204 | 3.8021 |
| (0, 0.5, 0.5) | 1.8131 | 1.8300 | 1.9701 | 3.6530 | 3.7204 | 3.8020 |
| (0.375, 0.5, 0) | 1.6771 | 1.7116 | 1.9907 | 3.7980 | 3.8185 | 3.8375 |
| (0.375, 0.5, 0.5) | 1.6771 | 1.7116 | 1.9907 | 3.7981 | 3.8186 | 3.8376 |
| (0.5, 0.375, 0) | 1.6644 | 1.6892 | 1.9900 | 3.7864 | 3.8291 | 3.8505 |
| (0.5, 0.375, 0.5) | 1.6644 | 1.6892 | 1.9900 | 3.7865 | 3.8292 | 3.8506 |
| (0.375, −0.375, 0) | 1.6887 | 1.7304 | 1.9897 | 3.7705 | 3.7815 | 3.8232 |
| (0.375, −0.375, 0.5) | 1.6887 | 1.7304 | 1.9897 | 3.7705 | 3.7815 | 3.8233 |
| (0.375, −0.25, 0) | 1.7074 | 1.7292 | 1.9866 | 3.7317 | 3.7717 | 3.8228 |
| (0.375, −0.25, 0.5) | 1.7074 | 1.7292 | 1.9866 | 3.7317 | 3.7718 | 3.8228 |
| (0.5, 0, 0) | 1.6717 | 1.7787 | 1.9861 | 3.6810 | 3.8341 | 3.8551 |
| (0.5, 0, 0.5) | 1.6716 | 1.7787 | 1.9861 | 3.6809 | 3.8340 | 3.8550 |
| (0.5, 0.25, 0) | 1.7032 | 1.7084 | 1.9852 | 3.7518 | 3.8124 | 3.8613 |
| (0.5, 0.25, 0.5) | 1.7032 | 1.7084 | 1.9852 | 3.7518 | 3.8124 | 3.8613 |
| (0.5, 0.125, 0.5) | 1.6901 | 1.7567 | 1.9850 | 3.7009 | 3.8333 | 3.8465 |
| (0.375, 0.375, 0) | 1.6780 | 1.6984 | 1.9849 | 3.7886 | 3.8340 | 3.8510 |
| (0.375, 0.375, 0.5) | 1.6780 | 1.6985 | 1.9849 | 3.7887 | 3.8340 | 3.8511 |
| (0.5, 0.125, 0) | 1.6901 | 1.7567 | 1.9849 | 3.7010 | 3.8333 | 3.8466 |
| (0.25, 0.5, 0) | 1.7356 | 1.7708 | 1.9843 | 3.7486 | 3.7928 | 3.8245 |
| (0.25, 0.5, 0.5) | 1.7357 | 1.7708 | 1.9843 | 3.7486 | 3.7928 | 3.8245 |
| (0.375, −0.125, 0) | 1.7091 | 1.7565 | 1.9843 | 3.7019 | 3.8200 | 3.8365 |
| (0.375, −0.125, 0.5) | 1.7091 | 1.7565 | 1.9843 | 3.7018 | 3.8200 | 3.8364 |
| (0.25, −0.375, 0) | 1.7416 | 1.7715 | 1.9826 | 3.7060 | 3.7695 | 3.7877 |
| (0.25, −0.375, 0.5) | 1.7416 | 1.7715 | 1.9826 | 3.7060 | 3.7696 | 3.7878 |
| (0.375, 0, 0) | 1.6976 | 1.7746 | 1.9792 | 3.7048 | 3.8327 | 3.8527 |
| (0.375, 0, 0.5) | 1.6976 | 1.7746 | 1.9792 | 3.7047 | 3.8326 | 3.8527 |
| (0.25, −0.25, 0) | 1.7353 | 1.7666 | 1.9791 | 3.7486 | 3.7557 | 3.7950 |
| (0.25, −0.25, 0.5) | 1.7352 | 1.7666 | 1.9791 | 3.7485 | 3.7557 | 3.7950 |
| (0.25, 0.375, 0) | 1.7275 | 1.7695 | 1.9785 | 3.8035 | 3.8106 | 3.8242 |
| (0.25, 0.375, 0.5) | 1.7275 | 1.7695 | 1.9784 | 3.8035 | 3.8106 | 3.8243 |
| (0.375, 0.25, 0) | 1.6965 | 1.7025 | 1.9760 | 3.7764 | 3.8384 | 3.8554 |
| (0.375, 0.25, 0.5) | 1.6966 | 1.7025 | 1.9760 | 3.7765 | 3.8385 | 3.8552 |
| (0.125, 0.5, 0) | 1.7923 | 1.8134 | 1.9750 | 3.6792 | 3.7407 | 3.8097 |
| (0.125, 0.5, 0.5) | 1.7923 | 1.8134 | 1.9750 | 3.6792 | 3.7407 | 3.8097 |
| (0.375, 0.125, 0.5) | 1.7020 | 1.7485 | 1.9736 | 3.7381 | 3.8402 | 3.8523 |
| (0.375, 0.125, 0) | 1.7020 | 1.7485 | 1.9735 | 3.7382 | 3.8402 | 3.8524 |
| (0.125, −0.375, 0) | 1.7914 | 1.8114 | 1.9728 | 3.6792 | 3.7407 | 3.7976 |
| (0.125, −0.375, 0.5) | 1.7914 | 1.8115 | 1.9728 | 3.6791 | 3.7407 | 3.7976 |
| (0.25, −0.125, 0) | 1.7494 | 1.7648 | 1.9724 | 3.7397 | 3.8069 | 3.8266 |
| (0.25, −0.125, 0.5) | 1.7493 | 1.7649 | 1.9724 | 3.7397 | 3.8069 | 3.8266 |
| (0.125, 0.375, 0) | 1.7830 | 1.8204 | 1.9722 | 3.7464 | 3.7791 | 3.8105 |
| (0.125, 0.375, 0.5) | 1.7830 | 1.8204 | 1.9722 | 3.7464 | 3.7791 | 3.8105 |
| (0, 0.375, 0) | 1.8089 | 1.8348 | 1.9687 | 3.6953 | 3.7450 | 3.7985 |
| (0, 0.375, 0.5) | 1.8088 | 1.8347 | 1.9686 | 3.6953 | 3.7450 | 3.7985 |
| (0.125, −0.25, 0.5) | 1.7816 | 1.8170 | 1.9679 | 3.7455 | 3.7759 | 3.7870 |
| (0.125, −0.25, 0) | 1.7816 | 1.8170 | 1.9678 | 3.7455 | 3.7758 | 3.7870 |
| (0.25, 0.25, 0) | 1.7316 | 1.7698 | 1.9653 | 3.7802 | 3.8244 | 3.8350 |
| (0.25, 0.25, 0.5) | 1.7316 | 1.7698 | 1.9653 | 3.7802 | 3.8243 | 3.8355 |
| (0.25, 0, 0) | 1.7639 | 1.7674 | 1.9618 | 3.7417 | 3.8205 | 3.8337 |
| (0.25, 0, 0.5) | 1.7639 | 1.7674 | 1.9618 | 3.7417 | 3.8205 | 3.8336 |
| (0, 0.25, 0) | 1.7974 | 1.8423 | 1.9606 | 3.7595 | 3.7801 | 3.7880 |
| (0, 0.25, 0.5) | 1.7974 | 1.8423 | 1.9606 | 3.7596 | 3.7800 | 3.7880 |
| (0.125, 0.25, 0) | 1.7727 | 1.8257 | 1.9599 | 3.7851 | 3.7951 | 3.8057 |
| (0.125, 0.25, 0.5) | 1.7727 | 1.8257 | 1.9599 | 3.7851 | 3.7951 | 3.8057 |
| (0.125, −0.125, 0) | 1.7719 | 1.8232 | 1.9565 | 3.7628 | 3.7909 | 3.8093 |
| (0.125, −0.125, 0.5) | 1.7718 | 1.8232 | 1.9565 | 3.7628 | 3.7911 | 3.8091 |
| (0.25, 0.125, 0) | 1.7402 | 1.7694 | 1.9563 | 3.7618 | 3.8192 | 3.8259 |
| (0.25, 0.125, 0.5) | 1.7402 | 1.7694 | 1.9563 | 3.7618 | 3.8195 | 3.8257 |
| (0, 0.125, 0.5) | 1.7851 | 1.8467 | 1.9450 | 3.7639 | 3.7848 | 3.7884 |
| (0, 0.125, 0) | 1.7851 | 1.8467 | 1.9449 | 3.7639 | 3.7840 | 3.7891 |
| (0.125, 0.125, 0.5) | 1.7690 | 1.8275 | 1.9443 | 3.7634 | 3.7874 | 3.8026 |
| (0.125, 0.125, 0) | 1.7690 | 1.8275 | 1.9442 | 3.7633 | 3.7872 | 3.8024 |
| (0.125, 0, 0) | 1.7687 | 1.8267 | 1.9431 | 3.7551 | 3.7840 | 3.8002 |
| (0.125, 0, 0.5) | 1.7687 | 1.8267 | 1.9431 | 3.7552 | 3.7843 | 3.8000 |
| (0, 0, 0) | 1.7795 | 1.8480 | 1.9349 | 3.7554 | 3.7570 | 3.7849 |
| (0, 0, 0.5) | 1.7795 | 1.8479 | 1.9349 | 3.7554 | 3.7571 | 3.7849 |

BoltzTraP2 returned 1.9927 eV for the valence band's top and 3.6530 eV for the conduction band's bottom. Their difference is a gap of 1.660 eV, against 0.281 eV in the run that relaxed the cell, which had rVV10 and other settings, and no Hubbard term. The gap is left as it is, with no hybrid's correction.

A series can swing between its points, so 40 further k-points beside the edges were calculated and kept out of the fit:

| k | V1 calculated | V1 fitted | C1 calculated | C1 fitted |
| --- | --- | --- | --- | --- |
| (0.009, 0.496, 0.021) | 1.9701 | 1.9701 | 3.6533 | 3.6533 |
| (0.006, −0.48, −0.056) | 1.9701 | 1.9701 | 3.6539 | 3.6538 |
| (−0.024, −0.488, 0.141) | 1.9703 | 1.9703 | 3.6554 | 3.6555 |
| (−0.044, −0.449, −0.113) | 1.9708 | 1.9708 | 3.6710 | 3.6715 |
| (0.009, 0.496, −0.479) | 1.9701 | 1.9701 | 3.6533 | 3.6533 |
| (0.006, −0.48, 0.444) | 1.9701 | 1.9701 | 3.6539 | 3.6538 |
| (−0.024, −0.488, −0.359) | 1.9703 | 1.9703 | 3.6553 | 3.6555 |
| (−0.044, −0.449, 0.387) | 1.9708 | 1.9708 | 3.6711 | 3.6715 |
| (0.134, 0.496, 0.021) | 1.9757 | 1.9756 | 3.6844 | 3.6843 |
| (0.131, −0.48, −0.056) | 1.9753 | 1.9753 | 3.6752 | 3.6746 |
| (0.101, −0.488, 0.141) | 1.9733 | 1.9733 | 3.6669 | 3.6667 |
| (0.081, −0.449, −0.113) | 1.9717 | 1.9717 | 3.6592 | 3.6575 |
| (0.134, 0.496, −0.479) | 1.9757 | 1.9756 | 3.6844 | 3.6843 |
| (0.131, −0.48, 0.444) | 1.9753 | 1.9753 | 3.6752 | 3.6746 |
| (0.101, −0.488, −0.359) | 1.9733 | 1.9733 | 3.6669 | 3.6667 |
| (0.081, −0.449, 0.387) | 1.9718 | 1.9717 | 3.6592 | 3.6575 |
| (0.134, −0.379, 0.021) | 1.9735 | 1.9735 | 3.6783 | 3.6784 |
| (0.131, −0.355, −0.056) | 1.9728 | 1.9727 | 3.6874 | 3.6897 |
| (0.101, −0.363, 0.141) | 1.9711 | 1.9711 | 3.6846 | 3.6851 |
| (0.081, −0.324, −0.113) | 1.9688 | 1.9687 | 3.7076 | 3.7098 |
| (0.384, 0.496, 0.021) | 1.9909 | 1.9909 | 3.7966 | 3.7981 |
| (0.381, −0.48, −0.056) | 1.9912 | 1.9912 | 3.7978 | 3.7965 |
| (0.351, −0.488, 0.141) | 1.9900 | 1.9900 | 3.8015 | 3.7936 |
| (0.331, −0.449, −0.113) | 1.9892 | 1.9892 | 3.7733 | 3.7747 |
| (0.384, 0.496, −0.479) | 1.9909 | 1.9909 | 3.7966 | 3.7982 |
| (0.381, −0.48, 0.444) | 1.9912 | 1.9912 | 3.7978 | 3.7966 |
| (0.351, −0.488, −0.359) | 1.9900 | 1.9900 | 3.8015 | 3.7936 |
| (0.331, −0.449, 0.387) | 1.9892 | 1.9892 | 3.7733 | 3.7747 |
| (0.384, −0.379, 0.021) | 1.9900 | 1.9900 | 3.7767 | 3.7751 |
| (0.381, −0.355, −0.056) | 1.9893 | 1.9893 | 3.7689 | 3.7661 |
| (0.351, −0.363, 0.141) | 1.9885 | 1.9885 | 3.7538 | 3.7551 |
| (0.331, −0.324, −0.113) | 1.9866 | 1.9866 | 3.7411 | 3.7362 |
| (−0.491, 0.496, 0.021) | 1.9927 | 1.9927 | 3.7884 | 3.7885 |
| (−0.494, −0.48, −0.056) | 1.9926 | 1.9926 | 3.7883 | 3.7882 |
| (0.476, −0.488, 0.141) | 1.9927 | 1.9927 | 3.7888 | 3.7895 |
| (0.456, −0.449, −0.113) | 1.9924 | 1.9924 | 3.7905 | 3.7924 |
| (−0.491, 0.496, −0.479) | 1.9927 | 1.9927 | 3.7884 | 3.7885 |
| (−0.494, −0.48, 0.444) | 1.9926 | 1.9926 | 3.7883 | 3.7882 |
| (0.476, −0.488, −0.359) | 1.9927 | 1.9927 | 3.7889 | 3.7895 |
| (0.456, −0.449, 0.387) | 1.9924 | 1.9924 | 3.7905 | 3.7924 |

Over all the bands, weighted by how near each level is to its edge, the root mean square miss is 1.4 meV. The series doesn't overshoot the calculated edges.

#### Valleys and band edges

A valley is a minimum of a band's distance from the gap. Minima with a barrier of under 15 meV between them count as one valley, which is placed at a point of symmetry if it holds one, and its depth is that of its lowest point. These lie within 0.3 eV of their edge. Copies are those that symmetry makes, less any that are joined in that way, and more copies or bands hold more carriers at the same energy. Each band here holds one electron to a cell, since the two spins are counted apart.

| Carriers | k | Depth (eV) | Copies | Bands |
| --- | --- | --- | --- | --- |
| holes | (0.5, 0.5, 0) | 0.000 | 1 | 1 |
| holes | (0, 0, 0) | 0.145 | 1 | 1 |
| holes | (0, 0.5, 0) | 0.180 | 1 | 1 |
| holes | (0.5, 0, 0.5) | 0.213 | 1 | 1 |
| holes | (0, 0.5, 0) | 0.233 | 1 | 1 |
| holes | (0, 0, 0) | 0.240 | 1 | 1 |
| holes | (0.042, −0.236, 0) | 0.291 | 2 | 1 |
| electrons | (0, 0.5, 0) | 0.000 | 1 | 1 |
| electrons | (0.5, 0, 0.5) | 0.028 | 1 | 1 |
| electrons | (0, 0.5, 0.5) | 0.067 | 1 | 1 |
| electrons | (0, 0, 0) | 0.104 | 1 | 1 |
| electrons | (0, 0, 0) | 0.132 | 1 | 3 |

The highest valence band is 0.06 eV wide among the calculated points, and the lowest conduction band 0.15 eV.

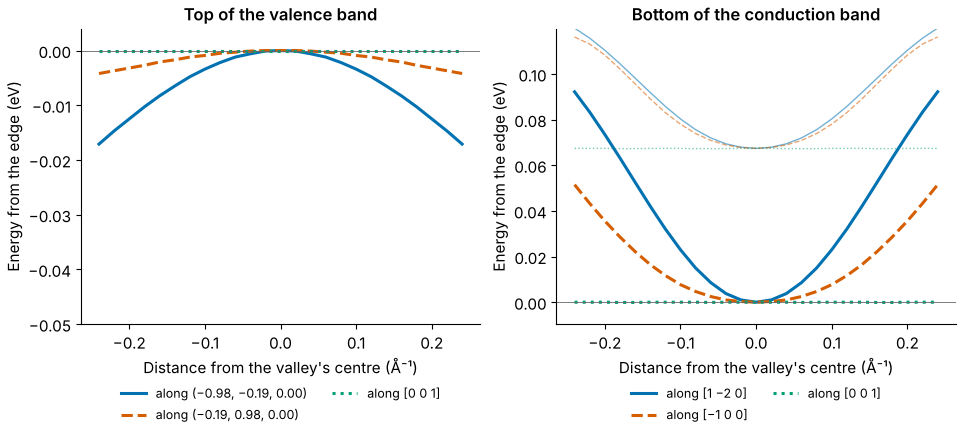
The interpolated bands of ordering F2-407 of Zn5Fe5Co5Br24O3 (F2) near each edge, in r²SCAN+U, along the three principal axes of that side's conductivity. Thick lines are the band at the edge, and thin ones any of the next three that come into view. The two panels have their own scales.

The band at the holes' edge, in eV from that edge, through k = (0.5, 0.5, 0):

| Distance (Å⁻¹) | Along (−0.98, −0.19, 0.00) | Along (−0.19, 0.98, 0.00) | Along [0 0 1] |
| --- | --- | --- | --- |
| −0.24 | −0.0171 | −0.0042 | 0.0000 |
| −0.22 | −0.0147 | −0.0037 | 0.0000 |
| −0.20 | −0.0125 | −0.0032 | 0.0000 |
| −0.18 | −0.0103 | −0.0027 | 0.0000 |
| −0.16 | −0.0083 | −0.0021 | 0.0000 |
| −0.14 | −0.0065 | −0.0017 | 0.0000 |
| −0.12 | −0.0048 | −0.0012 | 0.0000 |
| −0.10 | −0.0034 | −0.0009 | 0.0000 |
| −0.08 | −0.0022 | −0.0005 | 0.0000 |
| −0.06 | −0.0012 | −0.0003 | 0.0000 |
| −0.04 | −0.0006 | −0.0001 | 0.0000 |
| −0.02 | −0.0001 | 0.0000 | 0.0000 |
| 0.00 | 0.0000 | 0.0000 | 0.0000 |
| 0.02 | −0.0001 | 0.0000 | 0.0000 |
| 0.04 | −0.0006 | −0.0001 | 0.0000 |
| 0.06 | −0.0012 | −0.0003 | 0.0000 |
| 0.08 | −0.0022 | −0.0005 | 0.0000 |
| 0.10 | −0.0034 | −0.0009 | 0.0000 |
| 0.12 | −0.0048 | −0.0012 | 0.0000 |
| 0.14 | −0.0065 | −0.0017 | 0.0000 |
| 0.16 | −0.0083 | −0.0021 | 0.0000 |
| 0.18 | −0.0103 | −0.0027 | 0.0000 |
| 0.20 | −0.0125 | −0.0032 | 0.0000 |
| 0.22 | −0.0147 | −0.0037 | 0.0000 |
| 0.24 | −0.0171 | −0.0042 | 0.0000 |

Its rise is its mean move away from the gap at ±0.04 Å⁻¹, and a parabola has m/mₑ = 3.81 eV Å² × k² over that rise. These masses are the fitted series' at this one point, and the next section's average over all the warm carriers. A rise that is smaller than the fit's miss of 1.4 meV gives only a rough one.

| Along | Rise (meV) | Mass (mₑ) |
| --- | --- | --- |
| (−0.98, −0.19, 0.00) | 0.60 | 10 |
| (−0.19, 0.98, 0.00) | 0.10 | flat |
| [0 0 1] | 0.00 | flat |

The band at the electrons' edge, in eV from that edge, through k = (0, 0.5, 0):

| Distance (Å⁻¹) | Along [1 −2 0] | Along [−1 0 0] | Along [0 0 1] |
| --- | --- | --- | --- |
| −0.24 | 0.0922 | 0.0515 | 0.0000 |
| −0.22 | 0.0833 | 0.0433 | 0.0000 |
| −0.20 | 0.0735 | 0.0356 | 0.0000 |
| −0.18 | 0.0632 | 0.0286 | −0.0001 |
| −0.16 | 0.0526 | 0.0222 | −0.0001 |
| −0.14 | 0.0421 | 0.0165 | 0.0000 |
| −0.12 | 0.0321 | 0.0117 | 0.0000 |
| −0.10 | 0.0230 | 0.0077 | 0.0000 |
| −0.08 | 0.0150 | 0.0047 | 0.0000 |
| −0.06 | 0.0086 | 0.0025 | −0.0001 |
| −0.04 | 0.0038 | 0.0010 | 0.0000 |
| −0.02 | 0.0010 | 0.0003 | 0.0000 |
| 0.00 | 0.0000 | 0.0000 | 0.0000 |
| 0.02 | 0.0010 | 0.0003 | 0.0000 |
| 0.04 | 0.0038 | 0.0010 | 0.0000 |
| 0.06 | 0.0086 | 0.0025 | −0.0001 |
| 0.08 | 0.0150 | 0.0047 | 0.0000 |
| 0.10 | 0.0230 | 0.0077 | 0.0000 |
| 0.12 | 0.0321 | 0.0117 | 0.0000 |
| 0.14 | 0.0421 | 0.0165 | 0.0000 |
| 0.16 | 0.0526 | 0.0222 | −0.0001 |
| 0.18 | 0.0632 | 0.0286 | −0.0001 |
| 0.20 | 0.0735 | 0.0356 | 0.0000 |
| 0.22 | 0.0833 | 0.0433 | 0.0000 |
| 0.24 | 0.0922 | 0.0515 | 0.0000 |

Its rises and masses are found in the same way. A rise that is smaller than the fit's miss gives only a rough mass.

| Along | Rise (meV) | Mass (mₑ) |
| --- | --- | --- |
| [1 −2 0] | 3.80 | 1.6 |
| [−1 0 0] | 1.00 | 6.1 |
| [0 0 1] | 0.00 | flat |

#### Effective masses

The mass that counts for conduction averages over every valley and band that the carriers occupy. With one time τ between collisions, σ = ne²τ/m, so the calculated σ/τ and n give the tensor 1/m without any knowledge of τ.

For holes at 300 K, BoltzTraP2 returned these densities and conductivities, with σ/τ in 10¹⁶ S/(m s):

| Fermi level into the band (eV) | Holes per cm³ | xx | xy | xz | yy | yz | zz |
| --- | --- | --- | --- | --- | --- | --- | --- |
| −0.280 | 1.03×10¹⁶ | 0.0007 | 0.0001 | 0.0000 | 0.0003 | 0.0000 | 0.0000 |
| −0.260 | 2.23×10¹⁶ | 0.0016 | 0.0002 | 0.0000 | 0.0007 | 0.0000 | 0.0000 |
| −0.240 | 4.84×10¹⁶ | 0.0035 | 0.0004 | 0.0000 | 0.0015 | 0.0000 | 0.0000 |
| −0.220 | 1.05×10¹⁷ | 0.0075 | 0.0008 | 0.0000 | 0.0032 | 0.0000 | 0.0000 |
| −0.200 | 2.27×10¹⁷ | 0.0163 | 0.0018 | 0.0000 | 0.0069 | 0.0000 | 0.0000 |
| −0.180 | 4.93×10¹⁷ | 0.0352 | 0.0040 | 0.0000 | 0.0150 | 0.0000 | 0.0000 |
| −0.160 | 1.07×10¹⁸ | 0.0763 | 0.0086 | 0.0000 | 0.0325 | 0.0000 | 0.0000 |
| −0.140 | 2.31×10¹⁸ | 0.1649 | 0.0186 | 0.0000 | 0.0702 | 0.0000 | 0.0000 |
| −0.120 | 4.99×10¹⁸ | 0.3556 | 0.0400 | 0.0000 | 0.1515 | 0.0000 | 0.0000 |
| −0.100 | 1.07×10¹⁹ | 0.7622 | 0.0855 | 0.0000 | 0.3253 | 0.0000 | 0.0000 |
| −0.080 | 2.29×10¹⁹ | 1.6125 | 0.1802 | 0.0000 | 0.6907 | 0.0000 | 0.0000 |
| −0.060 | 4.82×10¹⁹ | 3.3209 | 0.3676 | 0.0000 | 1.4332 | 0.0000 | 0.0001 |
| −0.040 | 9.79×10¹⁹ | 6.4815 | 0.7045 | 0.0000 | 2.8398 | 0.0000 | 0.0001 |

Between those rows, the 1.0×10¹⁷ holes per cm³ of a net doping of 10¹⁷ have this σ/τ, in the same unit:

```
    0.007154     0.000806     0.000000
    0.000806     0.003044     0.000000
    0.000000     0.000000     0.000000
```

Dividing by ne²/mₑ = 0.2818, also in that unit, gives 1/m in 1/mₑ:

```
    0.02539     0.00286     0.00000
    0.00286     0.01080     0.00000
    0.00000     0.00000     0.00000
```

Its principal masses are over 30 along (0.98, 0.19, 0.00), over 30 along (−0.19, 0.98, 0.00) and over 30 along [0 0 1]. The conductivity mass of grains side by side is their harmonic mean, 82.9 mₑ, which says only that the band is flat and its carriers are localised. The Fermi level lies 0.221 eV from the edge, inside the gap, where one parabolic band of free electrons would hold 4.82×10¹⁵ per cm³. The density-of-states mass is therefore (1.00×10¹⁷/4.82×10¹⁵)^(2/3) = 7.55 mₑ.

With four different tenths of the k-points left out of the fit, though never the two at the edges, the conductivity mass is 82.79, 82.90, 82.90 and 82.90. Its largest change, 0.11 mₑ, is taken as the error from the sampling.

For electrons at 300 K, BoltzTraP2 returned these densities and conductivities, with σ/τ in 10¹⁶ S/(m s):

| Fermi level into the band (eV) | Electrons per cm³ | xx | xy | xz | yy | yz | zz |
| --- | --- | --- | --- | --- | --- | --- | --- |
| −0.230 | 1.26×10¹⁶ | 0.0069 | 0.0000 | 0.0000 | 0.0125 | 0.0000 | 0.0000 |
| −0.210 | 2.73×10¹⁶ | 0.0149 | 0.0000 | 0.0000 | 0.0271 | 0.0000 | 0.0000 |
| −0.190 | 5.91×10¹⁶ | 0.0323 | 0.0000 | 0.0000 | 0.0588 | 0.0000 | 0.0000 |
| −0.170 | 1.28×10¹⁷ | 0.0699 | 0.0000 | 0.0000 | 0.1275 | 0.0000 | 0.0000 |
| −0.150 | 2.78×10¹⁷ | 0.1514 | 0.0001 | 0.0000 | 0.2761 | 0.0000 | 0.0000 |
| −0.130 | 6.01×10¹⁷ | 0.3277 | 0.0002 | 0.0000 | 0.5973 | 0.0000 | 0.0000 |
| −0.110 | 1.30×10¹⁸ | 0.7081 | 0.0004 | 0.0000 | 1.2897 | 0.0000 | 0.0000 |
| −0.090 | 2.80×10¹⁸ | 1.5245 | 0.0006 | 0.0000 | 2.7722 | 0.0000 | 0.0001 |
| −0.070 | 6.01×10¹⁸ | 3.2564 | 0.0004 | 0.0000 | 5.9029 | 0.0000 | 0.0002 |
| −0.050 | 1.27×10¹⁹ | 6.8468 | −0.0037 | 0.0000 | 12.3301 | 0.0000 | 0.0005 |
| −0.030 | 2.63×10¹⁹ | 13.9626 | −0.0311 | 0.0000 | 24.8284 | 0.0000 | 0.0010 |
| −0.010 | 5.25×10¹⁹ | 26.9976 | −0.1738 | 0.0000 | 46.9605 | 0.0000 | 0.0018 |
| +0.010 | 9.92×10¹⁹ | 48.1787 | −0.7751 | 0.0000 | 81.1037 | −0.0001 | 0.0033 |

Between those rows, the 1.0×10¹⁷ electrons per cm³ of a net doping of 10¹⁷ have this σ/τ, in the same unit:

```
    0.054571     0.000034     0.000000
    0.000034     0.099510     0.000000
    0.000000     0.000000     0.000004
```

Dividing by ne²/mₑ = 0.2818, also in that unit, gives 1/m in 1/mₑ:

```
    0.19366     0.00012     0.00000
    0.00012     0.35313     0.00000
    0.00000     0.00000     0.00001
```

Its principal masses are 2.8 along [−1 2 0], 5.2 along [1 0 0] and over 30 along [0 0 1]. The conductivity mass of grains side by side is their harmonic mean, 5.49 mₑ. The Fermi level lies 0.177 eV from the edge, inside the gap, where one parabolic band of free electrons would hold 2.70×10¹⁶ per cm³. The density-of-states mass is therefore (1.00×10¹⁷/2.70×10¹⁶)^(2/3) = 2.39 mₑ.

With four different tenths of the k-points left out of the fit, though never the two at the edges, the conductivity mass is 5.451, 5.479, 5.478 and 5.483. Its largest change, 0.035 mₑ, is taken as the error from the sampling. BoltzTraP2's four fits and sums, for both carriers, took 26 s on 4 CPUs (AMD EPYC).

Hotter carriers reach further from the edge, where a band is no longer a parabola and other valleys begin:

| Carriers | T (K) | Lightest | Middle | Heaviest | Conductivity mass | Density-of-states mass |
| --- | --- | --- | --- | --- | --- | --- |
| holes | 300 | over 30 | over 30 | over 30 | over 30 | 7.55 |
| holes | 600 | over 30 | over 30 | over 30 | over 30 | 4.76 |
| holes | 900 | over 30 | over 30 | over 30 | over 30 | 3.72 |
| electrons | 300 | 2.83 | 5.16 | over 30 | 5.49 | 2.39 |
| electrons | 600 | 7.08 | 10.5 | over 30 | 12.7 | 3.01 |
| electrons | 900 | 12.7 | 16.8 | over 30 | 21.7 | 3.23 |

#### The undoped crystal

A band holds carriers as N = 2(m kT/2πħ²)^(3/2) levels at its edge would, with m the density-of-states mass above. Heat then excites nᵢ = √(N_c N_v) exp(−E_g/2kT) of each kind. The gap is 1.660 eV, as these bands have it, and is kept at its value for atoms at rest.

| T (K) | N_c (per cm³) | N_v (per cm³) | E_g/2kT | nᵢ (per cm³) | Fermi level above the valence top (eV) |
| --- | --- | --- | --- | --- | --- |
| 300 | 9.30×10¹⁹ | 5.21×10²⁰ | 32.11 | 2.49×10⁶ | 0.852 |
| 600 | 3.70×10²⁰ | 7.37×10²⁰ | 16.06 | 5.56×10¹³ | 0.848 |
| 900 | 7.59×10²⁰ | 9.35×10²⁰ | 10.70 | 1.89×10¹⁶ | 0.838 |

### Ordering F2-957

#### The bands

The cell, in Å, is the one relaxed in r²SCAN+rVV10, with 42 atoms. Tensors below are in its Cartesian frame, directions in square brackets are the nearest short multiples of its vectors, within 8°, and k-points are fractions of its reciprocal vectors.

```
    6.4332     0.0000     0.0000
   -3.2122     5.5981     0.0000
   -1.2546    -2.5079    27.6538
```

The density was found in r²SCAN+U without spin–orbit coupling, in VASP, with plane waves to 500 eV on a 5×5×2 mesh. rVV10, which serves the forces, is left out. U − J is 2.1 eV on Fe d, as fixed by matching HSE06's moment in this compound; 2.3 eV on Co d, as fixed by matching HSE06's moment in this compound. The moments were started parallel, which needn't be the lowest order, and the cell ended with 35.0 μB. That state is kept at every temperature. That parts the two spins' edges by 685 meV for holes and 926 meV for electrons. Once heat disorders the moments both spins would count alike, which can double a band's effective density of states and add up to (k/e) ln 2 to the size of its Seebeck coefficient.

VASP printed these iterations, with the energy, its change and the residuals:

```
       N       E                     dE             d eps       ncg     rms          rms(c)
DAV:   1     0.904567781052E+04    0.90457E+04   -0.14928E+05 34875   0.237E+03
DAV:   2     0.199534848250E+04   -0.70503E+04   -0.66663E+04 37215   0.101E+03
DAV:   3    -0.900549085265E+02   -0.20854E+04   -0.19256E+04 52215   0.653E+02
DAV:   4    -0.581449796849E+03   -0.49139E+03   -0.45043E+03 55365   0.413E+02
DAV:   5    -0.667735754978E+03   -0.86286E+02   -0.82572E+02 55545   0.228E+02
DAV:   6    -0.685870113353E+03   -0.18134E+02   -0.17525E+02 56160   0.821E+01    0.636E+01
DAV:   7    -0.554053854801E+03    0.13182E+03   -0.36025E+02 49320   0.230E+02    0.455E+01
DAV:   8    -0.548582719896E+03    0.54711E+01   -0.81529E+01 53985   0.147E+02    0.221E+01
DAV:   9    -0.553108750129E+03   -0.45260E+01   -0.45961E+01 55665   0.674E+01    0.374E+01
DAV:  10    -0.550536036306E+03    0.25727E+01   -0.21162E+01 53370   0.445E+01    0.180E+01
DAV:  11    -0.552164662201E+03   -0.16286E+01   -0.66185E+00 54675   0.202E+01    0.172E+01
DAV:  12    -0.552646484895E+03   -0.48182E+00   -0.23284E+00 51495   0.149E+01    0.150E+01
DAV:  13    -0.554500836889E+03   -0.18544E+01   -0.22955E+00 49515   0.295E+01    0.120E+01
DAV:  14    -0.555958205896E+03   -0.14574E+01   -0.28781E+00 53640   0.261E+01    0.900E+00
DAV:  15    -0.556795486379E+03   -0.83728E+00   -0.28562E+00 55215   0.365E+01    0.438E+00
DAV:  16    -0.557109144644E+03   -0.31366E+00   -0.82727E-01 55695   0.103E+01    0.293E+00
DAV:  17    -0.557254205024E+03   -0.14506E+00   -0.27991E-01 48375   0.151E+01    0.184E+00
DAV:  18    -0.557312425544E+03   -0.58221E-01   -0.15278E-01 55785   0.607E+00    0.135E+00
DAV:  19    -0.557348788467E+03   -0.36363E-01   -0.11052E-01 55245   0.713E+00    0.831E-01
DAV:  20    -0.557358545229E+03   -0.97568E-02   -0.68614E-02 55815   0.332E+00    0.588E-01
DAV:  21    -0.557362956845E+03   -0.44116E-02   -0.28370E-02 53550   0.328E+00    0.409E-01
DAV:  22    -0.557367561981E+03   -0.46051E-02   -0.24769E-02 55530   0.189E+00    0.332E-01
DAV:  23    -0.557370298657E+03   -0.27367E-02   -0.14483E-02 53565   0.158E+00    0.269E-01
DAV:  24    -0.557372855770E+03   -0.25571E-02   -0.13045E-02 50730   0.142E+00    0.207E-01
DAV:  25    -0.557374619366E+03   -0.17636E-02   -0.11697E-02 52395   0.141E+00    0.171E-01
DAV:  26    -0.557375591828E+03   -0.97246E-03   -0.50567E-03 52815   0.896E-01    0.123E-01
DAV:  27    -0.557375981547E+03   -0.38972E-03   -0.13048E-03 43140   0.539E-01    0.927E-02
DAV:  28    -0.557376360565E+03   -0.37902E-03   -0.98815E-04 31590   0.413E-01    0.709E-02
DAV:  29    -0.557376610135E+03   -0.24957E-03   -0.72647E-04 32085   0.262E-01    0.622E-02
DAV:  30    -0.557376806789E+03   -0.19665E-03   -0.43358E-04 26580   0.218E-01    0.535E-02
DAV:  31    -0.557377052286E+03   -0.24550E-03   -0.72365E-04 24240   0.276E-01    0.493E-02
DAV:  32    -0.557377271336E+03   -0.21905E-03   -0.85062E-04 31860   0.234E-01    0.450E-02
DAV:  33    -0.557377471958E+03   -0.20062E-03   -0.85902E-04 26895   0.281E-01    0.396E-02
DAV:  34    -0.557377640754E+03   -0.16880E-03   -0.16428E-03 30210   0.412E-01    0.350E-02
DAV:  35    -0.557377906836E+03   -0.26608E-03   -0.24279E-03 38445   0.353E-01    0.326E-02
DAV:  36    -0.557378083278E+03   -0.17644E-03   -0.81755E-04 34650   0.140E-01    0.306E-02
DAV:  37    -0.557378100424E+03   -0.17146E-04   -0.60750E-05 22290   0.789E-02
   1 F= -.55737810E+03 E0= -.55737810E+03  d E =-.437584E-16  mag=    35.0002
```

Transport needs the bands' slopes within a few kT of each edge, which a uniform mesh smooths over where a valley is narrow. So the levels were found on an 8×8×2 mesh. No band bends sharply enough near an edge to need a finer spacing there. The mesh has 68 distinct k-points. 21 valence and 21 conduction levels come within 1.2 eV of the edges, and BoltzTraP2 fitted each by a Fourier series that reaches 102 Å in real space. The density, the levels and the fit took 18084 s on 60 CPUs (Intel Xeon).

These are the levels in eV that VASP returned at those k-points, beginning with the nearest to either edge. V1 is the highest valence level and C1 the lowest conduction level.

| k | V3 | V2 | V1 | C1 | C2 | C3 |
| --- | --- | --- | --- | --- | --- | --- |
| (0, 0.5, 0.5) | 1.7154 | 1.8015 | 2.0151 | 3.6098 | 3.6189 | 3.8769 |
| (0, 0.5, 0) | 1.7154 | 1.8014 | 2.0150 | 3.6098 | 3.6189 | 3.8769 |
| (0.375, 0.375, 0) | 1.6988 | 1.9013 | 1.9888 | 3.5921 | 3.7274 | 3.8394 |
| (0.375, 0.375, 0.5) | 1.6988 | 1.9013 | 1.9888 | 3.5921 | 3.7273 | 3.8394 |
| (0.5, 0.375, 0) | 1.6454 | 1.9451 | 1.9807 | 3.5925 | 3.7911 | 3.8357 |
| (0.5, 0.375, 0.5) | 1.6454 | 1.9451 | 1.9807 | 3.5925 | 3.7911 | 3.8357 |
| (0.5, 0.5, 0) | 1.6153 | 1.9524 | 1.9768 | 3.5930 | 3.8078 | 3.8285 |
| (0.5, 0.5, 0.5) | 1.6153 | 1.9524 | 1.9768 | 3.5930 | 3.8079 | 3.8285 |
| (0.125, 0.375, 0) | 1.7413 | 1.7839 | 2.0089 | 3.6184 | 3.6376 | 3.8873 |
| (0.125, 0.375, 0.5) | 1.7412 | 1.7839 | 2.0089 | 3.6184 | 3.6376 | 3.8873 |
| (0.125, 0.5, 0) | 1.7599 | 1.7894 | 2.0087 | 3.6192 | 3.6371 | 3.8585 |
| (0.125, 0.5, 0.5) | 1.7599 | 1.7894 | 2.0087 | 3.6192 | 3.6371 | 3.8585 |
| (0.375, 0.5, 0.5) | 1.6798 | 1.9248 | 1.9818 | 3.5998 | 3.7803 | 3.8281 |
| (0.375, 0.5, 0) | 1.6798 | 1.9248 | 1.9818 | 3.5999 | 3.7803 | 3.8281 |
| (0.25, 0.375, 0) | 1.7456 | 1.8153 | 2.0025 | 3.6007 | 3.6632 | 3.8543 |
| (0.25, 0.375, 0.5) | 1.7457 | 1.8153 | 2.0025 | 3.6007 | 3.6633 | 3.8543 |
| (0.5, 0.25, 0) | 1.6709 | 1.9292 | 1.9860 | 3.6011 | 3.7738 | 3.8425 |
| (0.5, 0.25, 0.5) | 1.6709 | 1.9292 | 1.9860 | 3.6011 | 3.7737 | 3.8425 |
| (0, 0.375, 0) | 1.7442 | 1.8062 | 2.0022 | 3.6468 | 3.6572 | 3.8959 |
| (0, 0.375, 0.5) | 1.7442 | 1.8062 | 2.0022 | 3.6468 | 3.6573 | 3.8959 |
| (0.375, 0.25, 0) | 1.6983 | 1.8864 | 1.9891 | 3.6040 | 3.7340 | 3.8519 |
| (0.375, 0.25, 0.5) | 1.6983 | 1.8864 | 1.9891 | 3.6040 | 3.7340 | 3.8519 |
| (0.25, 0.5, 0) | 1.7470 | 1.8503 | 1.9949 | 3.6133 | 3.7078 | 3.8344 |
| (0.25, 0.5, 0.5) | 1.7470 | 1.8503 | 1.9949 | 3.6133 | 3.7077 | 3.8344 |
| (0.25, 0.25, 0) | 1.7369 | 1.8126 | 1.9948 | 3.6210 | 3.7132 | 3.8983 |
| (0.25, 0.25, 0.5) | 1.7369 | 1.8126 | 1.9948 | 3.6210 | 3.7132 | 3.8983 |
| (0.375, −0.375, 0) | 1.6643 | 1.9384 | 1.9766 | 3.6112 | 3.8102 | 3.8332 |
| (0.375, −0.375, 0.5) | 1.6643 | 1.9384 | 1.9766 | 3.6112 | 3.8102 | 3.8332 |
| (0.125, 0.25, 0) | 1.7698 | 1.7855 | 1.9891 | 3.6606 | 3.7138 | 3.9440 |
| (0.125, 0.25, 0.5) | 1.7698 | 1.7856 | 1.9891 | 3.6606 | 3.7138 | 3.9440 |
| (0.125, −0.375, 0) | 1.7959 | 1.8119 | 1.9883 | 3.6593 | 3.7125 | 3.8711 |
| (0.125, −0.375, 0.5) | 1.7959 | 1.8119 | 1.9883 | 3.6593 | 3.7125 | 3.8711 |
| (0.375, −0.25, 0) | 1.6605 | 1.9259 | 1.9829 | 3.6199 | 3.8064 | 3.8592 |
| (0.375, −0.25, 0.5) | 1.6605 | 1.9259 | 1.9829 | 3.6199 | 3.8064 | 3.8591 |
| (0.5, 0.125, 0) | 1.6592 | 1.9194 | 1.9851 | 3.6221 | 3.8083 | 3.8387 |
| (0.5, 0.125, 0.5) | 1.6592 | 1.9194 | 1.9851 | 3.6221 | 3.8083 | 3.8387 |
| (0.375, −0.125, 0) | 1.6685 | 1.9079 | 1.9840 | 3.6321 | 3.8141 | 3.8842 |
| (0.375, −0.125, 0.5) | 1.6685 | 1.9079 | 1.9840 | 3.6322 | 3.8141 | 3.8842 |
| (0.375, 0.125, 0) | 1.6791 | 1.8882 | 1.9836 | 3.6280 | 3.7981 | 3.8679 |
| (0.375, 0.125, 0.5) | 1.6791 | 1.8882 | 1.9836 | 3.6280 | 3.7981 | 3.8679 |
| (0.5, 0, 0) | 1.6455 | 1.9181 | 1.9825 | 3.6341 | 3.8341 | 3.8353 |
| (0.5, 0, 0.5) | 1.6455 | 1.9181 | 1.9825 | 3.6341 | 3.8340 | 3.8354 |
| (0.375, 0, 0) | 1.6681 | 1.8973 | 1.9806 | 3.6394 | 3.8294 | 3.8851 |
| (0.375, 0, 0.5) | 1.6681 | 1.8973 | 1.9806 | 3.6394 | 3.8295 | 3.8851 |
| (0.25, 0.125, 0) | 1.7319 | 1.8346 | 1.9789 | 3.6550 | 3.7867 | 3.9489 |
| (0.25, 0.125, 0.5) | 1.7319 | 1.8346 | 1.9789 | 3.6550 | 3.7867 | 3.9489 |
| (0.25, −0.375, 0) | 1.7449 | 1.8899 | 1.9771 | 3.6406 | 3.7777 | 3.8460 |
| (0.25, −0.375, 0.5) | 1.7449 | 1.8899 | 1.9771 | 3.6406 | 3.7777 | 3.8460 |
| (0, 0.25, 0.5) | 1.7912 | 1.8137 | 1.9741 | 3.6997 | 3.7326 | 3.9496 |
| (0, 0.25, 0) | 1.7913 | 1.8137 | 1.9740 | 3.6997 | 3.7325 | 3.9496 |
| (0.25, 0, 0) | 1.7344 | 1.8594 | 1.9675 | 3.6740 | 3.8106 | 3.9718 |
| (0.25, 0, 0.5) | 1.7344 | 1.8594 | 1.9675 | 3.6740 | 3.8106 | 3.9718 |
| (0.25, −0.25, 0) | 1.7422 | 1.9025 | 1.9645 | 3.6612 | 3.8034 | 3.8844 |
| (0.25, −0.25, 0.5) | 1.7422 | 1.9025 | 1.9645 | 3.6612 | 3.8034 | 3.8844 |
| (0.25, −0.125, 0) | 1.7385 | 1.8833 | 1.9641 | 3.6728 | 3.8040 | 3.9391 |
| (0.25, −0.125, 0.5) | 1.7385 | 1.8832 | 1.9641 | 3.6728 | 3.8041 | 3.9391 |
| (0.125, 0.125, 0) | 1.7908 | 1.8073 | 1.9638 | 3.7040 | 3.7709 | 3.9823 |
| (0.125, 0.125, 0.5) | 1.7908 | 1.8073 | 1.9638 | 3.7040 | 3.7709 | 3.9823 |
| (0.125, −0.25, 0) | 1.7992 | 1.8499 | 1.9615 | 3.6983 | 3.7690 | 3.9181 |
| (0.125, −0.25, 0.5) | 1.7992 | 1.8499 | 1.9615 | 3.6984 | 3.7690 | 3.9181 |
| (0, 0.125, 0) | 1.8151 | 1.8232 | 1.9465 | 3.7330 | 3.7632 | 3.9617 |
| (0, 0.125, 0.5) | 1.8150 | 1.8232 | 1.9465 | 3.7331 | 3.7632 | 3.9616 |
| (0.125, 0, 0.5) | 1.7956 | 1.8353 | 1.9458 | 3.7214 | 3.7801 | 3.9605 |
| (0.125, 0, 0) | 1.7956 | 1.8353 | 1.9457 | 3.7213 | 3.7801 | 3.9605 |
| (0.125, −0.125, 0) | 1.7986 | 1.8549 | 1.9435 | 3.7175 | 3.7792 | 3.9563 |
| (0.125, −0.125, 0.5) | 1.7986 | 1.8549 | 1.9435 | 3.7177 | 3.7791 | 3.9563 |
| (0, 0, 0) | 1.8172 | 1.8310 | 1.9333 | 3.7404 | 3.7633 | 3.9436 |
| (0, 0, 0.5) | 1.8171 | 1.8310 | 1.9333 | 3.7408 | 3.7631 | 3.9437 |

BoltzTraP2 returned 2.0151 eV for the valence band's top and 3.5905 eV for the conduction band's bottom. Their difference is a gap of 1.575 eV, against 0.386 eV in the run that relaxed the cell, which had rVV10 and other settings, and no Hubbard term. The gap is left as it is, with no hybrid's correction.

A series can swing between its points, so 40 further k-points beside the edges were calculated and kept out of the fit:

| k | V1 calculated | V1 fitted | C1 calculated | C1 fitted |
| --- | --- | --- | --- | --- |
| (0.009, 0.488, 0.021) | 2.0150 | 2.0149 | 3.6101 | 3.6100 |
| (0.006, −0.487, −0.056) | 2.0148 | 2.0147 | 3.6108 | 3.6107 |
| (−0.024, −0.464, 0.141) | 2.0144 | 2.0144 | 3.6123 | 3.6119 |
| (−0.044, −0.405, −0.113) | 2.0101 | 2.0101 | 3.6273 | 3.6245 |
| (0.009, 0.488, −0.479) | 2.0150 | 2.0150 | 3.6101 | 3.6100 |
| (0.006, −0.487, 0.444) | 2.0148 | 2.0148 | 3.6108 | 3.6107 |
| (−0.024, −0.464, −0.359) | 2.0144 | 2.0144 | 3.6123 | 3.6119 |
| (−0.044, −0.405, 0.387) | 2.0101 | 2.0101 | 3.6273 | 3.6245 |
| (0.134, 0.363, 0.021) | 2.0077 | 2.0077 | 3.6193 | 3.6197 |
| (0.131, 0.388, −0.056) | 2.0099 | 2.0099 | 3.6148 | 3.6147 |
| (0.101, 0.411, 0.141) | 2.0118 | 2.0117 | 3.6165 | 3.6146 |
| (0.081, 0.47, −0.113) | 2.0135 | 2.0135 | 3.6156 | 3.6118 |
| (0.134, 0.363, −0.479) | 2.0077 | 2.0077 | 3.6192 | 3.6197 |
| (0.131, 0.388, 0.444) | 2.0099 | 2.0099 | 3.6148 | 3.6147 |
| (0.101, 0.411, −0.359) | 2.0118 | 2.0117 | 3.6165 | 3.6146 |
| (0.081, 0.47, 0.387) | 2.0136 | 2.0135 | 3.6156 | 3.6118 |
| (0.134, 0.488, 0.021) | 2.0090 | 2.0090 | 3.6166 | 3.6168 |
| (0.131, −0.487, −0.056) | 2.0067 | 2.0067 | 3.6222 | 3.6227 |
| (0.101, −0.464, 0.141) | 2.0069 | 2.0069 | 3.6278 | 3.6276 |
| (0.081, −0.405, −0.113) | 1.9994 | 1.9994 | 3.6468 | 3.6473 |
| (0.384, 0.363, 0.021) | 1.9882 | 1.9884 | 3.5919 | 3.5919 |
| (0.381, 0.388, −0.056) | 1.9876 | 1.9877 | 3.5919 | 3.5919 |
| (0.351, 0.411, 0.141) | 1.9900 | 1.9898 | 3.5943 | 3.5941 |
| (0.331, 0.47, −0.113) | 1.9885 | 1.9883 | 3.6009 | 3.6007 |
| (0.384, 0.363, −0.479) | 1.9882 | 1.9884 | 3.5919 | 3.5919 |
| (0.381, 0.388, 0.444) | 1.9876 | 1.9877 | 3.5919 | 3.5919 |
| (0.351, 0.411, −0.359) | 1.9900 | 1.9898 | 3.5943 | 3.5941 |
| (0.331, 0.47, 0.387) | 1.9885 | 1.9883 | 3.6009 | 3.6007 |
| (−0.491, 0.363, 0.021) | 1.9812 | 1.9811 | 3.5934 | 3.5934 |
| (−0.494, 0.388, −0.056) | 1.9799 | 1.9798 | 3.5929 | 3.5929 |
| (0.476, 0.411, 0.141) | 1.9796 | 1.9798 | 3.5913 | 3.5913 |
| (0.456, 0.47, −0.113) | 1.9782 | 1.9783 | 3.5928 | 3.5928 |
| (−0.491, 0.363, −0.479) | 1.9812 | 1.9811 | 3.5934 | 3.5934 |
| (−0.494, 0.388, 0.444) | 1.9799 | 1.9798 | 3.5929 | 3.5929 |
| (0.476, 0.411, −0.359) | 1.9796 | 1.9798 | 3.5913 | 3.5913 |
| (0.456, 0.47, 0.387) | 1.9782 | 1.9783 | 3.5928 | 3.5928 |
| (−0.491, 0.488, 0.021) | 1.9768 | 1.9768 | 3.5931 | 3.5931 |
| (−0.494, −0.487, −0.056) | 1.9769 | 1.9769 | 3.5930 | 3.5929 |
| (0.476, −0.464, 0.141) | 1.9770 | 1.9769 | 3.5939 | 3.5938 |
| (0.456, −0.405, −0.113) | 1.9784 | 1.9780 | 3.5964 | 3.5963 |

Over all the bands, weighted by how near each level is to its edge, the root mean square miss is 1.0 meV. The series overshoots the calculated edges by 2 meV at most.

#### Valleys and band edges

A valley is a minimum of a band's distance from the gap. Minima with a barrier of under 15 meV between them count as one valley, which is placed at a point of symmetry if it holds one, and its depth is that of its lowest point. These lie within 0.3 eV of their edge. Copies are those that symmetry makes, less any that are joined in that way, and more copies or bands hold more carriers at the same energy. Each band here holds one electron to a cell, since the two spins are counted apart.

| Carriers | k | Depth (eV) | Copies | Bands |
| --- | --- | --- | --- | --- |
| holes | (0, 0.5, 0.5) | 0.000 | 1 | 1 |
| holes | (0.5, 0.5, 0.5) | 0.063 | 1 | 1 |
| holes | (0, 0, 0) | 0.198 | 1 | 1 |
| electrons | (0.5, 0.5, 0.5) | 0.000 | 1 | 1 |
| electrons | (0, 0.5, 0.5) | 0.028 | 1 | 1 |
| electrons | (0.5, 0.5, 0.5) | 0.237 | 1 | 1 |

The highest valence band is 0.08 eV wide among the calculated points, and the lowest conduction band 0.15 eV.

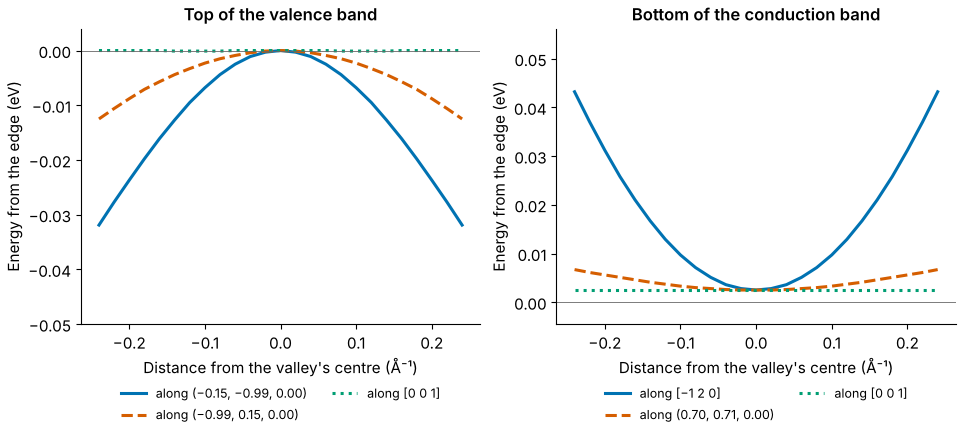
The interpolated bands of ordering F2-957 of Zn5Fe5Co5Br24O3 (F2) near each edge, in r²SCAN+U, along the three principal axes of that side's conductivity. Thick lines are the band at the edge, and thin ones any of the next three that come into view. The two panels have their own scales.

The band at the holes' edge, in eV from that edge, through k = (0, 0.5, 0.5):

| Distance (Å⁻¹) | Along (−0.15, −0.99, 0.00) | Along (−0.99, 0.15, 0.00) | Along [0 0 1] |
| --- | --- | --- | --- |
| −0.24 | −0.0319 | −0.0125 | 0.0000 |
| −0.22 | −0.0277 | −0.0106 | 0.0000 |
| −0.20 | −0.0237 | −0.0088 | 0.0000 |
| −0.18 | −0.0198 | −0.0071 | 0.0000 |
| −0.16 | −0.0161 | −0.0057 | 0.0000 |
| −0.14 | −0.0127 | −0.0044 | −0.0001 |
| −0.12 | −0.0095 | −0.0033 | −0.0001 |
| −0.10 | −0.0068 | −0.0023 | −0.0001 |
| −0.08 | −0.0044 | −0.0015 | −0.0001 |
| −0.06 | −0.0025 | −0.0009 | 0.0000 |
| −0.04 | −0.0011 | −0.0004 | 0.0000 |
| −0.02 | −0.0003 | −0.0001 | 0.0000 |
| 0.00 | 0.0000 | 0.0000 | 0.0000 |
| 0.02 | −0.0003 | −0.0001 | 0.0000 |
| 0.04 | −0.0011 | −0.0004 | 0.0000 |
| 0.06 | −0.0025 | −0.0009 | 0.0000 |
| 0.08 | −0.0044 | −0.0015 | −0.0001 |
| 0.10 | −0.0068 | −0.0023 | −0.0001 |
| 0.12 | −0.0095 | −0.0033 | −0.0001 |
| 0.14 | −0.0127 | −0.0044 | −0.0001 |
| 0.16 | −0.0161 | −0.0057 | 0.0000 |
| 0.18 | −0.0198 | −0.0071 | 0.0000 |
| 0.20 | −0.0237 | −0.0088 | 0.0000 |
| 0.22 | −0.0277 | −0.0106 | 0.0000 |
| 0.24 | −0.0319 | −0.0125 | 0.0000 |

Its rise is its mean move away from the gap at ±0.04 Å⁻¹, and a parabola has m/mₑ = 3.81 eV Å² × k² over that rise. These masses are the fitted series' at this one point, and the next section's average over all the warm carriers. A rise that is smaller than the fit's miss of 1.0 meV gives only a rough one.

| Along | Rise (meV) | Mass (mₑ) |
| --- | --- | --- |
| (−0.15, −0.99, 0.00) | 1.10 | 5.5 |
| (−0.99, 0.15, 0.00) | 0.40 | 15 |
| [0 0 1] | 0.00 | flat |

The band at the electrons' edge, in eV from that edge, through k = (0.5, 0.5, 0.5):

| Distance (Å⁻¹) | Along [−1 2 0] | Along (0.70, 0.71, 0.00) | Along [0 0 1] |
| --- | --- | --- | --- |
| −0.24 | 0.0432 | 0.0067 | 0.0025 |
| −0.22 | 0.0370 | 0.0061 | 0.0025 |
| −0.20 | 0.0312 | 0.0056 | 0.0025 |
| −0.18 | 0.0258 | 0.0051 | 0.0025 |
| −0.16 | 0.0210 | 0.0046 | 0.0025 |
| −0.14 | 0.0167 | 0.0041 | 0.0025 |
| −0.12 | 0.0129 | 0.0037 | 0.0025 |
| −0.10 | 0.0097 | 0.0033 | 0.0025 |
| −0.08 | 0.0071 | 0.0030 | 0.0025 |
| −0.06 | 0.0051 | 0.0028 | 0.0025 |
| −0.04 | 0.0036 | 0.0026 | 0.0025 |
| −0.02 | 0.0028 | 0.0025 | 0.0025 |
| 0.00 | 0.0025 | 0.0025 | 0.0025 |
| 0.02 | 0.0028 | 0.0025 | 0.0025 |
| 0.04 | 0.0036 | 0.0026 | 0.0025 |
| 0.06 | 0.0051 | 0.0028 | 0.0025 |
| 0.08 | 0.0071 | 0.0030 | 0.0025 |
| 0.10 | 0.0097 | 0.0033 | 0.0025 |
| 0.12 | 0.0129 | 0.0037 | 0.0025 |
| 0.14 | 0.0167 | 0.0041 | 0.0025 |
| 0.16 | 0.0210 | 0.0046 | 0.0025 |
| 0.18 | 0.0258 | 0.0051 | 0.0025 |
| 0.20 | 0.0312 | 0.0056 | 0.0025 |
| 0.22 | 0.0370 | 0.0061 | 0.0025 |
| 0.24 | 0.0432 | 0.0067 | 0.0025 |

Its rises and masses are found in the same way.

| Along | Rise (meV) | Mass (mₑ) |
| --- | --- | --- |
| [−1 2 0] | 1.10 | 5.5 |
| (0.70, 0.71, 0.00) | 0.10 | flat |
| [0 0 1] | 0.00 | flat |

#### Effective masses

The mass that counts for conduction averages over every valley and band that the carriers occupy. With one time τ between collisions, σ = ne²τ/m, so the calculated σ/τ and n give the tensor 1/m without any knowledge of τ.

For holes at 300 K, BoltzTraP2 returned these densities and conductivities, with σ/τ in 10¹⁶ S/(m s):

| Fermi level into the band (eV) | Holes per cm³ | xx | xy | xz | yy | yz | zz |
| --- | --- | --- | --- | --- | --- | --- | --- |
| −0.260 | 1.41×10¹⁶ | 0.0012 | 0.0001 | 0.0000 | 0.0019 | 0.0000 | 0.0000 |
| −0.240 | 3.05×10¹⁶ | 0.0026 | 0.0002 | 0.0000 | 0.0040 | 0.0000 | 0.0000 |
| −0.220 | 6.61×10¹⁶ | 0.0056 | 0.0005 | 0.0000 | 0.0088 | 0.0000 | 0.0000 |
| −0.200 | 1.43×10¹⁷ | 0.0121 | 0.0011 | 0.0000 | 0.0190 | 0.0000 | 0.0000 |
| −0.180 | 3.11×10¹⁷ | 0.0261 | 0.0024 | 0.0000 | 0.0411 | 0.0000 | 0.0000 |
| −0.160 | 6.73×10¹⁷ | 0.0566 | 0.0051 | 0.0000 | 0.0890 | 0.0000 | 0.0000 |
| −0.140 | 1.46×10¹⁸ | 0.1226 | 0.0110 | 0.0000 | 0.1927 | 0.0000 | 0.0000 |
| −0.120 | 3.15×10¹⁸ | 0.2651 | 0.0239 | 0.0000 | 0.4159 | 0.0000 | 0.0000 |
| −0.100 | 6.80×10¹⁸ | 0.5718 | 0.0517 | 0.0000 | 0.8937 | 0.0000 | 0.0000 |
| −0.080 | 1.46×10¹⁹ | 1.2262 | 0.1111 | 0.0000 | 1.9011 | 0.0000 | 0.0000 |
| −0.060 | 3.09×10¹⁹ | 2.5988 | 0.2372 | 0.0000 | 3.9611 | 0.0000 | 0.0000 |
| −0.040 | 6.41×10¹⁹ | 5.3830 | 0.4979 | 0.0000 | 7.9180 | 0.0000 | 0.0001 |

Between those rows, the 1.0×10¹⁷ holes per cm³ of a net doping of 10¹⁷ have this σ/τ, in the same unit:

```
    0.008415     0.000758     0.000000
    0.000758     0.013242     0.000000
    0.000000     0.000000     0.000000
```

Dividing by ne²/mₑ = 0.2818, also in that unit, gives 1/m in 1/mₑ:

```
    0.02986     0.00269     0.00000
    0.00269     0.04699     0.00000
    0.00000     0.00000     0.00000
```

Its principal masses are 21 along (0.15, 0.99, 0.00), over 30 along (0.99, −0.15, 0.00) and over 30 along [0 0 1]. The conductivity mass of grains side by side is their harmonic mean, 39.0 mₑ, which says only that the band is flat and its carriers are localised. The Fermi level lies 0.209 eV from the edge, inside the gap, where one parabolic band of free electrons would hold 7.65×10¹⁵ per cm³. The density-of-states mass is therefore (1.00×10¹⁷/7.65×10¹⁵)^(2/3) = 5.55 mₑ.

With four different tenths of the k-points left out of the fit, though never the two at the edges, the conductivity mass is 39.10, 39.13, 39.02 and 39.09. Its largest change, 0.096 mₑ, is taken as the error from the sampling.

For electrons at 300 K, BoltzTraP2 returned these densities and conductivities, with σ/τ in 10¹⁶ S/(m s):

| Fermi level into the band (eV) | Electrons per cm³ | xx | xy | xz | yy | yz | zz |
| --- | --- | --- | --- | --- | --- | --- | --- |
| −0.265 | 1.06×10¹⁶ | 0.0035 | −0.0009 | 0.0000 | 0.0035 | 0.0000 | 0.0000 |
| −0.245 | 2.29×10¹⁶ | 0.0076 | −0.0020 | 0.0000 | 0.0075 | 0.0000 | 0.0000 |
| −0.225 | 4.97×10¹⁶ | 0.0165 | −0.0044 | 0.0000 | 0.0163 | 0.0000 | 0.0000 |
| −0.205 | 1.08×10¹⁷ | 0.0357 | −0.0094 | 0.0000 | 0.0354 | 0.0000 | 0.0000 |
| −0.185 | 2.33×10¹⁷ | 0.0773 | −0.0205 | 0.0000 | 0.0768 | 0.0000 | 0.0000 |
| −0.165 | 5.05×10¹⁷ | 0.1676 | −0.0443 | 0.0000 | 0.1664 | 0.0000 | 0.0000 |
| −0.145 | 1.09×10¹⁸ | 0.3628 | −0.0959 | 0.0000 | 0.3603 | 0.0000 | 0.0000 |
| −0.125 | 2.37×10¹⁸ | 0.7842 | −0.2071 | 0.0000 | 0.7792 | 0.0000 | 0.0000 |
| −0.105 | 5.11×10¹⁸ | 1.6903 | −0.4455 | 0.0000 | 1.6813 | 0.0000 | 0.0000 |
| −0.085 | 1.10×10¹⁹ | 3.6193 | −0.9493 | 0.0000 | 3.6086 | 0.0000 | 0.0000 |
| −0.065 | 2.32×10¹⁹ | 7.6454 | −1.9850 | 0.0000 | 7.6595 | 0.0000 | 0.0001 |
| −0.045 | 4.81×10¹⁹ | 15.7169 | −3.9945 | 0.0000 | 15.8971 | 0.0000 | 0.0001 |
| −0.025 | 9.55×10¹⁹ | 30.7251 | −7.4792 | 0.0000 | 31.6218 | 0.0000 | 0.0002 |

Between those rows, the 1.0×10¹⁷ electrons per cm³ of a net doping of 10¹⁷ have this σ/τ, in the same unit:

```
    0.033162    -0.008775     0.000000
   -0.008775     0.032921     0.000000
    0.000000     0.000000     0.000000
```

Dividing by ne²/mₑ = 0.2818, also in that unit, gives 1/m in 1/mₑ:

```
    0.11768    -0.03114     0.00000
   -0.03114     0.11682     0.00000
    0.00000     0.00000     0.00000
```

Its principal masses are 6.7 along [1 −2 0], 12 along (0.70, 0.71, 0.00) and over 30 along [0 0 1]. The conductivity mass of grains side by side is their harmonic mean, 12.8 mₑ. The Fermi level lies 0.207 eV from the edge, inside the gap, where one parabolic band of free electrons would hold 8.25×10¹⁵ per cm³. The density-of-states mass is therefore (1.00×10¹⁷/8.25×10¹⁵)^(2/3) = 5.28 mₑ.

With four different tenths of the k-points left out of the fit, though never the two at the edges, the conductivity mass is 12.79, 12.79, 12.83 and 12.80. Its largest change, 0.033 mₑ, is taken as the error from the sampling. BoltzTraP2's four fits and sums, for both carriers, took 26 s on 4 CPUs (AMD EPYC).

Hotter carriers reach further from the edge, where a band is no longer a parabola and other valleys begin:

| Carriers | T (K) | Lightest | Middle | Heaviest | Conductivity mass | Density-of-states mass |
| --- | --- | --- | --- | --- | --- | --- |
| holes | 300 | 21.1 | over 30 | over 30 | over 30 | 5.55 |
| holes | 600 | 23.7 | over 30 | over 30 | over 30 | 4.26 |
| holes | 900 | 21.1 | over 30 | over 30 | over 30 | 3.53 |
| electrons | 300 | 6.74 | 11.6 | over 30 | 12.8 | 5.28 |
| electrons | 600 | 8.82 | 12.7 | over 30 | 15.6 | 3.88 |
| electrons | 900 | 11.3 | 15.5 | over 30 | 19.6 | 3.25 |

#### The undoped crystal

A band holds carriers as N = 2(m kT/2πħ²)^(3/2) levels at its edge would, with m the density-of-states mass above. Heat then excites nᵢ = √(N_c N_v) exp(−E_g/2kT) of each kind. The gap is 1.575 eV, as these bands have it, and is kept at its value for atoms at rest.

| T (K) | N_c (per cm³) | N_v (per cm³) | E_g/2kT | nᵢ (per cm³) | Fermi level above the valence top (eV) |
| --- | --- | --- | --- | --- | --- |
| 300 | 3.04×10²⁰ | 3.28×10²⁰ | 30.47 | 1.85×10⁷ | 0.789 |
| 600 | 5.41×10²⁰ | 6.25×10²⁰ | 15.24 | 1.41×10¹⁴ | 0.791 |
| 900 | 7.63×10²⁰ | 8.64×10²⁰ | 10.16 | 3.15×10¹⁶ | 0.792 |

#### Limits

A mass's error bar is its largest change when a tenth of the k-points is left out of the fit. That covers the sampling alone, and not the functional or the model. U − J is 2.1 eV on Fe d, as fixed by matching HSE06's moment in this compound; 2.3 eV on Co d, as fixed by matching HSE06's moment in this compound. For F2-407: The moments were started parallel, which needn't be the lowest order, and the cell ended with 35.0 μB. That state is kept at every temperature. That parts the two spins' edges by 709 meV for holes and 751 meV for electrons. For F2-957: The moments were started parallel, which needn't be the lowest order, and the cell ended with 35.0 μB. That state is kept at every temperature. That parts the two spins' edges by 685 meV for holes and 926 meV for electrons. Once heat disorders the moments both spins would count alike, which can double a band's effective density of states and add up to (k/e) ln 2 to the size of its Seebeck coefficient. Any open shell's filling is the one in which the run settled, and wasn't compared with others. No Boltzmann mobility is given. Moments that heat has disordered would scatter the carriers and change their bands, which this calculation leaves out. Whether the crystal can be doped is a question for its defects.

## Thermoelectric transport

The bands are VASP's, in r²SCAN, with a Hubbard U where the polymorph has one.

### Thermoelectric transport in Zn5Fe5Co5Br24O3 (F2)

State F2-407 stands for 94% of the polymorph at 300 K. Values are also given for F2-957, which has no share of its own. The bands, and any rates of scattering, are those of the calculation of the carriers.

### Ordering F2-407

#### From the bands alone

The Seebeck coefficient S is the mean entropy that a carrier takes with it, over its charge. It depends on how the time between collisions changes with energy, and not on its size, so with few carriers, all of one kind, the bands nearly settle it. Rigid bands are filled to each doping. Two simple models show how much it hangs on the scattering: one time for all carriers, and a rate in proportion to the density of states, as sound waves give. σ/τ is the conductivity for each second of that one time. A mean S is tr(σS)/tr σ, in which each direction counts by its conductivity, so off-diagonal terms can put it outside the three entries shown. The second model's rate can turn the sign of S, which is that model's doing and no prediction. Where heat excites about as many carriers as the doping gives, electrons and holes cancel in S, which then hangs on the gap and on the ratio of their times.

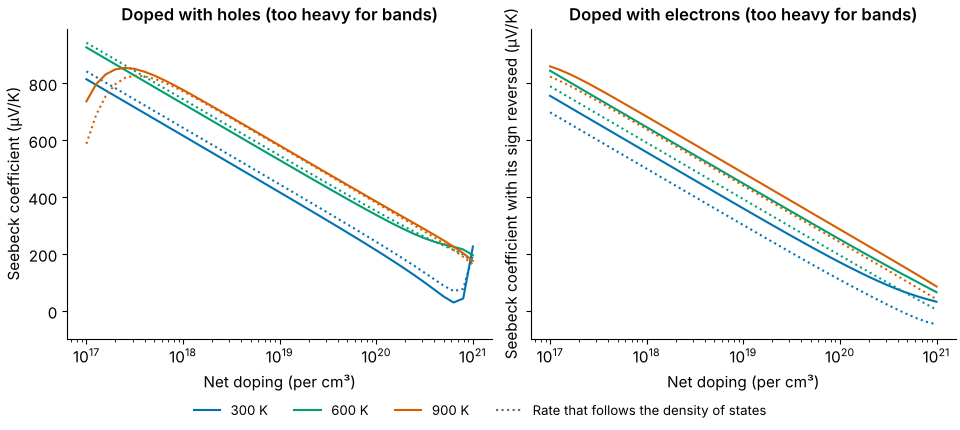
The Seebeck coefficient of ordering F2-407 of Zn5Fe5Co5Br24O3 (F2) from its bands alone, for grains side by side. Solid lines give every carrier the same time between collisions, and dotted ones a rate of scattering in proportion to the density of states. Where the carriers are too heavy for bands, the values are only formal.

With holes, which are too heavy for band transport, so that these are formal values, BoltzTraP2's sums give the following, with S in μV/K:

| T (K) | Net doping per cm³ | Fermi level into the band (eV) | S xx | S yy | S zz | Mean S | Mean S in the second model | σ/τ (S/(m s)) |
| --- | --- | --- | --- | --- | --- | --- | --- | --- |
| 300 | 10¹⁷ | −0.221 | +813 | +822 | +811 | +815 | +843 | 3.40×10¹³ |
| 300 | 3×10¹⁷ | −0.193 | +719 | +727 | +716 | +720 | +748 | 1.02×10¹⁴ |
| 300 | 10¹⁸ | −0.162 | +615 | +623 | +612 | +617 | +644 | 3.40×10¹⁴ |
| 300 | 3×10¹⁸ | −0.133 | +520 | +529 | +518 | +522 | +550 | 1.02×10¹⁵ |
| 300 | 10¹⁹ | −0.102 | +416 | +424 | +413 | +418 | +446 | 3.38×10¹⁵ |
| 300 | 3×10¹⁹ | −0.073 | +320 | +328 | +318 | +322 | +350 | 9.99×10¹⁵ |
| 300 | 10²⁰ | −0.039 | +212 | +219 | +210 | +214 | +243 | 3.17×10¹⁶ |
| 300 | 3×10²⁰ | −0.003 | +107 | +107 | +104 | +106 | +140 | 7.99×10¹⁶ |
| 300 | 10²¹ | +0.102 | +248 | +55 | +249 | +227 | +197 | 1.57×10¹⁷ |
| 600 | 10¹⁷ | −0.460 | +945 | +877 | +960 | +927 | +943 | 2.83×10¹³ |
| 600 | 3×10¹⁷ | −0.404 | +850 | +782 | +866 | +832 | +849 | 8.49×10¹³ |
| 600 | 10¹⁸ | −0.341 | +747 | +678 | +762 | +728 | +745 | 2.83×10¹⁴ |
| 600 | 3×10¹⁸ | −0.284 | +652 | +584 | +668 | +634 | +650 | 8.48×10¹⁴ |
| 600 | 10¹⁹ | −0.222 | +549 | +480 | +564 | +531 | +547 | 2.82×10¹⁵ |
| 600 | 3×10¹⁹ | −0.164 | +455 | +386 | +471 | +437 | +453 | 8.44×10¹⁵ |
| 600 | 10²⁰ | −0.098 | +357 | +283 | +374 | +338 | +351 | 2.78×10¹⁶ |
| 600 | 3×10²⁰ | −0.030 | +278 | +196 | +300 | +259 | +265 | 8.22×10¹⁶ |
| 600 | 10²¹ | +0.094 | +196 | +201 | +235 | +197 | +173 | 4.13×10¹⁷ |
| 900 | 10¹⁷ | −0.706 | +844 | +400 | +666 | +737 | +588 | 4.07×10¹³ |
| 900 | 3×10¹⁷ | −0.624 | +873 | +773 | +951 | +852 | +826 | 1.07×10¹⁴ |
| 900 | 10¹⁸ | −0.530 | +786 | +746 | +904 | +777 | +772 | 3.50×10¹⁴ |
| 900 | 3×10¹⁸ | −0.445 | +693 | +659 | +814 | +685 | +682 | 1.05×10¹⁵ |
| 900 | 10¹⁹ | −0.351 | +589 | +556 | +712 | +582 | +579 | 3.50×10¹⁵ |
| 900 | 3×10¹⁹ | −0.265 | +495 | +462 | +618 | +488 | +484 | 1.05×10¹⁶ |
| 900 | 10²⁰ | −0.168 | +391 | +361 | +517 | +385 | +380 | 3.55×10¹⁶ |
| 900 | 3×10²⁰ | −0.070 | +296 | +276 | +429 | +292 | +284 | 1.12×10¹⁷ |
| 900 | 10²¹ | +0.073 | +173 | +193 | +331 | +177 | +164 | 4.78×10¹⁷ |

With four different tenths of the k-points left out of the fit, the mean S at 300 K and 10¹⁹ holes per cm³ is +417.5, +417.5, +417.5 and +417.6.

With electrons, which are too heavy for band transport, so that these are formal values, BoltzTraP2's sums give the following, with S in μV/K:

| T (K) | Net doping per cm³ | Fermi level into the band (eV) | S xx | S yy | S zz | Mean S | Mean S in the second model | σ/τ (S/(m s)) |
| --- | --- | --- | --- | --- | --- | --- | --- | --- |
| 300 | 10¹⁷ | −0.177 | −772 | −748 | −788 | −757 | −699 | 5.14×10¹⁴ |
| 300 | 3×10¹⁷ | −0.148 | −677 | −654 | −694 | −662 | −604 | 1.54×10¹⁵ |
| 300 | 10¹⁸ | −0.117 | −574 | −550 | −590 | −558 | −500 | 5.13×10¹⁵ |
| 300 | 3×10¹⁸ | −0.088 | −479 | −455 | −496 | −464 | −406 | 1.53×10¹⁶ |
| 300 | 10¹⁹ | −0.057 | −376 | −352 | −394 | −361 | −303 | 5.05×10¹⁶ |
| 300 | 3×10¹⁹ | −0.027 | −283 | −260 | −304 | −268 | −209 | 1.46×10¹⁷ |
| 300 | 10²⁰ | +0.010 | −185 | −163 | −217 | −171 | −110 | 4.34×10¹⁷ |
| 300 | 3×10²⁰ | +0.050 | −107 | −84 | −155 | −93 | −25 | 9.61×10¹⁷ |
| 300 | 10²¹ | +0.107 | −61 | −10 | −62 | −33 | +47 | 1.57×10¹⁸ |
| 600 | 10¹⁷ | −0.425 | −861 | −834 | −876 | −845 | −790 | 2.22×10¹⁴ |
| 600 | 3×10¹⁷ | −0.368 | −766 | −739 | −782 | −750 | −696 | 6.66×10¹⁴ |
| 600 | 10¹⁸ | −0.306 | −663 | −636 | −678 | −647 | −592 | 2.22×10¹⁵ |
| 600 | 3×10¹⁸ | −0.249 | −568 | −541 | −583 | −552 | −497 | 6.64×10¹⁵ |
| 600 | 10¹⁹ | −0.186 | −464 | −437 | −480 | −448 | −394 | 2.20×10¹⁶ |
| 600 | 3×10¹⁹ | −0.129 | −370 | −343 | −385 | −354 | −299 | 6.49×10¹⁶ |
| 600 | 10²⁰ | −0.064 | −268 | −241 | −283 | −252 | −196 | 2.04×10¹⁷ |
| 600 | 3×10²⁰ | −0.001 | −178 | −149 | −189 | −161 | −103 | 5.22×10¹⁷ |
| 600 | 10²¹ | +0.081 | −83 | −52 | −79 | −66 | −5 | 1.12×10¹⁸ |
| 900 | 10¹⁷ | −0.690 | −856 | −863 | −888 | −860 | −824 | 1.36×10¹⁴ |
| 900 | 3×10¹⁷ | −0.607 | −795 | −777 | −806 | −785 | −742 | 3.92×10¹⁴ |
| 900 | 10¹⁸ | −0.514 | −696 | −674 | −703 | −684 | −639 | 1.30×10¹⁵ |
| 900 | 3×10¹⁸ | −0.429 | −602 | −580 | −609 | −589 | −545 | 3.89×10¹⁵ |
| 900 | 10¹⁹ | −0.335 | −498 | −476 | −505 | −485 | −441 | 1.29×10¹⁶ |
| 900 | 3×10¹⁹ | −0.250 | −403 | −381 | −410 | −391 | −346 | 3.84×10¹⁶ |
| 900 | 10²⁰ | −0.154 | −299 | −278 | −306 | −287 | −242 | 1.23×10¹⁷ |
| 900 | 3×10²⁰ | −0.064 | −205 | −183 | −210 | −193 | −147 | 3.34×10¹⁷ |
| 900 | 10²¹ | +0.049 | −97 | −77 | −98 | −87 | −42 | 8.05×10¹⁷ |

With four different tenths of the k-points left out of the fit, the mean S at 300 K and 10¹⁹ electrons per cm³ is −359.9, −360.5, −360.7 and −360.4.

### Ordering F2-957

#### From the bands alone

The Seebeck coefficient S is the mean entropy that a carrier takes with it, over its charge. It depends on how the time between collisions changes with energy, and not on its size, so with few carriers, all of one kind, the bands nearly settle it. Rigid bands are filled to each doping. Two simple models show how much it hangs on the scattering: one time for all carriers, and a rate in proportion to the density of states, as sound waves give. σ/τ is the conductivity for each second of that one time. A mean S is tr(σS)/tr σ, in which each direction counts by its conductivity, so off-diagonal terms can put it outside the three entries shown. The second model's rate can turn the sign of S, which is that model's doing and no prediction. Where heat excites about as many carriers as the doping gives, electrons and holes cancel in S, which then hangs on the gap and on the ratio of their times.

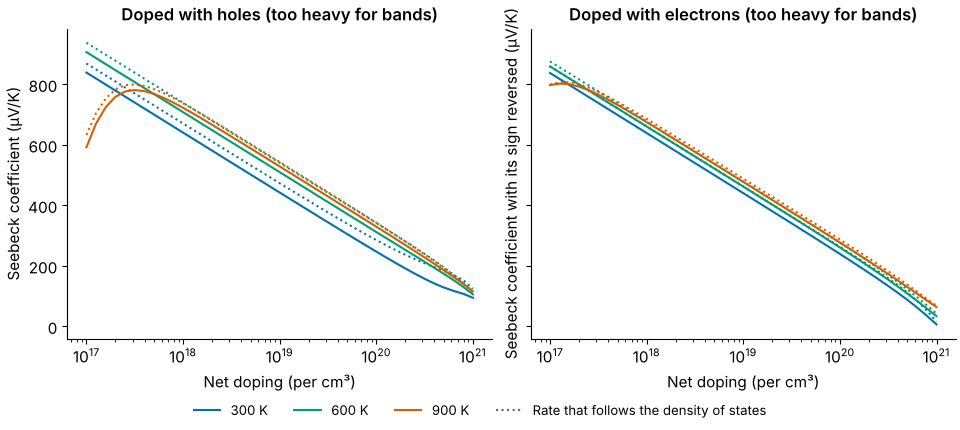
The Seebeck coefficient of ordering F2-957 of Zn5Fe5Co5Br24O3 (F2) from its bands alone, for grains side by side. Solid lines give every carrier the same time between collisions, and dotted ones a rate of scattering in proportion to the density of states. Where the carriers are too heavy for bands, the values are only formal.

With holes, which are too heavy for band transport, so that these are formal values, BoltzTraP2's sums give the following, with S in μV/K:

| T (K) | Net doping per cm³ | Fermi level into the band (eV) | S xx | S yy | S zz | Mean S | Mean S in the second model | σ/τ (S/(m s)) |
| --- | --- | --- | --- | --- | --- | --- | --- | --- |
| 300 | 10¹⁷ | −0.209 | +904 | +798 | +811 | +839 | +869 | 7.22×10¹³ |
| 300 | 3×10¹⁷ | −0.181 | +809 | +703 | +717 | +745 | +775 | 2.17×10¹⁴ |
| 300 | 10¹⁸ | −0.150 | +705 | +599 | +613 | +641 | +671 | 7.21×10¹⁴ |
| 300 | 3×10¹⁸ | −0.121 | +611 | +505 | +519 | +546 | +577 | 2.16×10¹⁵ |
| 300 | 10¹⁹ | −0.090 | +507 | +401 | +416 | +443 | +474 | 7.17×10¹⁵ |
| 300 | 3×10¹⁹ | −0.061 | +414 | +305 | +323 | +349 | +381 | 2.12×10¹⁶ |
| 300 | 10²⁰ | −0.027 | +314 | +200 | +228 | +247 | +286 | 6.75×10¹⁶ |
| 300 | 3×10²⁰ | +0.009 | +229 | +99 | +152 | +161 | +212 | 1.81×10¹⁷ |
| 300 | 10²¹ | +0.081 | +120 | +5 | +133 | +95 | +125 | 5.97×10¹⁷ |
| 600 | 10¹⁷ | −0.452 | +948 | +841 | +954 | +907 | +938 | 6.33×10¹³ |
| 600 | 3×10¹⁷ | −0.395 | +853 | +746 | +859 | +812 | +843 | 1.90×10¹⁴ |
| 600 | 10¹⁸ | −0.333 | +750 | +643 | +755 | +709 | +740 | 6.33×10¹⁴ |
| 600 | 3×10¹⁸ | −0.276 | +655 | +548 | +661 | +614 | +645 | 1.90×10¹⁵ |
| 600 | 10¹⁹ | −0.213 | +551 | +444 | +557 | +510 | +541 | 6.32×10¹⁵ |
| 600 | 3×10¹⁹ | −0.156 | +456 | +349 | +464 | +416 | +446 | 1.89×10¹⁶ |
| 600 | 10²⁰ | −0.090 | +351 | +244 | +364 | +312 | +342 | 6.27×10¹⁶ |
| 600 | 3×10²⁰ | −0.024 | +251 | +148 | +278 | +218 | +245 | 1.86×10¹⁷ |
| 600 | 10²¹ | +0.084 | +119 | +54 | +181 | +106 | +113 | 6.48×10¹⁷ |
| 900 | 10¹⁷ | −0.696 | +701 | +351 | +776 | +592 | +633 | 8.08×10¹³ |
| 900 | 3×10¹⁷ | −0.617 | +818 | +688 | +898 | +781 | +800 | 1.93×10¹⁴ |
| 900 | 10¹⁸ | −0.524 | +747 | +663 | +827 | +723 | +738 | 6.22×10¹⁴ |
| 900 | 3×10¹⁸ | −0.439 | +655 | +576 | +735 | +632 | +647 | 1.86×10¹⁵ |
| 900 | 10¹⁹ | −0.345 | +552 | +473 | +632 | +529 | +544 | 6.20×10¹⁵ |
| 900 | 3×10¹⁹ | −0.259 | +456 | +378 | +538 | +434 | +448 | 1.86×10¹⁶ |
| 900 | 10²⁰ | −0.162 | +351 | +274 | +435 | +330 | +343 | 6.18×10¹⁶ |
| 900 | 3×10²⁰ | −0.066 | +251 | +179 | +343 | +233 | +243 | 1.85×10¹⁷ |
| 900 | 10²¹ | +0.074 | +125 | +78 | +241 | +116 | +117 | 6.12×10¹⁷ |

With four different tenths of the k-points left out of the fit, the mean S at 300 K and 10¹⁹ holes per cm³ is +442.8, +442.7, +442.7 and +443.0.

With electrons, which are too heavy for band transport, so that these are formal values, BoltzTraP2's sums give the following, with S in μV/K:

| T (K) | Net doping per cm³ | Fermi level into the band (eV) | S xx | S yy | S zz | Mean S | Mean S in the second model | σ/τ (S/(m s)) |
| --- | --- | --- | --- | --- | --- | --- | --- | --- |
| 300 | 10¹⁷ | −0.207 | −832 | −852 | −792 | −838 | −860 | 2.20×10¹⁴ |
| 300 | 3×10¹⁷ | −0.179 | −738 | −758 | −698 | −743 | −765 | 6.61×10¹⁴ |
| 300 | 10¹⁸ | −0.148 | −634 | −654 | −594 | −639 | −661 | 2.20×10¹⁵ |
| 300 | 3×10¹⁸ | −0.119 | −539 | −559 | −499 | −545 | −567 | 6.61×10¹⁵ |
| 300 | 10¹⁹ | −0.088 | −435 | −455 | −395 | −441 | −463 | 2.20×10¹⁶ |
| 300 | 3×10¹⁹ | −0.058 | −340 | −359 | −300 | −346 | −368 | 6.58×10¹⁶ |
| 300 | 10²⁰ | −0.024 | −235 | −252 | −193 | −240 | −263 | 2.17×10¹⁷ |
| 300 | 3×10²⁰ | +0.015 | −135 | −147 | −95 | −139 | −164 | 6.31×10¹⁷ |
| 300 | 10²¹ | +0.105 | −5 | −8 | −66 | −7 | −16 | 1.52×10¹⁸ |
| 600 | 10¹⁷ | −0.444 | −858 | −863 | −863 | −860 | −876 | 1.81×10¹⁴ |
| 600 | 3×10¹⁷ | −0.388 | −764 | −769 | −769 | −765 | −782 | 5.42×10¹⁴ |
| 600 | 10¹⁸ | −0.325 | −660 | −665 | −665 | −661 | −678 | 1.81×10¹⁵ |
| 600 | 3×10¹⁸ | −0.268 | −565 | −570 | −570 | −566 | −583 | 5.41×10¹⁵ |
| 600 | 10¹⁹ | −0.206 | −461 | −466 | −467 | −462 | −479 | 1.80×10¹⁶ |
| 600 | 3×10¹⁹ | −0.148 | −366 | −371 | −372 | −367 | −384 | 5.38×10¹⁶ |
| 600 | 10²⁰ | −0.082 | −260 | −264 | −271 | −261 | −277 | 1.76×10¹⁷ |
| 600 | 3×10²⁰ | −0.013 | −160 | −161 | −184 | −160 | −175 | 4.99×10¹⁷ |
| 600 | 10²¹ | +0.102 | −42 | −27 | −127 | −34 | −42 | 1.18×10¹⁸ |
| 900 | 10¹⁷ | −0.687 | −764 | −826 | −834 | −798 | −800 | 1.63×10¹⁴ |
| 900 | 3×10¹⁷ | −0.607 | −767 | −773 | −845 | −770 | −779 | 4.39×10¹⁴ |
| 900 | 10¹⁸ | −0.515 | −678 | −675 | −756 | −676 | −686 | 1.44×10¹⁵ |
| 900 | 3×10¹⁸ | −0.429 | −584 | −580 | −663 | −582 | −592 | 4.32×10¹⁵ |
| 900 | 10¹⁹ | −0.336 | −480 | −476 | −560 | −478 | −488 | 1.44×10¹⁶ |
| 900 | 3×10¹⁹ | −0.249 | −385 | −381 | −466 | −383 | −393 | 4.28×10¹⁶ |
| 900 | 10²⁰ | −0.152 | −280 | −275 | −366 | −277 | −288 | 1.40×10¹⁷ |
| 900 | 3×10²⁰ | −0.054 | −182 | −175 | −284 | −178 | −187 | 3.92×10¹⁷ |
| 900 | 10²¹ | +0.087 | −74 | −55 | −223 | −64 | −68 | 9.61×10¹⁷ |

With four different tenths of the k-points left out of the fit, the mean S at 300 K and 10¹⁹ electrons per cm³ is −440.6, −440.7, −440.7 and −440.9.

#### Limits

The error bar on a Seebeck coefficient from the bands alone is its largest change when a tenth of the k-points is left out of the fit. That covers the sampling alone, and not the functional or the model. U − J is 2.1 eV on Fe d, as fixed by matching HSE06's moment in this compound; 2.3 eV on Co d, as fixed by matching HSE06's moment in this compound. For F2-407: The moments were started parallel, which needn't be the lowest order, and the cell ended with 35.0 μB. That state is kept at every temperature. That parts the two spins' edges by 709 meV for holes and 751 meV for electrons. For F2-957: The moments were started parallel, which needn't be the lowest order, and the cell ended with 35.0 μB. That state is kept at every temperature. That parts the two spins' edges by 685 meV for holes and 926 meV for electrons. Once heat disorders the moments both spins would count alike, which can double a band's effective density of states and add up to (k/e) ln 2 to the size of its Seebeck coefficient. Any open shell's filling is the one in which the run settled, and wasn't compared with others. No power factor is given. Moments that heat has disordered would scatter the carriers and change their bands, which this calculation leaves out. The holes are so heavy that they may hop, and the Seebeck coefficient of a band then doesn't apply. The electrons are so heavy that they may hop, and the Seebeck coefficient of a band then doesn't apply. The bands are taken as rigid, and as they are at 0 K. Whether the crystal can be doped so far, or survives these temperatures, isn't decided here.

## Molecular dynamics of Zn5Fe5Co5Br24O3, polymorph F2

Classical molecular dynamics in a learned interatomic potential, by velocity Verlet with stochastic rescaling of the velocities and of the cell, which sample the constant-temperature, constant-pressure ensemble. It asks whether the structure survives heat, where it melts, and how its atoms move. The nuclei are classical, which overstates the heat capacity and the expansion of light or stiffly bound atoms near room temperature, and understates their motion. The potential has no explicit electrons or spins. The runs last tens of picoseconds in small boxes, so surviving them shows that nothing happens quickly, and says nothing of slow decomposition.

Polymorph F2 has several orderings. Only F2-407 was run, and it stands for orderings that have 94% of the weight at 300 K. No run is long enough for the orderings to come to equilibrium, so each keeps the one that it began with unless atoms are seen to move.

### The box

Relaxed again in the learned potential, the cell has 42 atoms, with a = 6.455, b = 6.473 and c = 27.724 Å, α = 86.3°, β = 88.6° and γ = 60.1°. Its volume is 23.871 Å³ per atom, 0.5% more than in r²SCAN+rVV10. This is the smallest cell with its shortest edges, and all directions below refer to it.

| Atom | Element | x | y | z |
| --- | --- | --- | --- | --- |
| 1 | O | 0.0946 | 0.2379 | 0.0004 |
| 2 | O | 0.6089 | 0.7004 | 0.9975 |
| 3 | O | 0.5477 | 0.2209 | 0.9971 |
| 4 | Fe | 0.7255 | 0.9662 | 0.2739 |
| 5 | Fe | 0.4054 | 0.8982 | 0.4967 |
| 6 | Fe | 0.0836 | 0.8318 | 0.7196 |
| 7 | Fe | 0.7508 | 0.4982 | 0.7199 |
| 8 | Fe | 0.8588 | 0.1443 | 0.0218 |
| 9 | Co | 0.7387 | 0.2316 | 0.4967 |
| 10 | Co | 0.0720 | 0.5650 | 0.4967 |
| 11 | Co | 0.3917 | 0.6329 | 0.2740 |
| 12 | Co | 0.0588 | 0.2997 | 0.2739 |
| 13 | Co | 0.4174 | 0.1645 | 0.7199 |
| 14 | Zn | 0.4003 | 0.0074 | 0.9705 |
| 15 | Zn | 0.4739 | 0.4051 | 0.9349 |
| 16 | Zn | 0.2893 | 0.3192 | 0.0442 |
| 17 | Zn | 0.8918 | 0.5347 | 0.9602 |
| 18 | Zn | 0.6542 | 0.6968 | 0.0646 |
| 19 | Br | 0.7508 | 0.8189 | 0.7729 |
| 20 | Br | 0.0591 | 0.9807 | 0.2215 |
| 21 | Br | 0.7277 | 0.2872 | 0.3261 |
| 22 | Br | 0.7446 | 0.1812 | 0.6670 |
| 23 | Br | 0.7392 | 0.9138 | 0.4443 |
| 24 | Br | 0.0714 | 0.8827 | 0.5491 |
| 25 | Br | 0.0431 | 0.7179 | 0.0724 |
| 26 | Br | 0.0832 | 0.7710 | 0.9357 |
| 27 | Br | 0.4189 | 0.4803 | 0.7729 |
| 28 | Br | 0.7243 | 0.6449 | 0.2213 |
| 29 | Br | 0.3917 | 0.9507 | 0.3261 |
| 30 | Br | 0.4154 | 0.8499 | 0.6669 |
| 31 | Br | 0.4031 | 0.5776 | 0.4444 |
| 32 | Br | 0.7439 | 0.5465 | 0.5491 |
| 33 | Br | 0.7332 | 0.3292 | 0.1040 |
| 34 | Br | 0.7595 | 0.4497 | 0.8872 |
| 35 | Br | 0.0893 | 0.1482 | 0.7728 |
| 36 | Br | 0.3860 | 0.3199 | 0.2215 |
| 37 | Br | 0.0636 | 0.6144 | 0.3263 |
| 38 | Br | 0.0848 | 0.5104 | 0.6670 |
| 39 | Br | 0.0668 | 0.2500 | 0.4444 |
| 40 | Br | 0.4076 | 0.2190 | 0.5491 |
| 41 | Br | 0.3870 | 0.0248 | 0.1105 |
| 42 | Br | 0.4086 | 0.1293 | 0.8878 |

It was repeated 3×3×1 times, which gives 378 atoms and a box 16.8 Å wide at its narrowest. The time step was 2 fs, set by the lightest atom.

### Heating until it flows

Three independent runs began at 100 K and were heated at 20 K/ps at zero pressure, with the cell free to change size and shape. The first run's table has every element. Each row is a mean over 2 ps. An element's order is the projection of its 20 strongest Bragg amplitudes on those of the crystal at rest, Re Σ F(hkl) F₀(hkl)* / Σ |F₀(hkl)|². Vibration lowers it gently, and melting takes it to 0. Its move is the mean squared shift, in Å², of its atoms' mean positions since two rows before. The order counts as lost from where its mean over the atoms stays under 0.25, which sliding layers or turning groups can bring about too. The box flows from where every element's move stays over 1.5 Å².

| T (K) | Enthalpy (meV/atom) | V (Å³/atom) | O order | Fe order | Co order | Zn order | Br order | Mean order | O move | Fe move | Co move | Zn move | Br move |
| --- | --- | --- | --- | --- | --- | --- | --- | --- | --- | --- | --- | --- | --- |
| 120 | 0.0 | 23.977 | 0.99 | 0.98 | 0.98 | 0.97 | 0.97 | 0.98 | 0.00 | 0.00 | 0.00 | 0.00 | 0.00 |
| 160 | 11.1 | 23.986 | 0.98 | 0.98 | 0.98 | 0.85 | 0.95 | 0.95 | 0.02 | 0.01 | 0.00 | 0.12 | 0.01 |
| 200 | 20.7 | 24.070 | 0.97 | 0.96 | 0.97 | 0.78 | 0.93 | 0.92 | 0.02 | 0.01 | 0.01 | 0.19 | 0.01 |
| 240 | 28.9 | 24.142 | 0.96 | 0.94 | 0.95 | 0.71 | 0.91 | 0.90 | 0.03 | 0.02 | 0.01 | 0.08 | 0.01 |
| 280 | 40.9 | 24.128 | 0.96 | 0.95 | 0.95 | 0.76 | 0.89 | 0.90 | 0.00 | 0.02 | 0.02 | 0.01 | 0.02 |
| 320 | 53.0 | 24.194 | 0.90 | 0.90 | 0.94 | 0.54 | 0.87 | 0.84 | 0.07 | 0.03 | 0.01 | 0.08 | 0.03 |
| 360 | 63.2 | 24.290 | 0.91 | 0.94 | 0.89 | 0.56 | 0.77 | 0.79 | 0.10 | 0.11 | 0.18 | 0.12 | 0.14 |
| 400 | 73.4 | 24.533 | 0.97 | 0.90 | 0.92 | 0.71 | 0.88 | 0.87 | 0.25 | 0.05 | 0.01 | 0.25 | 0.06 |
| 440 | 82.5 | 24.401 | 0.95 | 0.95 | 0.92 | 0.66 | 0.85 | 0.85 | 0.01 | 0.05 | 0.10 | 0.02 | 0.06 |
| 480 | 96.5 | 24.567 | 0.95 | 0.90 | 0.91 | 0.65 | 0.85 | 0.84 | 0.01 | 0.02 | 0.01 | 0.03 | 0.02 |
| 520 | 105.5 | 24.577 | 0.95 | 0.91 | 0.91 | 0.60 | 0.85 | 0.84 | 0.01 | 0.02 | 0.02 | 0.04 | 0.02 |
| 560 | 116.4 | 24.541 | 0.96 | 0.92 | 0.92 | 0.71 | 0.86 | 0.86 | 0.01 | 0.01 | 0.01 | 0.05 | 0.01 |
| 600 | 127.0 | 24.470 | 0.95 | 0.91 | 0.91 | 0.67 | 0.86 | 0.85 | 0.01 | 0.01 | 0.01 | 0.04 | 0.01 |
| 640 | 139.6 | 24.748 | 0.95 | 0.92 | 0.92 | 0.63 | 0.87 | 0.86 | 0.01 | 0.00 | 0.00 | 0.06 | 0.00 |
| 680 | 156.6 | 24.825 | 0.95 | 0.89 | 0.90 | 0.72 | 0.85 | 0.85 | 0.03 | 0.01 | 0.00 | 0.16 | 0.01 |
| 720 | 166.0 | 25.262 | 0.95 | 0.88 | 0.89 | 0.75 | 0.84 | 0.85 | 0.10 | 0.04 | 0.02 | 0.52 | 0.02 |
| 760 | 171.5 | 25.069 | 0.93 | 0.89 | 0.89 | 0.70 | 0.82 | 0.83 | 0.05 | 0.05 | 0.02 | 0.28 | 0.04 |
| 800 | 181.8 | 25.101 | 0.93 | 0.89 | 0.89 | 0.63 | 0.82 | 0.82 | 0.05 | 0.04 | 0.03 | 0.24 | 0.03 |
| 840 | 201.0 | 25.388 | 0.93 | 0.87 | 0.86 | 0.56 | 0.80 | 0.80 | 0.11 | 0.07 | 0.04 | 0.41 | 0.05 |
| 880 | 212.9 | 25.884 | 0.87 | 0.88 | 0.85 | 0.58 | 0.75 | 0.77 | 0.04 | 0.02 | 0.03 | 0.17 | 0.03 |
| 920 | 223.6 | 25.694 | 0.83 | 0.75 | 0.67 | 0.60 | 0.55 | 0.61 | 0.06 | 0.45 | 0.57 | 0.73 | 0.44 |
| 960 | 230.4 | 25.677 | 0.35 | 0.45 | 0.43 | 0.18 | 0.24 | 0.29 | 5.23 | 2.12 | 1.50 | 5.69 | 2.37 |
| 1000 | 259.0 | 26.024 | 0.21 | 0.32 | 0.35 | 0.03 | 0.20 | 0.21 | 1.96 | 1.20 | 0.90 | 2.11 | 1.20 |
| 1040 | 265.6 | 26.054 | 0.51 | 0.52 | 0.56 | 0.15 | 0.33 | 0.37 | 0.44 | 0.24 | 0.12 | 0.60 | 0.21 |
| 1080 | 281.8 | 26.124 | 0.44 | 0.45 | 0.46 | 0.17 | 0.31 | 0.34 | 0.12 | 0.22 | 0.16 | 0.45 | 0.16 |
| 1120 | 283.3 | 26.548 | 0.16 | 0.39 | 0.29 | 0.07 | 0.12 | 0.17 | 0.23 | 0.58 | 0.54 | 0.61 | 0.50 |
| 1160 | 296.9 | 26.568 | 0.17 | 0.25 | 0.05 | 0.07 | 0.10 | 0.11 | 0.08 | 0.90 | 1.42 | 0.48 | 0.96 |
| 1200 | 309.4 | 26.307 | 0.36 | 0.01 | -0.12 | 0.14 | -0.04 | 0.01 | 0.42 | 1.05 | 1.98 | 0.79 | 1.31 |
| 1240 | 332.7 | 26.668 | 0.48 | -0.09 | -0.14 | 0.17 | -0.04 | 0.01 | 0.53 | 0.68 | 0.82 | 1.10 | 0.68 |
| 1280 | 353.8 | 26.992 | 0.22 | 0.05 | -0.06 | 0.15 | -0.02 | 0.02 | 0.37 | 0.27 | 0.16 | 2.24 | 0.22 |
| 1320 | 353.1 | 27.045 | 0.29 | -0.13 | -0.16 | 0.17 | 0.01 | 0.01 | 0.80 | 0.36 | 0.08 | 2.63 | 0.22 |
| 1360 | 390.8 | 27.942 | 0.27 | -0.14 | -0.12 | 0.17 | -0.03 | -0.01 | 0.54 | 0.71 | 0.28 | 1.72 | 0.31 |
| 1400 | 419.1 | 28.742 | 0.33 | -0.06 | -0.09 | 0.20 | -0.05 | 0.00 | 1.96 | 2.18 | 0.66 | 3.18 | 0.51 |
| 1440 | 452.9 | 29.856 | 0.36 | -0.02 | -0.01 | 0.12 | -0.04 | 0.01 | 2.20 | 4.26 | 2.73 | 5.12 | 1.84 |
| 1480 | 483.8 | 30.330 | 0.30 | 0.05 | -0.02 | 0.16 | -0.02 | 0.03 | 1.69 | 5.98 | 5.19 | 3.68 | 4.25 |
| 1520 | 506.4 | 31.278 | 0.27 | 0.02 | 0.00 | 0.12 | -0.01 | 0.03 | 2.54 | 7.88 | 8.16 | 4.53 | 7.35 |
| 1560 | 532.7 | 32.790 | 0.22 | 0.00 | 0.02 | 0.10 | -0.01 | 0.02 | 4.52 | 9.52 | 9.14 | 6.29 | 9.03 |
| 1600 | 552.9 | 33.810 | 0.21 | 0.00 | 0.02 | 0.08 | 0.00 | 0.03 | 5.10 | 12.83 | 9.71 | 7.15 | 10.71 |
| 1640 | 558.5 | 35.015 | 0.21 | 0.01 | 0.03 | 0.11 | 0.01 | 0.04 | 5.04 | 15.29 | 12.35 | 9.76 | 14.36 |
| 1680 | 575.4 | 36.062 | 0.21 | 0.00 | 0.01 | 0.08 | 0.01 | 0.03 | 5.29 | 15.94 | 17.31 | 10.52 | 16.38 |
| 1720 | 606.4 | 37.077 | 0.17 | 0.03 | 0.00 | 0.13 | 0.00 | 0.03 | 8.98 | 16.42 | 15.55 | 9.53 | 15.39 |

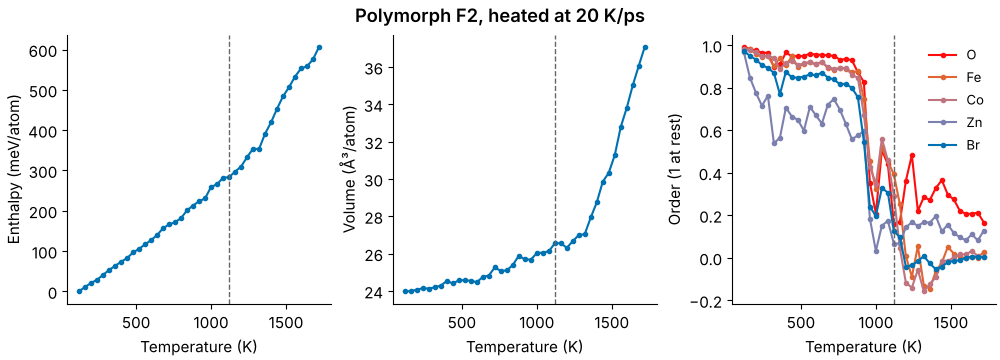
The enthalpy (from the first point), volume and each element's order as polymorph F2 is heated at 20 K/ps in the learned potential. The dashed line, at 1120 K, is where the order's mean over the atoms falls under 0.25 for good.

Heated at 20 K/ps, the crystal lost its order at about 1120 K, and all its atoms flowed from about 1440 K.

Another run, with the order's mean over the atoms, and the least move among the elements:

| T (K) | Enthalpy (meV/atom) | V (Å³/atom) | Mean order | Move |
| --- | --- | --- | --- | --- |
| 120 | 0.0 | 24.006 | 0.97 | 0.00 |
| 160 | 10.2 | 24.094 | 0.97 | 0.00 |
| 200 | 20.8 | 24.102 | 0.95 | 0.00 |
| 240 | 31.4 | 24.189 | 0.93 | 0.01 |
| 280 | 40.8 | 24.148 | 0.90 | 0.01 |
| 320 | 51.1 | 24.203 | 0.89 | 0.01 |
| 360 | 62.9 | 24.328 | 0.88 | 0.01 |
| 400 | 70.4 | 24.345 | 0.87 | 0.01 |
| 440 | 84.1 | 24.497 | 0.86 | 0.01 |
| 480 | 95.8 | 24.397 | 0.79 | 0.01 |
| 520 | 109.9 | 24.643 | 0.67 | 0.02 |
| 560 | 119.0 | 24.775 | 0.40 | 0.03 |
| 600 | 129.2 | 24.802 | 0.36 | 0.56 |
| 640 | 138.6 | 25.118 | 0.39 | 0.01 |
| 680 | 156.5 | 25.080 | 0.37 | 0.24 |
| 720 | 162.0 | 25.141 | 0.32 | 0.33 |
| 760 | 173.5 | 25.097 | 0.34 | 0.02 |
| 800 | 185.7 | 24.971 | 0.33 | 0.50 |
| 840 | 202.8 | 25.237 | 0.36 | 0.55 |
| 880 | 207.7 | 25.378 | 0.30 | 0.02 |
| 920 | 224.4 | 25.588 | 0.32 | 0.28 |
| 960 | 225.0 | 25.598 | 0.25 | 0.12 |
| 1000 | 242.9 | 25.976 | 0.28 | 0.19 |
| 1040 | 262.2 | 26.147 | 0.32 | 0.08 |
| 1080 | 278.9 | 26.355 | 0.32 | 0.32 |
| 1120 | 296.7 | 26.536 | 0.54 | 2.08 |
| 1160 | 313.6 | 26.625 | 0.43 | 0.26 |
| 1200 | 317.7 | 27.069 | 0.33 | 0.15 |
| 1240 | 347.3 | 27.645 | 0.19 | 0.57 |
| 1280 | 344.5 | 27.521 | 0.19 | 0.59 |
| 1320 | 360.0 | 27.250 | 0.36 | 0.58 |
| 1360 | 371.7 | 27.187 | 0.25 | 0.21 |
| 1400 | 401.3 | 27.700 | 0.13 | 0.99 |
| 1440 | 432.4 | 29.057 | 0.17 | 1.30 |
| 1480 | 449.9 | 29.065 | 0.21 | 2.38 |
| 1520 | 471.6 | 29.354 | 0.12 | 3.32 |
| 1560 | 498.9 | 30.435 | 0.05 | 5.86 |
| 1600 | 535.2 | 32.365 | 0.02 | 4.52 |
| 1640 | 567.8 | 34.093 | 0.02 | 6.67 |
| 1680 | 561.5 | 34.444 | 0.01 | 7.21 |

Another run, with the order's mean over the atoms, and the least move among the elements:

| T (K) | Enthalpy (meV/atom) | V (Å³/atom) | Mean order | Move |
| --- | --- | --- | --- | --- |
| 120 | 0.0 | 23.893 | 0.95 | 0.00 |
| 160 | 9.8 | 23.981 | 0.91 | 0.00 |
| 200 | 21.6 | 24.057 | 0.89 | 0.01 |
| 240 | 30.9 | 24.041 | 0.90 | 0.00 |
| 280 | 42.0 | 24.161 | 0.87 | 0.00 |
| 320 | 53.0 | 24.315 | 0.87 | 0.01 |
| 360 | 63.3 | 24.327 | 0.89 | 0.01 |
| 400 | 73.8 | 24.338 | 0.84 | 0.00 |
| 440 | 84.1 | 24.475 | 0.83 | 0.03 |
| 480 | 93.7 | 24.599 | 0.85 | 0.03 |
| 520 | 106.5 | 24.762 | 0.71 | 0.15 |
| 560 | 121.3 | 24.823 | 0.43 | 0.02 |
| 600 | 126.7 | 25.070 | 0.38 | 0.07 |
| 640 | 140.9 | 25.030 | 0.36 | 0.02 |
| 680 | 155.6 | 25.068 | 0.27 | 0.05 |
| 720 | 162.7 | 25.224 | 0.39 | 0.01 |
| 760 | 167.9 | 25.151 | 0.49 | 0.23 |
| 800 | 183.9 | 25.265 | 0.35 | 0.03 |
| 840 | 204.7 | 25.282 | 0.43 | 0.13 |
| 880 | 212.5 | 25.376 | 0.33 | 0.10 |
| 920 | 224.0 | 25.438 | 0.13 | 0.11 |
| 960 | 234.9 | 25.712 | 0.13 | 0.09 |
| 1000 | 249.3 | 25.643 | 0.12 | 0.04 |
| 1040 | 265.4 | 25.734 | 0.17 | 0.07 |
| 1080 | 295.3 | 26.531 | 0.18 | 0.11 |
| 1120 | 290.0 | 26.356 | 0.22 | 0.10 |
| 1160 | 298.8 | 26.476 | 0.23 | 0.12 |
| 1200 | 307.9 | 26.537 | 0.22 | 0.09 |
| 1240 | 324.8 | 26.539 | 0.25 | 0.25 |
| 1280 | 356.1 | 27.321 | 0.36 | 0.22 |
| 1320 | 384.0 | 27.951 | 0.17 | 0.23 |
| 1360 | 414.5 | 28.576 | 0.11 | 1.29 |
| 1400 | 447.7 | 29.254 | 0.05 | 1.03 |
| 1440 | 470.4 | 30.286 | 0.04 | 3.00 |
| 1480 | 495.8 | 31.461 | 0.03 | 1.94 |
| 1520 | 509.2 | 32.758 | 0.04 | 4.36 |
| 1560 | 527.6 | 33.618 | 0.04 | 3.85 |
| 1600 | 548.0 | 34.074 | 0.03 | 4.91 |
| 1640 | 563.4 | 34.511 | 0.04 | 4.88 |
| 1680 | 576.6 | 34.604 | 0.02 | 5.59 |
| 1720 | 602.8 | 34.691 | 0.03 | 13.15 |

Read in the same way, the runs give:

| Run | Order lost (K) | Flows (K) |
| --- | --- | --- |
| 1 | 1120 | 1440 |
| 2 | 1360 | 1480 |
| 3 | 1320 | 1440 |

Over 3 independent heating runs the order was lost at 1267 ± 74 K. That error is the runs' scatter, and leaves out the potential's own. It is the standard error of the mean, or half the step between rows if that is larger.

### The crystal beside its own melt

A second copy of the box was melted, and cooled to 1080 K. That melt and the crystal were each followed there for 8 ps at zero pressure. The enthalpy is from the crystal at rest. Errors are from five blocks, and are doubled, since blocks so short are correlated.

|  | Enthalpy (meV/atom) | V (Å³/atom) |
| --- | --- | --- |
| Crystal | 308.0 ± 9.4 | 26.532 ± 0.263 |
| Melt | 401.3 ± 6.9 | 33.230 ± 0.447 |

So the heat of melting at that temperature is 401.3 − 308.0 = 93 ± 12 meV per atom, and the volume changes by 33.230/26.532 − 1 = 25%. A melt that is thick at that temperature may not have had time to settle, which those errors leave out.

A surface takes away the barrier to melting, so such a melt was stacked on a slab of the crystal 58.0 Å thick, cut across the c axis where that leaves the least dipole. That gave 1134 atoms, 96.7 Å long, with two interfaces of 340 Å². Copies settled for 4 ps at each temperature and then ran for 40 ps at zero pressure. Melting takes up heat and freezing gives it out, so the enthalpy shows which side grows. The table has it in meV per atom, from the mean of each run's first three values.

| Time (ps) | 550 K | 660 K | 760 K | 870 K | 980 K | 1090 K | 1200 K | 1310 K | 1420 K |
| --- | --- | --- | --- | --- | --- | --- | --- | --- | --- |
| 1 | 2.1 | -0.5 | 0.9 | 1.9 | 1.4 | -3.9 | -2.3 | -5.3 | -7.1 |
| 3 | -0.9 | 0.4 | 0.2 | 3.2 | -0.7 | 1.1 | -0.4 | -0.6 | 8.2 |
| 5 | -1.3 | 0.1 | -1.1 | -5.1 | -0.7 | 2.8 | 2.7 | 5.8 | -1.1 |
| 7 | 0.4 | -2.2 | -1.1 | -5.2 | -3.0 | 1.0 | -0.3 | 18.4 | 8.3 |
| 9 | -2.4 | -1.0 | -2.6 | -0.1 | -2.2 | 3.9 | 5.7 | 9.5 | 14.4 |
| 11 | -1.6 | -1.2 | -4.0 | -1.5 | 3.0 | -1.4 | 5.4 | 15.8 | 26.5 |
| 13 | -4.5 | -5.5 | -8.5 | 1.3 | 5.4 | -0.8 | 8.8 | 22.7 | 29.6 |
| 15 | -2.0 | -4.7 | -2.1 | -3.9 | 0.4 | 2.9 | 5.3 | 26.3 | 39.5 |
| 17 | -6.3 | -1.6 | -4.0 | -6.1 | -2.8 | 2.1 | 10.1 | 15.2 | 38.5 |
| 19 | -8.1 | -2.4 | -7.3 | 0.6 | -2.6 | 3.2 | 21.5 | 21.6 | 52.9 |
| 21 | -8.8 | -4.5 | -5.8 | 2.4 | 2.3 | 1.7 | 25.2 | 22.1 | 46.5 |
| 23 | -5.6 | -5.9 | 1.4 | -2.0 | 2.0 | 9.0 | 31.3 | 29.3 | 47.8 |
| 25 | -5.1 | -4.9 | -1.8 | -6.5 | 1.4 | 7.9 | 24.7 | 34.3 | 54.8 |
| 27 | -3.8 | -2.6 | -2.9 | -5.2 | -0.7 | 5.7 | 36.3 | 44.0 | 58.5 |
| 29 | -5.4 | -4.5 | -3.9 | -4.6 | 0.6 | 2.9 | 32.4 | 41.4 | 69.7 |
| 31 | -6.1 | -9.3 | -2.1 | -10.1 | 1.2 | 3.3 | 36.7 | 38.4 | 55.2 |
| 33 | -7.2 | -6.8 | -5.5 | -4.0 | -2.3 | 6.6 | 32.8 | 55.5 | 44.6 |
| 35 | -8.7 | -7.7 | -5.8 | -6.5 | 1.2 | 10.8 | 41.2 | 49.4 | 50.8 |
| 37 | -10.0 | -8.9 | -3.0 | -3.8 | -1.0 | 11.5 | 37.8 | 50.9 | 44.6 |
| 39 | -5.6 | -7.0 | -6.1 | -7.3 | -2.8 | 9.6 | 41.1 | 47.5 | 59.6 |

The mean of the last three values, over the heat of melting of 93 meV per atom, is the run's rise, which is about the share of the box that melted between those times. It misses what melted sooner, so it can be small in a hot run whose slab has gone. Its error is from the scatter between successive values, taken 1.6 times since they are correlated. The table also gives the share of each element's atoms in the slab that ended within 1.5 Å of where they began, and the share of the melt's atoms within 0.7 Å of the crystal's lattice, carried on beyond its faces, at the start and at the end. A run melts if its rise is over 6% and over twice its error. If instead no element kept 30% of its places, its slab counts as gone, by melting while it settled, provided that a colder run melted. Otherwise it has only left its places, as sliding would do too. It grows if half the melt ends on the lattice, or if the enthalpy fell by 6% and the share on the lattice rose by 10 points, since a cold melt also gives out heat by relaxing.

| T (K) | Rise (%) | O kept (%) | Fe kept (%) | Co kept (%) | Zn kept (%) | Br kept (%) | Melt on the lattice (%) | Verdict |
| --- | --- | --- | --- | --- | --- | --- | --- | --- |
| 550 | -9 ± 2 | 11 | 33 | 41 | 13 | 33 | 2 to 3 | steady |
| 660 | -8 ± 2 | 61 | 20 | 20 | 53 | 28 | 2 to 2 | steady |
| 760 | -5 ± 3 | 0 | 33 | 30 | 4 | 25 | 2 to 3 | steady |
| 870 | -6 ± 4 | 0 | 7 | 3 | 0 | 5 | 2 to 2 | left its places |
| 980 | -1 ± 3 | 0 | 20 | 10 | 0 | 12 | 2 to 2 | left its places |
| 1090 | 11 ± 3 | 0 | 0 | 0 | 0 | 0 | 1 to 2 | melts |
| 1200 | 43 ± 5 | 11 | 1 | 1 | 4 | 2 | 1 to 2 | melts |
| 1310 | 53 ± 7 | 0 | 0 | 0 | 0 | 0 | 2 to 1 | melts |
| 1420 | 55 ± 9 | 0 | 0 | 0 | 0 | 0 | 1 to 3 | melts |

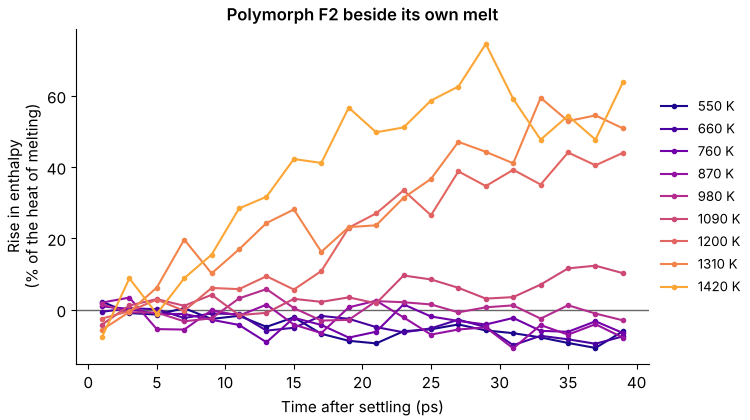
The enthalpy of a box of polymorph F2 and its melt against time, at 9 temperatures, from each run's start and as a share of the heat of melting. A rising line is melting, and a falling one is growth or a relaxing melt. A level line is a slab that neither melts nor grows, or one that has already gone.

Beside its own melt it melted from 1090 K, and at 980 K did not clearly melt in 40 ps. It was never seen to grow, so the melting point may be well below 1090 K, and below runs in which the slab stood. A complex crystal grows far more slowly than it melts, and a slab this thin can melt a little below the bulk. This is melting to a liquid of the same composition, and a real sample may first split into other compounds, which takes longer than any of these runs.

### Runs at fixed temperatures

Independent runs began from the crystal at rest. Each settled for 10 ps and was measured for 20 ps at zero pressure, and then ran for 20 ps in its mean cell with a weak thermostat, so that the vibrations are undisturbed. The temperatures were chosen from the runs above. The enthalpy is measured from the crystal at rest, and errors are from five blocks.

| T set (K) | T found (K) | Enthalpy (meV/atom) | V (Å³/atom) | a (Å) | b (Å) | c (Å) | α (°) | β (°) | γ (°) |
| --- | --- | --- | --- | --- | --- | --- | --- | --- | --- |
| 300 | 303 | 78.9 ± 0.6 | 24.357 ± 0.030 | 6.486 ± 0.002 | 6.482 ± 0.002 | 28.129 ± 0.043 | 86.28 ± 0.11 | 88.44 ± 0.13 | 60.10 ± 0.05 |
| 425 | 424 | 111.7 ± 0.8 | 24.414 ± 0.050 | 6.499 ± 0.005 | 6.505 ± 0.004 | 28.020 ± 0.051 | 86.86 ± 0.27 | 88.28 ± 0.27 | 60.11 ± 0.11 |
| 550 | 556 | 149.1 ± 1.3 | 24.842 ± 0.044 | 6.520 ± 0.002 | 6.562 ± 0.005 | 28.308 ± 0.045 | 85.93 ± 0.30 | 88.45 ± 0.19 | 59.76 ± 0.12 |
| 675 | 676 | 183.3 ± 0.5 | 25.044 ± 0.058 | 6.543 ± 0.010 | 6.569 ± 0.008 | 28.372 ± 0.057 | 86.08 ± 0.41 | 87.58 ± 0.38 | 59.87 ± 0.06 |
| 800 | 797 | 218.8 ± 1.9 | 25.371 ± 0.044 | 6.569 ± 0.007 | 6.592 ± 0.005 | 28.533 ± 0.072 | 85.33 ± 0.25 | 88.11 ± 0.11 | 59.93 ± 0.09 |

A run that is still changing shows a drift. These are successive tenths of each measured stretch, as the enthalpy in meV per atom and V in Å³ per atom.

| Tenth | 300 K | 425 K | 550 K | 675 K | 800 K |
| --- | --- | --- | --- | --- | --- |
| 1 | 78.9, 24.178 | 111.3, 24.568 | 152.6, 24.795 | 182.2, 25.120 | 225.0, 25.317 |
| 2 | 76.7, 24.327 | 115.8, 24.309 | 155.1, 25.024 | 185.4, 25.143 | 213.2, 25.227 |
| 3 | 79.5, 24.381 | 112.9, 24.574 | 150.8, 24.946 | 186.9, 24.922 | 220.1, 25.261 |
| 4 | 81.2, 24.379 | 113.8, 24.565 | 146.2, 24.868 | 182.6, 24.938 | 224.2, 25.418 |
| 5 | 79.2, 24.345 | 109.7, 24.390 | 143.5, 24.880 | 187.2, 25.204 | 226.8, 25.455 |
| 6 | 80.2, 24.371 | 110.5, 24.447 | 147.5, 24.887 | 179.5, 25.174 | 219.5, 25.511 |
| 7 | 80.4, 24.464 | 109.2, 24.498 | 145.8, 24.768 | 181.0, 24.952 | 221.1, 25.541 |
| 8 | 78.4, 24.411 | 110.9, 24.277 | 151.3, 24.575 | 182.1, 24.825 | 213.8, 25.394 |
| 9 | 76.8, 24.403 | 110.8, 24.299 | 150.5, 24.818 | 182.6, 24.925 | 210.4, 25.158 |
| 10 | 78.2, 24.307 | 112.5, 24.218 | 148.0, 24.863 | 183.2, 25.241 | 214.1, 25.429 |

Straight lines were put through the runs at 300, 425, 550, 675 and 800 K. They take the two coldest runs, and further ones for as long as the framework stands, no element diffuses and the relaxed frame stays within 3 meV per atom of the coldest's (below). A line's slope is Σ (T − T̄) y / Σ (T − T̄)², where T is the temperature found and Σ (T − T̄)² = 153799 K². With y = ln V, the volume's expansion is 13.300/153799 = 86 ± 9 × 10⁻⁶/K. The same for a, b and c gives 26 ± 2, 35 ± 5 and 33 ± 9 × 10⁻⁶/K. With y the enthalpy in meV, the heat capacity is 43565/153799 = 0.2833 meV/K per atom, or 3.29 ± 0.04 k. The errors are from the blocks' errors, or from the points' scatter about the line where that is larger. These are means over that range with classical nuclei, and a classical harmonic crystal has exactly 3 k.

### Whether it survives

The last frame of each run was relaxed at 0 K, cell and all. A crystal that only vibrated returns to its starting energy, one that gathered defects ends above it, and an end below it is a lower structure or distortion that this box can hold. The framework counts as standing if the order's mean over the atoms is over 0.2 and some element's is over 0.3.

| T (K) | O order | Fe order | Co order | Zn order | Br order | Mean order | Relaxed energy (meV/atom) | Relaxed V (Å³/atom) | Atoms off their sites |
| --- | --- | --- | --- | --- | --- | --- | --- | --- | --- |
| 300 | 0.95 | 0.94 | 0.95 | 0.76 | 0.92 | 0.91 | -1.2 | 23.748 | 9 Zn |
| 425 | 0.96 | 0.94 | 0.94 | 0.70 | 0.90 | 0.89 | -1.2 | 23.746 | 9 Zn |
| 550 | 0.94 | 0.93 | 0.91 | 0.57 | 0.84 | 0.84 | -0.1 | 23.837 | 20 Zn |
| 675 | 0.88 | 0.89 | 0.90 | 0.80 | 0.82 | 0.84 | 0.1 | 23.836 | 2 Zn |
| 800 | 0.93 | 0.88 | 0.84 | 0.83 | 0.78 | 0.82 | 0.6 | 23.890 | 1 Fe, 4 Zn |

The framework stood for 50 ps at 300, 425, 550, 675 and 800 K. That from 425 K ended 1.2 meV per atom below the starting structure, with 9 atoms more than 0.7 Å from any starting site of their element, and 300 K gave a lower state too. That from 800 K ended 0.6 meV per atom above the starting structure, with 5 atoms more than 0.7 Å from any starting site of their element. That from 675 K ended level with the starting structure, with 2 atoms more than 0.7 Å from any starting site of their element, and 550 K gave such a state too. Most O atoms were at some time over 1 Å from their first site at 800 K, though no D was resolved. Wide swings, groups that turn or tilt, and a few hops can each do that. Most Zn atoms were at some time over 1 Å from their first site at 550, 675 and 800 K, though no D was resolved. Wide swings, groups that turn or tilt, and a few hops can each do that. No element's own diffusion was resolved while the framework stood.

### Thermal motion

The atoms' paths were followed over the last 40 ps of each run.

The mean squared displacement of O, in Å²:

| Time (ps) | 300 K | 425 K | 550 K | 675 K | 800 K |
| --- | --- | --- | --- | --- | --- |
| 0.05 | 0.029 | 0.041 | 0.062 | 0.079 | 0.092 |
| 0.10 | 0.040 | 0.058 | 0.090 | 0.118 | 0.139 |
| 0.15 | 0.054 | 0.075 | 0.113 | 0.148 | 0.172 |
| 0.25 | 0.073 | 0.099 | 0.150 | 0.200 | 0.234 |
| 0.45 | 0.090 | 0.113 | 0.176 | 0.239 | 0.287 |
| 0.75 | 0.108 | 0.117 | 0.189 | 0.273 | 0.349 |
| 1.35 | 0.139 | 0.133 | 0.203 | 0.335 | 0.498 |
| 2.30 | 0.153 | 0.139 | 0.224 | 0.394 | 0.809 |
| 4.00 | 0.086 | 0.110 | 0.164 | 0.233 | 1.108 |
| 6.00 | 0.147 | 0.124 | 0.227 | 0.358 | 1.296 |
| 8.00 | 0.086 | 0.126 | 0.188 | 0.243 | 1.266 |
| 10.00 | 0.152 | 0.130 | 0.208 | 0.353 | 1.457 |
| 12.00 | 0.091 | 0.111 | 0.197 | 0.256 | 1.421 |
| 14.00 | 0.126 | 0.135 | 0.209 | 0.342 | 0.975 |
| 16.00 | 0.085 | 0.121 | 0.181 | 0.285 | 1.015 |

The mean squared displacement of Fe, in Å²:

| Time (ps) | 300 K | 425 K | 550 K | 675 K | 800 K |
| --- | --- | --- | --- | --- | --- |
| 0.05 | 0.027 | 0.039 | 0.050 | 0.062 | 0.074 |
| 0.10 | 0.066 | 0.095 | 0.123 | 0.156 | 0.189 |
| 0.15 | 0.082 | 0.120 | 0.161 | 0.209 | 0.261 |
| 0.25 | 0.112 | 0.159 | 0.219 | 0.287 | 0.363 |
| 0.45 | 0.108 | 0.144 | 0.219 | 0.288 | 0.383 |
| 0.75 | 0.130 | 0.157 | 0.237 | 0.310 | 0.430 |
| 1.35 | 0.157 | 0.174 | 0.259 | 0.358 | 0.522 |
| 2.30 | 0.138 | 0.144 | 0.230 | 0.352 | 0.588 |
| 4.00 | 0.120 | 0.148 | 0.214 | 0.285 | 0.572 |
| 6.00 | 0.135 | 0.140 | 0.256 | 0.352 | 0.711 |
| 8.00 | 0.139 | 0.170 | 0.238 | 0.301 | 0.608 |
| 10.00 | 0.135 | 0.154 | 0.233 | 0.351 | 0.687 |
| 12.00 | 0.126 | 0.148 | 0.220 | 0.314 | 0.649 |
| 14.00 | 0.143 | 0.175 | 0.249 | 0.336 | 0.591 |
| 16.00 | 0.111 | 0.148 | 0.218 | 0.313 | 0.590 |

The mean squared displacement of Co, in Å²:

| Time (ps) | 300 K | 425 K | 550 K | 675 K | 800 K |
| --- | --- | --- | --- | --- | --- |
| 0.05 | 0.026 | 0.039 | 0.048 | 0.058 | 0.071 |
| 0.10 | 0.065 | 0.097 | 0.123 | 0.150 | 0.185 |
| 0.15 | 0.080 | 0.123 | 0.160 | 0.200 | 0.256 |
| 0.25 | 0.107 | 0.158 | 0.207 | 0.260 | 0.346 |
| 0.45 | 0.102 | 0.143 | 0.199 | 0.253 | 0.353 |
| 0.75 | 0.122 | 0.159 | 0.216 | 0.267 | 0.386 |
| 1.35 | 0.137 | 0.165 | 0.237 | 0.313 | 0.466 |
| 2.30 | 0.117 | 0.136 | 0.199 | 0.293 | 0.448 |
| 4.00 | 0.110 | 0.145 | 0.190 | 0.252 | 0.379 |
| 6.00 | 0.116 | 0.135 | 0.221 | 0.303 | 0.473 |
| 8.00 | 0.126 | 0.161 | 0.206 | 0.262 | 0.379 |
| 10.00 | 0.114 | 0.142 | 0.197 | 0.275 | 0.436 |
| 12.00 | 0.112 | 0.145 | 0.197 | 0.270 | 0.428 |
| 14.00 | 0.125 | 0.162 | 0.233 | 0.276 | 0.425 |
| 16.00 | 0.104 | 0.144 | 0.197 | 0.271 | 0.414 |

The mean squared displacement of Zn, in Å²:

| Time (ps) | 300 K | 425 K | 550 K | 675 K | 800 K |
| --- | --- | --- | --- | --- | --- |
| 0.05 | 0.023 | 0.032 | 0.044 | 0.056 | 0.064 |
| 0.10 | 0.059 | 0.080 | 0.111 | 0.146 | 0.167 |
| 0.15 | 0.088 | 0.118 | 0.167 | 0.224 | 0.256 |
| 0.25 | 0.122 | 0.166 | 0.250 | 0.343 | 0.394 |
| 0.45 | 0.141 | 0.185 | 0.295 | 0.424 | 0.492 |
| 0.75 | 0.166 | 0.203 | 0.328 | 0.487 | 0.584 |
| 1.35 | 0.197 | 0.232 | 0.358 | 0.572 | 0.760 |
| 2.30 | 0.216 | 0.248 | 0.397 | 0.666 | 1.112 |
| 4.00 | 0.150 | 0.228 | 0.364 | 0.522 | 1.406 |
| 6.00 | 0.208 | 0.244 | 0.478 | 0.658 | 1.597 |
| 8.00 | 0.150 | 0.247 | 0.460 | 0.487 | 1.620 |
| 10.00 | 0.221 | 0.268 | 0.464 | 0.633 | 1.794 |
| 12.00 | 0.153 | 0.231 | 0.487 | 0.553 | 1.749 |
| 14.00 | 0.195 | 0.281 | 0.478 | 0.651 | 1.228 |
| 16.00 | 0.152 | 0.288 | 0.442 | 0.592 | 1.334 |

The mean squared displacement of Br, in Å²:

| Time (ps) | 300 K | 425 K | 550 K | 675 K | 800 K |
| --- | --- | --- | --- | --- | --- |
| 0.05 | 0.021 | 0.030 | 0.038 | 0.047 | 0.056 |
| 0.10 | 0.061 | 0.087 | 0.112 | 0.140 | 0.167 |
| 0.15 | 0.089 | 0.127 | 0.165 | 0.209 | 0.254 |
| 0.25 | 0.105 | 0.146 | 0.197 | 0.255 | 0.319 |
| 0.45 | 0.117 | 0.152 | 0.207 | 0.264 | 0.338 |
| 0.75 | 0.126 | 0.149 | 0.208 | 0.271 | 0.367 |
| 1.35 | 0.149 | 0.168 | 0.238 | 0.331 | 0.474 |
| 2.30 | 0.141 | 0.147 | 0.211 | 0.330 | 0.537 |
| 4.00 | 0.114 | 0.145 | 0.192 | 0.254 | 0.560 |
| 6.00 | 0.136 | 0.143 | 0.227 | 0.326 | 0.673 |
| 8.00 | 0.131 | 0.163 | 0.214 | 0.271 | 0.596 |
| 10.00 | 0.134 | 0.150 | 0.210 | 0.309 | 0.661 |
| 12.00 | 0.120 | 0.146 | 0.205 | 0.277 | 0.650 |
| 14.00 | 0.141 | 0.166 | 0.238 | 0.309 | 0.577 |
| 16.00 | 0.108 | 0.151 | 0.201 | 0.293 | 0.552 |

U is the variance of an atom's position along one direction, for the atoms that kept to one site, with their mean position over each picosecond within 1 Å of it, and B = 8π²U is the thermal factor that diffraction would measure. Their errors are from the scatter among copies of one site, and from how far the run was off its temperature, and are doubled, since the copies don't move independently. The counts and the furthest move compare an atom's mean position in the last picosecond with that in the first, so they leave out vibration and fast turning. D is a sixth of the slope of the mean squared displacement, between a tenth and four tenths of the run. It is resolved if it's over three times its error, from resampling the atoms, and ten atoms went beyond 2 Å, or if it's over twice its error and five went beyond 6 Å. The element then diffuses if two went beyond 6 Å, and otherwise D is an upper limit. Short of that, it changes place if any atom went beyond 2 Å, and strays if over a quarter of its atoms didn't keep to one site. Otherwise it vibrates, off its site if half its atoms ended over 0.5 Å from any.

| T (K) | Element | Atoms | Kept one site | Median from a site (Å) | U (Å²) | B (Å²) | Over 2 Å | Over 6 Å | Furthest (Å) | D (cm²/s) | Verdict |
| --- | --- | --- | --- | --- | --- | --- | --- | --- | --- | --- | --- |
| 300 | O | 27 | 27 | 0.19 | 0.0193 ± 0.0005 | 1.52 ± 0.04 | 0 | 0 | 0.1 | not resolved | vibrates |
| 300 | Fe | 45 | 45 | 0.16 | 0.0212 ± 0.0005 | 1.68 ± 0.04 | 0 | 0 | 0.1 | not resolved | vibrates |
| 300 | Co | 45 | 45 | 0.09 | 0.0191 ± 0.0005 | 1.51 ± 0.04 | 0 | 0 | 0.2 | not resolved | vibrates |
| 300 | Zn | 45 | 29 | 0.38 | 0.0259 ± 0.0010 | 2.04 ± 0.08 | 0 | 0 | 0.3 | not resolved | strays |
| 300 | Br | 216 | 216 | 0.11 | 0.0211 ± 0.0005 | 1.67 ± 0.04 | 0 | 0 | 0.3 | not resolved | vibrates |
| 425 | O | 27 | 27 | 0.16 | 0.0208 ± 0.0004 | 1.64 ± 0.03 | 0 | 0 | 0.2 | not resolved | vibrates |
| 425 | Fe | 45 | 45 | 0.11 | 0.0253 ± 0.0004 | 2.00 ± 0.03 | 0 | 0 | 0.2 | not resolved | vibrates |
| 425 | Co | 45 | 45 | 0.08 | 0.0246 ± 0.0005 | 1.94 ± 0.04 | 0 | 0 | 0.2 | not resolved | vibrates |
| 425 | Zn | 45 | 25 | 0.42 | 0.0318 ± 0.0029 | 2.51 ± 0.23 | 0 | 0 | 0.7 | not resolved | strays |
| 425 | Br | 216 | 216 | 0.11 | 0.0250 ± 0.0002 | 1.98 ± 0.02 | 0 | 0 | 0.3 | not resolved | vibrates |
| 550 | O | 27 | 27 | 0.24 | 0.0328 ± 0.0010 | 2.59 ± 0.08 | 0 | 0 | 0.4 | not resolved | vibrates |
| 550 | Fe | 45 | 45 | 0.19 | 0.0404 ± 0.0013 | 3.19 ± 0.10 | 0 | 0 | 0.8 | not resolved | vibrates |
| 550 | Co | 45 | 45 | 0.20 | 0.0356 ± 0.0010 | 2.81 ± 0.08 | 0 | 0 | 0.4 | not resolved | vibrates |
| 550 | Zn | 45 | 15 | 0.89 | 0.0551 ± 0.0018 | 4.35 ± 0.14 | 0 | 0 | 1.6 | not resolved | strays |
| 550 | Br | 216 | 216 | 0.19 | 0.0360 ± 0.0008 | 2.84 ± 0.06 | 0 | 0 | 0.7 | not resolved | vibrates |
| 675 | O | 27 | 27 | 0.30 | 0.0521 ± 0.0012 | 4.11 ± 0.09 | 0 | 0 | 0.8 | not resolved | vibrates |
| 675 | Fe | 45 | 45 | 0.25 | 0.0543 ± 0.0011 | 4.29 ± 0.09 | 0 | 0 | 0.6 | not resolved | vibrates |
| 675 | Co | 45 | 45 | 0.17 | 0.0456 ± 0.0008 | 3.60 ± 0.06 | 0 | 0 | 0.5 | not resolved | vibrates |
| 675 | Zn | 45 | 22 | 0.28 | 0.0786 ± 0.0024 | 6.21 ± 0.19 | 0 | 0 | 1.3 | not resolved | strays |
| 675 | Br | 216 | 216 | 0.21 | 0.0489 ± 0.0004 | 3.86 ± 0.03 | 0 | 0 | 0.6 | not resolved | vibrates |
| 800 | O | 27 | 0 | 0.19 | none | none | 0 | 0 | 0.7 | not resolved | strays |
| 800 | Fe | 45 | 36 | 0.19 | 0.0713 ± 0.0014 | 5.63 ± 0.11 | 0 | 0 | 1.1 | not resolved | vibrates |
| 800 | Co | 45 | 45 | 0.22 | 0.0706 ± 0.0009 | 5.58 ± 0.07 | 0 | 0 | 0.7 | not resolved | vibrates |
| 800 | Zn | 45 | 0 | 0.26 | none | none | 0 | 0 | 1.2 | not resolved | strays |
| 800 | Br | 216 | 162 | 0.22 | 0.0634 ± 0.0006 | 5.00 ± 0.05 | 0 | 0 | 0.8 | not resolved | vibrates |

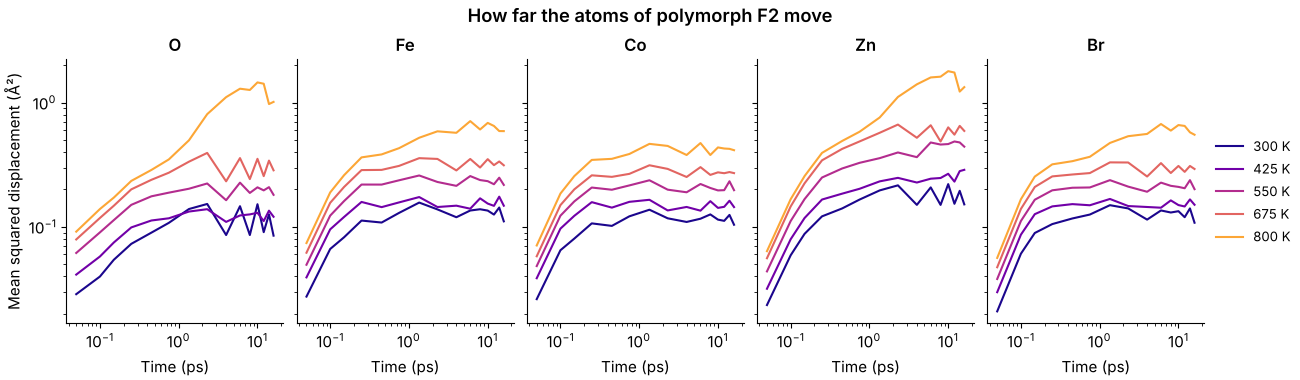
Each element's mean squared displacement against time in polymorph F2, with no defects put in. A level line is bounded motion, such as vibration or a group's turning, and one that keeps rising is hopping, diffusion or the sliding of layers or chains.

### Radial distributions

g(r) is the density of one element's atoms at a distance r from another's, over their mean density. It was gathered in the mean cell in steps of 0.05 Å, and is printed in steps of 0.1 Å from the first that isn't empty.

At 300 K:

| r (Å) | O–O | O–Fe | O–Co | O–Zn | O–Br | Fe–Fe | Fe–Co | Fe–Zn | Fe–Br | Co–Co | Co–Zn | Co–Br | Zn–Zn | Zn–Br | Br–Br |
| --- | --- | --- | --- | --- | --- | --- | --- | --- | --- | --- | --- | --- | --- | --- | --- |
| 1.75 | 0 | 0 | 0 | 0.11 | 0 | 0 | 0 | 0 | 0 | 0 | 0 | 0 | 0 | 0 | 0 |
| 1.85 | 0 | 2.17 | 0 | 13.68 | 0 | 0 | 0 | 0 | 0 | 0 | 0 | 0 | 0 | 0 | 0 |
| 1.95 | 0 | 16.31 | 0 | 56.81 | 0 | 0 | 0 | 0 | 0 | 0 | 0 | 0 | 0 | 0 | 0 |
| 2.05 | 0 | 8.58 | 0 | 40.72 | 0 | 0 | 0 | 0 | 0 | 0 | 0 | 0 | 0 | 0 | 0 |
| 2.15 | 0 | 0.61 | 0 | 14.04 | 0 | 0 | 0 | 0 | 0 | 0 | 0 | 0 | 0 | 0.01 | 0 |
| 2.25 | 0 | 0.02 | 0 | 4.82 | 0 | 0 | 0 | 0 | 0 | 0 | 0 | 0 | 0 | 0.88 | 0 |
| 2.35 | 0 | 0 | 0 | 1.50 | 0 | 0 | 0 | 0 | 0.08 | 0 | 0 | 0.31 | 0 | 4.34 | 0 |
| 2.45 | 0 | 0 | 0 | 0.44 | 0 | 0 | 0 | 0 | 2.30 | 0 | 0 | 4.17 | 0 | 4.15 | 0 |
| 2.55 | 0 | 0 | 0 | 0.24 | 0 | 0 | 0 | 0 | 8.48 | 0 | 0 | 11.62 | 0 | 1.51 | 0 |
| 2.65 | 0.11 | 0 | 0 | 0.19 | 0 | 0 | 0 | 0 | 9.30 | 0 | 0 | 9.46 | 1.13 | 0.55 | 0 |
| 2.75 | 2.58 | 0.02 | 0 | 0.19 | 0 | 0 | 0 | 0 | 4.30 | 0 | 0 | 3.51 | 4.14 | 0.25 | 0 |
| 2.85 | 8.98 | 0.06 | 0 | 0.12 | 0 | 0 | 0 | 0.20 | 1.26 | 0 | 0 | 0.80 | 5.16 | 0.14 | 0 |
| 2.95 | 9.73 | 0.05 | 0 | 0.06 | 0.01 | 0 | 0 | 0.81 | 0.35 | 0 | 0 | 0.16 | 4.42 | 0.13 | 0 |
| 3.05 | 7.68 | 0.14 | 0 | 0.19 | 0.12 | 0 | 0 | 1.97 | 0.15 | 0 | 0 | 0.02 | 5.93 | 0.15 | 0 |
| 3.15 | 15.08 | 0.58 | 0 | 0.38 | 0.59 | 0 | 0 | 2.38 | 0.06 | 0 | 0 | 0 | 11.17 | 0.21 | 0 |
| 3.25 | 20.71 | 1.30 | 0 | 0.62 | 1.14 | 0 | 0 | 1.66 | 0.05 | 0 | 0 | 0 | 15.12 | 0.27 | 0.01 |
| 3.35 | 15.54 | 1.41 | 0 | 1.31 | 1.65 | 0.04 | 0.11 | 1.90 | 0.02 | 0.03 | 0 | 0 | 12.70 | 0.39 | 0.14 |
| 3.45 | 9.06 | 0.89 | 0 | 2.20 | 2.36 | 0.31 | 0.60 | 3.30 | 0 | 0.47 | 0 | 0 | 9.63 | 0.45 | 0.96 |
| 3.55 | 7.11 | 0.44 | 0 | 3.95 | 3.15 | 1.32 | 3.59 | 3.66 | 0.02 | 2.39 | 0 | 0 | 7.09 | 0.57 | 3.08 |
| 3.65 | 5.69 | 0.08 | 0 | 6.13 | 3.32 | 3.14 | 10.29 | 2.58 | 0.03 | 6.91 | 0 | 0 | 4.32 | 0.61 | 5.61 |
| 3.75 | 1.38 | 0.12 | 0 | 8.01 | 3.01 | 4.62 | 13.97 | 1.49 | 0.09 | 9.10 | 0 | 0 | 2.48 | 0.59 | 5.73 |
| 3.85 | 0.05 | 0.48 | 0 | 7.39 | 2.37 | 3.02 | 9.27 | 0.80 | 0.13 | 6.29 | 0 | 0 | 1.10 | 0.72 | 4.23 |
| 3.95 | 0 | 1.03 | 0 | 4.86 | 1.32 | 1.17 | 3.28 | 0.70 | 0.18 | 2.28 | 0 | 0 | 0.70 | 0.76 | 2.60 |
| 4.05 | 0 | 1.53 | 0 | 2.70 | 0.55 | 0.29 | 0.54 | 0.71 | 0.19 | 0.34 | 0 | 0 | 0.89 | 0.73 | 1.52 |
| 4.15 | 0 | 1.60 | 0 | 3.18 | 0.33 | 0 | 0.08 | 0.73 | 0.21 | 0.03 | 0 | 0.03 | 0.95 | 0.69 | 0.95 |
| 4.25 | 0 | 0.96 | 0 | 2.65 | 0.22 | 0 | 0 | 0.86 | 0.37 | 0 | 0 | 0.18 | 0.90 | 0.81 | 0.52 |
| 4.35 | 0 | 0.52 | 0 | 1.94 | 0.14 | 0 | 0 | 1.05 | 0.94 | 0 | 0 | 0.78 | 0.55 | 0.92 | 0.25 |
| 4.45 | 0 | 0.16 | 0 | 0.93 | 0.07 | 0 | 0 | 1.12 | 1.92 | 0 | 0 | 1.97 | 0.19 | 0.95 | 0.13 |
| 4.55 | 0 | 0.19 | 0 | 0.70 | 0.03 | 0 | 0 | 1.10 | 2.53 | 0 | 0 | 3.06 | 0.14 | 0.88 | 0.10 |
| 4.65 | 0 | 0.95 | 0 | 0.70 | 0.01 | 0 | 0 | 0.80 | 2.16 | 0 | 0 | 2.79 | 0.04 | 0.72 | 0.08 |
| 4.75 | 0 | 2.09 | 0 | 1.68 | 0.01 | 0 | 0 | 0.40 | 1.34 | 0 | 0 | 1.78 | 0.02 | 0.64 | 0.08 |
| 4.85 | 0 | 1.29 | 0 | 3.35 | 0.02 | 0 | 0 | 0.19 | 0.79 | 0 | 0 | 0.87 | 0.02 | 0.69 | 0.09 |
| 4.95 | 0.03 | 0.41 | 0 | 4.24 | 0.05 | 0 | 0 | 0.10 | 0.54 | 0 | 0 | 0.48 | 0.09 | 0.82 | 0.18 |
| 5.05 | 0.31 | 0.52 | 0 | 4.93 | 0.09 | 0 | 0 | 0.15 | 0.42 | 0 | 0 | 0.37 | 0.38 | 0.79 | 0.53 |
| 5.15 | 0.83 | 0.89 | 0 | 5.07 | 0.24 | 0 | 0 | 0.25 | 0.29 | 0 | 0 | 0.26 | 1.15 | 0.80 | 1.07 |
| 5.25 | 2.55 | 0.98 | 0 | 5.26 | 0.36 | 0 | 0 | 0.35 | 0.25 | 0 | 0 | 0.19 | 2.48 | 0.99 | 1.24 |
| 5.35 | 3.84 | 0.80 | 0 | 3.98 | 0.50 | 0 | 0 | 0.27 | 0.24 | 0 | 0 | 0.15 | 4.38 | 1.18 | 1.05 |
| 5.45 | 4.62 | 0.43 | 0 | 2.81 | 0.79 | 0 | 0 | 0.20 | 0.26 | 0 | 0 | 0.12 | 5.86 | 1.30 | 0.75 |
| 5.55 | 4.90 | 0.14 | 0 | 2.68 | 1.03 | 0 | 0 | 0.27 | 0.34 | 0 | 0 | 0.19 | 6.09 | 1.21 | 0.57 |
| 5.65 | 4.99 | 0.05 | 0 | 2.36 | 1.29 | 0 | 0 | 0.55 | 0.82 | 0 | 0 | 0.75 | 5.18 | 1.04 | 0.40 |
| 5.75 | 4.14 | 0.02 | 0 | 1.64 | 1.34 | 0 | 0 | 0.64 | 2.04 | 0 | 0.02 | 2.25 | 3.94 | 0.95 | 0.27 |
| 5.85 | 3.96 | 0.01 | 0 | 1.29 | 1.37 | 0 | 0 | 0.52 | 3.52 | 0 | 0.04 | 4.05 | 2.89 | 0.84 | 0.22 |
| 5.95 | 2.44 | 0.01 | 0 | 0.81 | 1.27 | 0.02 | 0.01 | 0.36 | 3.84 | 0.02 | 0.06 | 4.65 | 1.99 | 0.78 | 0.23 |

At 425 K:

| r (Å) | O–O | O–Fe | O–Co | O–Zn | O–Br | Fe–Fe | Fe–Co | Fe–Zn | Fe–Br | Co–Co | Co–Zn | Co–Br | Zn–Zn | Zn–Br | Br–Br |
| --- | --- | --- | --- | --- | --- | --- | --- | --- | --- | --- | --- | --- | --- | --- | --- |
| 1.75 | 0 | 0 | 0 | 0.62 | 0 | 0 | 0 | 0 | 0 | 0 | 0 | 0 | 0 | 0 | 0 |
| 1.85 | 0 | 3.50 | 0 | 18.85 | 0 | 0 | 0 | 0 | 0 | 0 | 0 | 0 | 0 | 0 | 0 |
| 1.95 | 0 | 15.02 | 0 | 50.55 | 0 | 0 | 0 | 0 | 0 | 0 | 0 | 0 | 0 | 0 | 0 |
| 2.05 | 0 | 7.81 | 0 | 38.52 | 0 | 0 | 0 | 0 | 0 | 0 | 0 | 0 | 0 | 0 | 0 |
| 2.15 | 0 | 1.41 | 0 | 14.72 | 0 | 0 | 0 | 0 | 0 | 0 | 0 | 0 | 0 | 0.04 | 0 |
| 2.25 | 0 | 0.15 | 0 | 4.09 | 0 | 0 | 0 | 0 | 0 | 0 | 0 | 0.02 | 0 | 1.06 | 0 |
| 2.35 | 0 | 0 | 0 | 2.05 | 0 | 0 | 0 | 0 | 0.27 | 0 | 0 | 0.80 | 0 | 4.14 | 0 |
| 2.45 | 0 | 0 | 0 | 0.85 | 0 | 0 | 0 | 0 | 3.09 | 0 | 0 | 5.16 | 0 | 3.95 | 0 |
| 2.55 | 0 | 0.02 | 0 | 0.34 | 0 | 0 | 0 | 0 | 7.77 | 0 | 0 | 9.68 | 0.22 | 1.69 | 0 |
| 2.65 | 0.29 | 0 | 0 | 0.35 | 0 | 0 | 0 | 0.02 | 7.76 | 0 | 0 | 8.21 | 1.44 | 0.61 | 0 |
| 2.75 | 2.77 | 0.02 | 0 | 0.30 | 0 | 0 | 0 | 0.05 | 4.36 | 0 | 0 | 3.99 | 3.87 | 0.28 | 0 |
| 2.85 | 8.19 | 0.03 | 0 | 0.18 | 0 | 0 | 0 | 0.21 | 1.83 | 0 | 0 | 1.43 | 4.41 | 0.17 | 0 |
| 2.95 | 10.12 | 0.14 | 0 | 0.26 | 0.02 | 0 | 0 | 0.81 | 0.66 | 0 | 0 | 0.49 | 4.93 | 0.17 | 0 |
| 3.05 | 9.39 | 0.30 | 0 | 0.40 | 0.17 | 0 | 0 | 1.89 | 0.26 | 0 | 0 | 0.14 | 6.49 | 0.17 | 0 |
| 3.15 | 14.54 | 0.71 | 0 | 0.48 | 0.56 | 0.01 | 0 | 2.24 | 0.12 | 0 | 0 | 0.04 | 10.66 | 0.16 | 0 |
| 3.25 | 16.80 | 1.00 | 0 | 0.90 | 1.10 | 0.01 | 0.03 | 1.96 | 0.05 | 0.01 | 0 | 0.02 | 13.32 | 0.25 | 0.04 |
| 3.35 | 15.52 | 1.21 | 0 | 1.52 | 1.64 | 0.08 | 0.31 | 2.21 | 0.04 | 0.22 | 0 | 0 | 12.25 | 0.34 | 0.32 |
| 3.45 | 9.83 | 0.97 | 0 | 2.31 | 2.39 | 0.52 | 1.45 | 3.11 | 0.01 | 0.82 | 0 | 0 | 9.18 | 0.43 | 1.38 |
| 3.55 | 7.99 | 0.45 | 0 | 4.04 | 2.84 | 1.40 | 4.33 | 3.29 | 0.03 | 2.91 | 0 | 0 | 7.27 | 0.53 | 3.13 |
| 3.65 | 5.52 | 0.25 | 0 | 5.81 | 3.24 | 3.00 | 8.67 | 2.41 | 0.05 | 6.29 | 0 | 0 | 4.64 | 0.62 | 4.80 |
| 3.75 | 2.10 | 0.24 | 0 | 6.92 | 3.16 | 3.43 | 10.97 | 1.54 | 0.08 | 7.28 | 0 | 0 | 2.74 | 0.67 | 5.20 |
| 3.85 | 0.33 | 0.54 | 0 | 6.65 | 2.30 | 2.98 | 9.06 | 0.83 | 0.13 | 5.87 | 0 | 0 | 1.34 | 0.70 | 4.20 |
| 3.95 | 0.05 | 0.96 | 0 | 4.98 | 1.43 | 1.78 | 4.71 | 0.71 | 0.16 | 2.81 | 0 | 0 | 0.88 | 0.76 | 2.89 |
| 4.05 | 0 | 1.23 | 0 | 4.02 | 0.71 | 0.55 | 1.61 | 0.75 | 0.22 | 1.12 | 0 | 0.02 | 0.96 | 0.69 | 1.78 |
| 4.15 | 0 | 1.16 | 0 | 3.00 | 0.34 | 0.08 | 0.36 | 0.76 | 0.31 | 0.34 | 0 | 0.08 | 0.98 | 0.71 | 1.03 |
| 4.25 | 0 | 1.16 | 0 | 2.43 | 0.21 | 0.02 | 0.08 | 0.76 | 0.51 | 0.06 | 0 | 0.34 | 0.82 | 0.73 | 0.55 |
| 4.35 | 0 | 0.57 | 0 | 1.70 | 0.11 | 0 | 0.02 | 0.93 | 1.02 | 0.01 | 0 | 0.95 | 0.80 | 0.89 | 0.29 |
| 4.45 | 0 | 0.34 | 0 | 1.22 | 0.07 | 0 | 0 | 0.94 | 1.72 | 0 | 0 | 1.82 | 0.43 | 0.85 | 0.14 |
| 4.55 | 0 | 0.34 | 0 | 0.99 | 0.02 | 0 | 0 | 0.90 | 2.11 | 0 | 0 | 2.50 | 0.22 | 0.88 | 0.10 |
| 4.65 | 0 | 0.95 | 0 | 1.10 | 0.03 | 0 | 0 | 0.86 | 2.01 | 0 | 0 | 2.51 | 0.12 | 0.77 | 0.09 |
| 4.75 | 0 | 1.64 | 0 | 2.01 | 0.03 | 0 | 0 | 0.56 | 1.53 | 0 | 0 | 1.91 | 0.14 | 0.71 | 0.09 |
| 4.85 | 0.02 | 1.37 | 0 | 2.85 | 0.03 | 0 | 0 | 0.37 | 0.98 | 0 | 0 | 1.10 | 0.16 | 0.77 | 0.12 |
| 4.95 | 0.07 | 0.71 | 0 | 4.01 | 0.06 | 0 | 0 | 0.22 | 0.60 | 0 | 0 | 0.62 | 0.35 | 0.79 | 0.26 |
| 5.05 | 0.57 | 0.49 | 0 | 4.66 | 0.10 | 0 | 0 | 0.26 | 0.42 | 0 | 0 | 0.40 | 0.82 | 0.84 | 0.58 |
| 5.15 | 0.99 | 0.70 | 0 | 4.90 | 0.19 | 0 | 0 | 0.30 | 0.31 | 0 | 0 | 0.29 | 1.46 | 0.90 | 0.94 |
| 5.25 | 2.23 | 0.86 | 0 | 4.75 | 0.30 | 0 | 0 | 0.31 | 0.26 | 0 | 0 | 0.22 | 2.56 | 1.02 | 1.09 |
| 5.35 | 3.39 | 0.75 | 0 | 3.72 | 0.47 | 0 | 0 | 0.30 | 0.24 | 0 | 0 | 0.16 | 3.80 | 1.16 | 1.00 |
| 5.45 | 3.94 | 0.49 | 0 | 3.21 | 0.73 | 0 | 0 | 0.23 | 0.32 | 0 | 0 | 0.18 | 4.98 | 1.23 | 0.81 |
| 5.55 | 4.68 | 0.28 | 0 | 2.63 | 1.00 | 0 | 0 | 0.32 | 0.48 | 0 | 0 | 0.39 | 5.03 | 1.23 | 0.59 |
| 5.65 | 5.16 | 0.11 | 0 | 2.31 | 1.25 | 0 | 0 | 0.48 | 1.05 | 0 | 0.01 | 1.08 | 4.77 | 1.05 | 0.44 |
| 5.75 | 4.65 | 0.06 | 0 | 1.81 | 1.30 | 0 | 0 | 0.61 | 2.07 | 0 | 0.02 | 2.23 | 4.06 | 0.94 | 0.28 |
| 5.85 | 3.57 | 0.02 | 0 | 1.31 | 1.37 | 0.02 | 0.02 | 0.46 | 3.02 | 0.02 | 0.07 | 3.47 | 2.97 | 0.80 | 0.25 |
| 5.95 | 2.56 | 0.05 | 0 | 1.04 | 1.36 | 0.07 | 0.02 | 0.40 | 3.40 | 0.02 | 0.11 | 3.97 | 2.31 | 0.79 | 0.25 |

At 550 K:

| r (Å) | O–O | O–Fe | O–Co | O–Zn | O–Br | Fe–Fe | Fe–Co | Fe–Zn | Fe–Br | Co–Co | Co–Zn | Co–Br | Zn–Zn | Zn–Br | Br–Br |
| --- | --- | --- | --- | --- | --- | --- | --- | --- | --- | --- | --- | --- | --- | --- | --- |
| 1.65 | 0 | 0.04 | 0 | 0 | 0 | 0 | 0 | 0 | 0 | 0 | 0 | 0 | 0 | 0 | 0 |
| 1.75 | 0 | 0.20 | 0 | 2.67 | 0 | 0 | 0 | 0 | 0 | 0 | 0 | 0 | 0 | 0 | 0 |
| 1.85 | 0 | 5.26 | 0 | 27.43 | 0 | 0 | 0 | 0 | 0 | 0 | 0 | 0 | 0 | 0 | 0 |
| 1.95 | 0 | 14.08 | 0 | 47.92 | 0 | 0 | 0 | 0 | 0 | 0 | 0 | 0 | 0 | 0 | 0 |
| 2.05 | 0 | 7.43 | 0 | 30.00 | 0 | 0 | 0 | 0 | 0 | 0 | 0 | 0 | 0 | 0 | 0 |
| 2.15 | 0 | 1.37 | 0 | 10.70 | 0 | 0 | 0 | 0 | 0 | 0 | 0 | 0 | 0 | 0.09 | 0 |
| 2.25 | 0 | 0.37 | 0 | 4.78 | 0 | 0 | 0 | 0 | 0.01 | 0 | 0 | 0.05 | 0 | 1.23 | 0 |
| 2.35 | 0 | 0.15 | 0 | 2.08 | 0 | 0 | 0 | 0 | 0.54 | 0 | 0 | 1.23 | 0 | 3.74 | 0 |
| 2.45 | 0 | 0.20 | 0 | 1.15 | 0 | 0 | 0 | 0.01 | 3.48 | 0 | 0 | 5.38 | 0.05 | 3.76 | 0 |
| 2.55 | 0 | 0.08 | 0 | 0.68 | 0 | 0 | 0 | 0.02 | 7.18 | 0 | 0 | 8.88 | 0.38 | 2.09 | 0 |
| 2.65 | 0.41 | 0.18 | 0 | 0.49 | 0 | 0 | 0 | 0.09 | 6.92 | 0 | 0 | 7.60 | 1.30 | 0.85 | 0 |
| 2.75 | 3.23 | 0.21 | 0 | 0.49 | 0 | 0 | 0 | 0.29 | 4.33 | 0 | 0 | 4.16 | 2.54 | 0.37 | 0 |
| 2.85 | 7.74 | 0.35 | 0 | 0.48 | 0 | 0 | 0 | 0.62 | 2.26 | 0 | 0 | 1.84 | 4.14 | 0.21 | 0 |
| 2.95 | 10.60 | 0.25 | 0 | 0.48 | 0.03 | 0 | 0 | 1.13 | 0.80 | 0 | 0 | 0.72 | 5.26 | 0.15 | 0 |
| 3.05 | 11.50 | 0.49 | 0 | 0.86 | 0.11 | 0 | 0 | 1.70 | 0.32 | 0 | 0 | 0.28 | 7.22 | 0.13 | 0 |
| 3.15 | 12.81 | 0.68 | 0 | 0.85 | 0.33 | 0.02 | 0.01 | 2.33 | 0.17 | 0 | 0 | 0.12 | 10.00 | 0.19 | 0.01 |
| 3.25 | 14.81 | 0.71 | 0 | 1.25 | 0.84 | 0.06 | 0.13 | 2.52 | 0.10 | 0.06 | 0 | 0.05 | 11.74 | 0.23 | 0.09 |
| 3.35 | 12.68 | 0.95 | 0 | 2.15 | 1.58 | 0.18 | 0.46 | 2.54 | 0.07 | 0.35 | 0 | 0.01 | 10.83 | 0.31 | 0.48 |
| 3.45 | 10.93 | 0.66 | 0 | 2.81 | 2.35 | 0.63 | 1.87 | 2.62 | 0.09 | 1.01 | 0 | 0 | 8.92 | 0.42 | 1.46 |
| 3.55 | 9.18 | 0.39 | 0 | 4.62 | 2.95 | 1.31 | 4.33 | 2.29 | 0.09 | 2.77 | 0 | 0 | 6.37 | 0.44 | 2.97 |
| 3.65 | 6.50 | 0.22 | 0 | 5.35 | 3.35 | 2.62 | 7.63 | 1.75 | 0.09 | 5.21 | 0 | 0 | 4.61 | 0.56 | 4.42 |
| 3.75 | 3.24 | 0.24 | 0 | 5.69 | 3.18 | 3.25 | 9.43 | 1.39 | 0.11 | 6.71 | 0 | 0 | 3.05 | 0.69 | 4.70 |
| 3.85 | 0.75 | 0.45 | 0 | 6.02 | 2.44 | 2.72 | 8.78 | 0.94 | 0.15 | 5.81 | 0 | 0 | 2.36 | 0.72 | 4.03 |
| 3.95 | 0.05 | 0.63 | 0 | 5.36 | 1.62 | 1.90 | 5.51 | 0.83 | 0.21 | 3.58 | 0 | 0.01 | 1.43 | 0.78 | 2.97 |
| 4.05 | 0.10 | 0.72 | 0 | 4.73 | 0.87 | 0.91 | 2.60 | 0.71 | 0.23 | 1.63 | 0 | 0.05 | 1.43 | 0.72 | 1.95 |
| 4.15 | 0 | 1.05 | 0 | 3.54 | 0.41 | 0.29 | 0.90 | 0.74 | 0.34 | 0.61 | 0 | 0.14 | 1.07 | 0.69 | 1.20 |
| 4.25 | 0 | 0.97 | 0 | 2.88 | 0.23 | 0.07 | 0.24 | 0.66 | 0.60 | 0.19 | 0 | 0.41 | 0.95 | 0.71 | 0.78 |
| 4.35 | 0 | 0.85 | 0 | 2.02 | 0.12 | 0.02 | 0.07 | 0.78 | 0.99 | 0.04 | 0 | 0.91 | 0.81 | 0.74 | 0.42 |
| 4.45 | 0 | 0.58 | 0 | 1.41 | 0.05 | 0.01 | 0.01 | 0.80 | 1.51 | 0.01 | 0 | 1.59 | 0.95 | 0.82 | 0.26 |
| 4.55 | 0 | 0.74 | 0 | 1.47 | 0.03 | 0 | 0 | 0.78 | 1.93 | 0 | 0 | 2.27 | 0.81 | 0.76 | 0.16 |
| 4.65 | 0 | 1.03 | 0 | 1.46 | 0.02 | 0 | 0 | 0.82 | 1.86 | 0 | 0 | 2.24 | 0.79 | 0.79 | 0.13 |
| 4.75 | 0 | 1.52 | 0 | 1.92 | 0.01 | 0 | 0 | 0.69 | 1.52 | 0 | 0 | 1.89 | 0.77 | 0.82 | 0.12 |
| 4.85 | 0.03 | 1.22 | 0 | 2.63 | 0.01 | 0 | 0 | 0.62 | 1.10 | 0 | 0 | 1.27 | 1.00 | 0.79 | 0.17 |
| 4.95 | 0.22 | 0.78 | 0 | 3.28 | 0.03 | 0 | 0 | 0.45 | 0.78 | 0 | 0 | 0.79 | 1.17 | 0.77 | 0.31 |
| 5.05 | 0.67 | 0.54 | 0 | 3.83 | 0.07 | 0 | 0 | 0.42 | 0.52 | 0 | 0 | 0.49 | 1.66 | 0.87 | 0.60 |
| 5.15 | 1.10 | 0.43 | 0 | 4.02 | 0.14 | 0 | 0 | 0.37 | 0.39 | 0 | 0 | 0.35 | 1.93 | 0.90 | 0.84 |
| 5.25 | 2.26 | 0.58 | 0 | 3.93 | 0.22 | 0 | 0 | 0.44 | 0.34 | 0 | 0 | 0.26 | 2.38 | 1.01 | 0.95 |
| 5.35 | 3.25 | 0.50 | 0 | 3.66 | 0.39 | 0 | 0 | 0.34 | 0.26 | 0 | 0 | 0.21 | 3.18 | 1.13 | 0.92 |
| 5.45 | 3.73 | 0.60 | 0 | 3.24 | 0.59 | 0 | 0 | 0.40 | 0.34 | 0 | 0.01 | 0.26 | 3.51 | 1.17 | 0.74 |
| 5.55 | 4.23 | 0.46 | 0 | 2.71 | 0.89 | 0 | 0 | 0.43 | 0.53 | 0 | 0.01 | 0.50 | 3.40 | 1.14 | 0.58 |
| 5.65 | 4.47 | 0.35 | 0 | 2.41 | 1.15 | 0 | 0 | 0.43 | 1.04 | 0 | 0.03 | 1.15 | 3.20 | 1.07 | 0.44 |
| 5.75 | 4.23 | 0.31 | 0 | 2.19 | 1.41 | 0.04 | 0 | 0.44 | 1.86 | 0 | 0.06 | 2.09 | 3.07 | 0.99 | 0.35 |
| 5.85 | 3.85 | 0.20 | 0 | 1.58 | 1.56 | 0.09 | 0.01 | 0.42 | 2.64 | 0.03 | 0.07 | 3.01 | 2.76 | 0.90 | 0.32 |
| 5.95 | 2.90 | 0.21 | 0 | 1.41 | 1.58 | 0.15 | 0.04 | 0.41 | 2.91 | 0.10 | 0.16 | 3.45 | 2.35 | 0.83 | 0.34 |

At 675 K:

| r (Å) | O–O | O–Fe | O–Co | O–Zn | O–Br | Fe–Fe | Fe–Co | Fe–Zn | Fe–Br | Co–Co | Co–Zn | Co–Br | Zn–Zn | Zn–Br | Br–Br |
| --- | --- | --- | --- | --- | --- | --- | --- | --- | --- | --- | --- | --- | --- | --- | --- |
| 1.65 | 0 | 0 | 0 | 0.04 | 0 | 0 | 0 | 0 | 0 | 0 | 0 | 0 | 0 | 0 | 0 |
| 1.75 | 0 | 0.56 | 0 | 3.53 | 0 | 0 | 0 | 0 | 0 | 0 | 0 | 0 | 0 | 0 | 0 |
| 1.85 | 0 | 6.78 | 0 | 29.09 | 0 | 0 | 0 | 0 | 0 | 0 | 0 | 0 | 0 | 0 | 0 |
| 1.95 | 0 | 12.28 | 0 | 46.52 | 0 | 0 | 0 | 0 | 0 | 0 | 0 | 0 | 0 | 0 | 0 |
| 2.05 | 0 | 6.51 | 0 | 26.89 | 0 | 0 | 0 | 0 | 0 | 0 | 0 | 0 | 0 | 0 | 0 |
| 2.15 | 0 | 2.41 | 0 | 11.17 | 0 | 0 | 0 | 0 | 0 | 0 | 0 | 0 | 0 | 0.13 | 0 |
| 2.25 | 0 | 0.62 | 0 | 4.58 | 0 | 0 | 0 | 0 | 0.06 | 0 | 0 | 0.15 | 0 | 1.32 | 0 |
| 2.35 | 0 | 0.18 | 0 | 1.98 | 0 | 0 | 0 | 0 | 0.91 | 0 | 0 | 1.77 | 0 | 3.70 | 0 |
| 2.45 | 0 | 0.23 | 0 | 1.10 | 0 | 0 | 0 | 0 | 3.83 | 0 | 0 | 5.51 | 0 | 3.64 | 0 |
| 2.55 | 0 | 0.19 | 0 | 0.65 | 0 | 0 | 0 | 0.02 | 6.59 | 0 | 0 | 8.01 | 0.34 | 2.02 | 0 |
| 2.65 | 0.70 | 0.25 | 0 | 0.46 | 0 | 0 | 0 | 0.19 | 6.26 | 0 | 0 | 6.80 | 1.14 | 0.96 | 0 |
| 2.75 | 3.48 | 0.25 | 0 | 0.67 | 0 | 0 | 0 | 0.38 | 4.20 | 0 | 0 | 4.20 | 2.32 | 0.48 | 0 |
| 2.85 | 6.43 | 0.14 | 0 | 0.72 | 0 | 0 | 0 | 0.65 | 2.20 | 0 | 0 | 2.15 | 3.83 | 0.25 | 0 |
| 2.95 | 9.20 | 0.40 | 0 | 0.65 | 0.03 | 0 | 0 | 1.21 | 1.05 | 0 | 0 | 0.98 | 5.04 | 0.19 | 0 |
| 3.05 | 12.44 | 0.48 | 0 | 0.96 | 0.16 | 0 | 0.01 | 1.75 | 0.52 | 0 | 0 | 0.47 | 7.32 | 0.18 | 0.01 |
| 3.15 | 13.26 | 0.46 | 0 | 1.27 | 0.40 | 0 | 0.06 | 2.22 | 0.30 | 0.01 | 0 | 0.21 | 9.60 | 0.21 | 0.02 |
| 3.25 | 12.87 | 0.70 | 0 | 1.38 | 0.86 | 0.08 | 0.20 | 2.59 | 0.15 | 0.14 | 0 | 0.09 | 10.58 | 0.25 | 0.19 |
| 3.35 | 14.03 | 0.59 | 0 | 2.14 | 1.53 | 0.32 | 0.78 | 2.61 | 0.10 | 0.39 | 0 | 0.04 | 10.81 | 0.27 | 0.65 |
| 3.45 | 11.47 | 0.63 | 0 | 3.40 | 2.32 | 0.70 | 2.08 | 2.49 | 0.09 | 1.17 | 0 | 0.02 | 9.08 | 0.37 | 1.63 |
| 3.55 | 9.48 | 0.58 | 0 | 4.22 | 2.99 | 1.31 | 4.31 | 2.17 | 0.09 | 2.90 | 0 | 0 | 6.37 | 0.43 | 2.96 |
| 3.65 | 6.38 | 0.41 | 0 | 5.30 | 3.27 | 2.24 | 7.04 | 1.74 | 0.11 | 4.70 | 0 | 0 | 4.57 | 0.60 | 4.05 |
| 3.75 | 3.24 | 0.38 | 0 | 5.61 | 2.95 | 3.21 | 8.31 | 1.31 | 0.16 | 5.99 | 0 | 0 | 3.31 | 0.62 | 4.26 |
| 3.85 | 1.12 | 0.51 | 0 | 5.57 | 2.42 | 2.33 | 7.87 | 0.98 | 0.17 | 5.39 | 0 | 0.01 | 2.61 | 0.67 | 3.78 |
| 3.95 | 0.40 | 0.76 | 0 | 4.98 | 1.59 | 1.82 | 5.84 | 0.74 | 0.22 | 3.89 | 0 | 0.03 | 1.74 | 0.69 | 2.94 |
| 4.05 | 0.15 | 0.68 | 0 | 4.43 | 0.97 | 1.09 | 3.18 | 0.70 | 0.25 | 2.21 | 0 | 0.10 | 1.43 | 0.71 | 2.08 |
| 4.15 | 0 | 0.68 | 0 | 3.96 | 0.48 | 0.51 | 1.70 | 0.62 | 0.41 | 0.80 | 0 | 0.23 | 1.19 | 0.75 | 1.38 |
| 4.25 | 0 | 0.84 | 0 | 3.10 | 0.28 | 0.30 | 0.45 | 0.76 | 0.68 | 0.28 | 0 | 0.49 | 1.17 | 0.72 | 0.87 |
| 4.35 | 0 | 0.73 | 0 | 2.54 | 0.16 | 0.07 | 0.16 | 0.76 | 0.99 | 0.10 | 0 | 0.94 | 1.01 | 0.80 | 0.54 |
| 4.45 | 0 | 0.73 | 0 | 1.99 | 0.08 | 0.02 | 0.04 | 0.68 | 1.42 | 0.03 | 0 | 1.52 | 1.11 | 0.76 | 0.35 |
| 4.55 | 0 | 0.65 | 0 | 1.61 | 0.05 | 0.01 | 0.01 | 0.64 | 1.66 | 0 | 0 | 1.98 | 0.98 | 0.79 | 0.21 |
| 4.65 | 0 | 1.03 | 0 | 1.58 | 0.03 | 0 | 0 | 0.71 | 1.75 | 0 | 0 | 2.06 | 1.01 | 0.76 | 0.16 |
| 4.75 | 0 | 1.28 | 0 | 1.95 | 0.02 | 0 | 0 | 0.71 | 1.50 | 0 | 0 | 1.77 | 1.09 | 0.77 | 0.15 |
| 4.85 | 0.14 | 1.12 | 0 | 2.51 | 0.02 | 0 | 0 | 0.59 | 1.18 | 0 | 0 | 1.34 | 1.34 | 0.80 | 0.20 |
| 4.95 | 0.34 | 0.94 | 0 | 3.00 | 0.03 | 0 | 0 | 0.50 | 0.82 | 0 | 0 | 0.90 | 1.47 | 0.81 | 0.36 |
| 5.05 | 0.60 | 0.53 | 0 | 3.72 | 0.08 | 0 | 0 | 0.49 | 0.58 | 0 | 0 | 0.60 | 1.64 | 0.82 | 0.58 |
| 5.15 | 1.31 | 0.68 | 0 | 3.80 | 0.14 | 0 | 0 | 0.49 | 0.44 | 0 | 0 | 0.38 | 2.12 | 0.92 | 0.76 |
| 5.25 | 1.98 | 0.59 | 0 | 3.56 | 0.23 | 0.01 | 0 | 0.43 | 0.35 | 0 | 0 | 0.29 | 2.47 | 1.01 | 0.88 |
| 5.35 | 2.73 | 0.65 | 0 | 3.39 | 0.37 | 0.01 | 0 | 0.39 | 0.36 | 0 | 0.01 | 0.28 | 2.75 | 1.14 | 0.82 |
| 5.45 | 3.32 | 0.48 | 0 | 3.27 | 0.59 | 0 | 0 | 0.43 | 0.43 | 0 | 0.02 | 0.38 | 2.91 | 1.14 | 0.74 |
| 5.55 | 4.47 | 0.43 | 0 | 2.68 | 0.85 | 0.01 | 0 | 0.43 | 0.67 | 0.01 | 0.02 | 0.64 | 3.00 | 1.16 | 0.60 |
| 5.65 | 4.70 | 0.40 | 0 | 2.50 | 1.10 | 0.02 | 0.01 | 0.52 | 1.13 | 0.02 | 0.07 | 1.18 | 2.76 | 1.09 | 0.49 |
| 5.75 | 4.19 | 0.33 | 0 | 2.15 | 1.34 | 0.05 | 0.01 | 0.46 | 1.79 | 0.03 | 0.09 | 2.00 | 2.87 | 1.00 | 0.42 |
| 5.85 | 3.89 | 0.30 | 0 | 1.85 | 1.51 | 0.13 | 0.04 | 0.46 | 2.31 | 0.07 | 0.10 | 2.71 | 2.78 | 0.92 | 0.37 |
| 5.95 | 3.24 | 0.24 | 0 | 1.62 | 1.49 | 0.28 | 0.09 | 0.47 | 2.69 | 0.19 | 0.14 | 3.14 | 2.64 | 0.84 | 0.41 |

At 800 K:

| r (Å) | O–O | O–Fe | O–Co | O–Zn | O–Br | Fe–Fe | Fe–Co | Fe–Zn | Fe–Br | Co–Co | Co–Zn | Co–Br | Zn–Zn | Zn–Br | Br–Br |
| --- | --- | --- | --- | --- | --- | --- | --- | --- | --- | --- | --- | --- | --- | --- | --- |
| 1.75 | 0 | 1.05 | 0 | 5.14 | 0 | 0 | 0 | 0 | 0 | 0 | 0 | 0 | 0 | 0 | 0 |
| 1.85 | 0 | 7.14 | 0 | 30.83 | 0 | 0 | 0 | 0 | 0 | 0 | 0 | 0 | 0 | 0 | 0 |
| 1.95 | 0 | 11.95 | 0 | 42.25 | 0 | 0 | 0 | 0 | 0 | 0 | 0 | 0 | 0 | 0 | 0 |
| 2.05 | 0 | 6.60 | 0 | 27.16 | 0 | 0 | 0 | 0 | 0 | 0 | 0 | 0 | 0 | 0 | 0 |
| 2.15 | 0 | 2.05 | 0 | 10.48 | 0 | 0 | 0 | 0 | 0.01 | 0 | 0 | 0 | 0 | 0.18 | 0 |
| 2.25 | 0 | 0.75 | 0 | 4.78 | 0 | 0 | 0 | 0 | 0.16 | 0 | 0 | 0.27 | 0 | 1.50 | 0 |
| 2.35 | 0 | 0.41 | 0 | 2.34 | 0 | 0 | 0 | 0 | 1.30 | 0 | 0 | 2.18 | 0 | 3.58 | 0 |
| 2.45 | 0 | 0.33 | 0 | 1.13 | 0 | 0 | 0 | 0.03 | 4.04 | 0 | 0 | 5.60 | 0.07 | 3.45 | 0 |
| 2.55 | 0 | 0.25 | 0 | 0.67 | 0 | 0 | 0 | 0.05 | 6.13 | 0 | 0 | 7.42 | 0.28 | 2.02 | 0 |
| 2.65 | 0.82 | 0.29 | 0 | 0.73 | 0 | 0 | 0 | 0.23 | 5.64 | 0 | 0 | 6.18 | 0.81 | 1.07 | 0 |
| 2.75 | 2.64 | 0.40 | 0 | 0.58 | 0 | 0 | 0 | 0.50 | 3.99 | 0 | 0 | 4.04 | 2.72 | 0.54 | 0 |
| 2.85 | 6.73 | 0.36 | 0 | 0.59 | 0 | 0 | 0 | 0.84 | 2.26 | 0 | 0 | 2.26 | 3.63 | 0.30 | 0 |
| 2.95 | 10.10 | 0.33 | 0 | 0.89 | 0.05 | 0 | 0.01 | 1.06 | 1.20 | 0 | 0 | 1.20 | 5.31 | 0.24 | 0 |
| 3.05 | 11.25 | 0.53 | 0 | 1.09 | 0.11 | 0 | 0.05 | 2.05 | 0.66 | 0 | 0 | 0.70 | 7.22 | 0.17 | 0.01 |
| 3.15 | 12.32 | 0.47 | 0 | 1.04 | 0.37 | 0.05 | 0.11 | 2.10 | 0.37 | 0.08 | 0 | 0.32 | 8.84 | 0.21 | 0.05 |
| 3.25 | 13.28 | 0.54 | 0 | 1.92 | 0.92 | 0.10 | 0.41 | 2.54 | 0.21 | 0.16 | 0 | 0.18 | 10.35 | 0.24 | 0.25 |
| 3.35 | 12.76 | 0.54 | 0 | 2.28 | 1.53 | 0.30 | 1.09 | 2.68 | 0.18 | 0.52 | 0 | 0.10 | 9.98 | 0.27 | 0.81 |
| 3.45 | 12.06 | 0.49 | 0 | 3.41 | 2.27 | 0.88 | 2.10 | 2.51 | 0.13 | 1.61 | 0 | 0.04 | 8.29 | 0.35 | 1.70 |
| 3.55 | 10.62 | 0.39 | 0 | 4.13 | 2.88 | 1.42 | 4.32 | 2.11 | 0.14 | 3.14 | 0 | 0.03 | 6.84 | 0.43 | 2.75 |
| 3.65 | 6.51 | 0.51 | 0 | 4.91 | 3.01 | 1.91 | 6.33 | 1.46 | 0.14 | 4.33 | 0 | 0.01 | 4.92 | 0.49 | 3.68 |
| 3.75 | 3.46 | 0.34 | 0 | 5.59 | 3.00 | 2.56 | 7.20 | 1.12 | 0.16 | 4.79 | 0 | 0.01 | 3.53 | 0.63 | 4.00 |
| 3.85 | 1.51 | 0.41 | 0 | 5.38 | 2.51 | 2.29 | 7.02 | 0.89 | 0.18 | 4.44 | 0 | 0.02 | 2.74 | 0.69 | 3.61 |
| 3.95 | 0.70 | 0.50 | 0 | 5.15 | 1.59 | 2.06 | 5.84 | 0.68 | 0.21 | 4.01 | 0 | 0.05 | 2.13 | 0.72 | 2.95 |
| 4.05 | 0.28 | 0.65 | 0 | 4.84 | 1.02 | 1.27 | 3.92 | 0.73 | 0.27 | 2.70 | 0 | 0.12 | 1.71 | 0.70 | 2.18 |
| 4.15 | 0.05 | 0.73 | 0 | 4.13 | 0.59 | 0.59 | 2.17 | 0.64 | 0.50 | 1.29 | 0 | 0.32 | 1.09 | 0.69 | 1.53 |
| 4.25 | 0.02 | 0.65 | 0 | 3.32 | 0.32 | 0.38 | 0.92 | 0.74 | 0.65 | 0.60 | 0 | 0.58 | 1.08 | 0.73 | 1.00 |
| 4.35 | 0 | 0.76 | 0 | 2.63 | 0.21 | 0.19 | 0.49 | 0.68 | 0.98 | 0.33 | 0 | 0.97 | 1.43 | 0.76 | 0.66 |
| 4.45 | 0 | 0.69 | 0 | 2.08 | 0.14 | 0.05 | 0.16 | 0.82 | 1.33 | 0.10 | 0 | 1.31 | 1.08 | 0.80 | 0.43 |
| 4.55 | 0.02 | 0.94 | 0 | 1.67 | 0.07 | 0.01 | 0.05 | 0.73 | 1.50 | 0.03 | 0 | 1.69 | 1.24 | 0.77 | 0.29 |
| 4.65 | 0.02 | 0.98 | 0 | 1.83 | 0.06 | 0.01 | 0.02 | 0.81 | 1.62 | 0.01 | 0 | 1.80 | 1.35 | 0.78 | 0.23 |
| 4.75 | 0.07 | 1.16 | 0 | 1.95 | 0.02 | 0 | 0 | 0.60 | 1.47 | 0.01 | 0 | 1.69 | 1.38 | 0.76 | 0.20 |
| 4.85 | 0.14 | 1.18 | 0 | 2.35 | 0.02 | 0 | 0 | 0.53 | 1.16 | 0 | 0 | 1.36 | 1.55 | 0.77 | 0.27 |
| 4.95 | 0.29 | 0.94 | 0 | 2.68 | 0.04 | 0 | 0 | 0.54 | 0.96 | 0 | 0 | 1.05 | 1.56 | 0.80 | 0.39 |
| 5.05 | 0.56 | 0.78 | 0 | 3.47 | 0.07 | 0 | 0 | 0.54 | 0.70 | 0 | 0 | 0.75 | 1.90 | 0.84 | 0.58 |
| 5.15 | 1.42 | 0.62 | 0 | 3.67 | 0.11 | 0 | 0 | 0.42 | 0.54 | 0 | 0 | 0.52 | 2.22 | 0.95 | 0.73 |
| 5.25 | 2.09 | 0.49 | 0 | 3.45 | 0.21 | 0.01 | 0 | 0.42 | 0.41 | 0 | 0.01 | 0.36 | 2.20 | 1.02 | 0.79 |
| 5.35 | 2.78 | 0.48 | 0 | 3.21 | 0.36 | 0.01 | 0 | 0.44 | 0.44 | 0.01 | 0.01 | 0.37 | 2.41 | 1.08 | 0.75 |
| 5.45 | 2.81 | 0.52 | 0 | 3.14 | 0.55 | 0.02 | 0 | 0.41 | 0.54 | 0.01 | 0.02 | 0.50 | 2.64 | 1.13 | 0.66 |
| 5.55 | 3.90 | 0.43 | 0 | 2.84 | 0.74 | 0.02 | 0 | 0.57 | 0.75 | 0.01 | 0.02 | 0.77 | 2.56 | 1.14 | 0.60 |
| 5.65 | 4.76 | 0.44 | 0 | 2.49 | 1.13 | 0.05 | 0.02 | 0.50 | 1.16 | 0.02 | 0.05 | 1.27 | 2.62 | 1.07 | 0.49 |
| 5.75 | 4.09 | 0.47 | 0 | 2.17 | 1.29 | 0.10 | 0.01 | 0.53 | 1.67 | 0.05 | 0.09 | 1.84 | 2.49 | 1.01 | 0.44 |
| 5.85 | 3.67 | 0.33 | 0 | 2.04 | 1.44 | 0.21 | 0.05 | 0.38 | 2.04 | 0.16 | 0.13 | 2.42 | 2.41 | 0.94 | 0.44 |
| 5.95 | 3.12 | 0.35 | 0 | 1.70 | 1.55 | 0.36 | 0.11 | 0.41 | 2.39 | 0.29 | 0.14 | 2.70 | 2.70 | 0.86 | 0.49 |

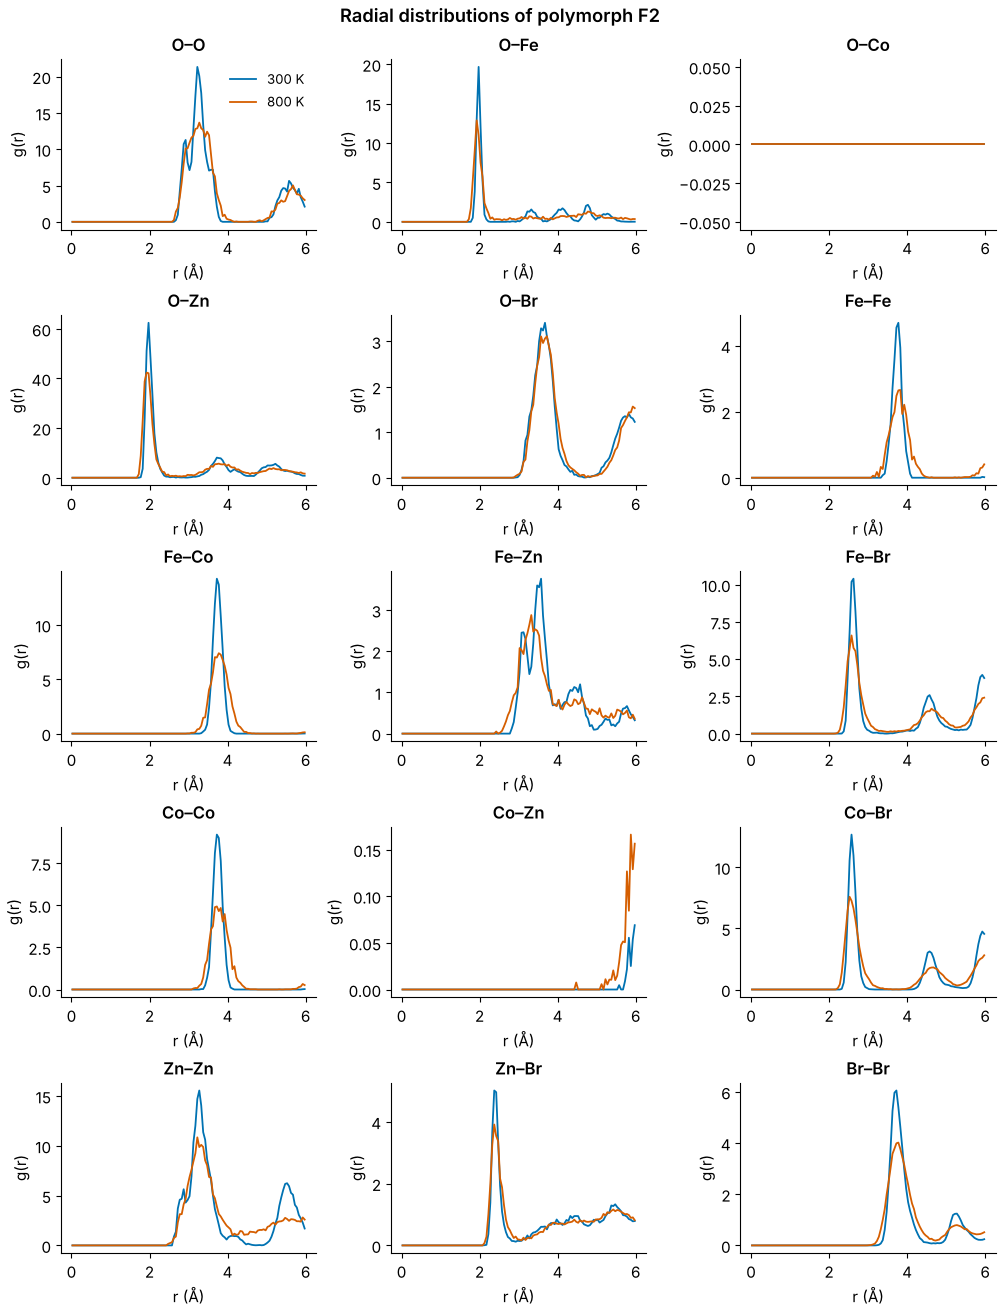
The radial distribution of each pair of elements in polymorph F2, at 300 and 800 K.

The number of neighbours is the integral of 4πr²ρ g(r) out to the minimum after the first peak, on the finer steps. A peak under 0.8 doesn't count, and a pair is left out unless g(r), smoothed, then falls to under 1 and under 0.6 of the peak within the range gathered.

| T (K) | Pair | Peak (Å) | Height | Minimum (Å) | Of the second round the first | Of the first round the second |
| --- | --- | --- | --- | --- | --- | --- |
| 300 | O–O | 3.23 | 21.3 | 4.00 | 4.00 | 4.00 |
| 425 | O–O | 3.28 | 18.6 | 4.15 | 4.00 | 4.00 |
| 550 | O–O | 3.28 | 16.1 | 4.25 | 4.00 | 4.00 |
| 675 | O–O | 3.33 | 14.1 | 4.25 | 4.00 | 4.00 |
| 800 | O–O | 3.28 | 13.7 | 4.40 | 4.00 | 4.00 |
| 300 | O–Fe | 1.98 | 19.7 | 2.40 | 0.67 | 0.40 |
| 425 | O–Fe | 1.98 | 15.5 | 2.45 | 0.67 | 0.40 |
| 550 | O–Fe | 1.93 | 14.4 | 2.60 | 0.69 | 0.41 |
| 675 | O–Fe | 1.98 | 12.8 | 2.50 | 0.69 | 0.41 |
| 800 | O–Fe | 1.93 | 12.9 | 2.60 | 0.71 | 0.42 |
| 300 | O–Zn | 1.98 | 62.5 | 2.95 | 3.32 | 1.99 |
| 425 | O–Zn | 1.98 | 56.2 | 2.90 | 3.27 | 1.96 |
| 550 | O–Zn | 1.93 | 49.9 | 2.85 | 3.10 | 1.86 |
| 675 | O–Zn | 1.93 | 50.0 | 2.65 | 2.98 | 1.79 |
| 800 | O–Zn | 1.93 | 42.4 | 2.85 | 2.97 | 1.78 |
| 300 | O–Br | 3.68 | 3.4 | 4.75 | 8.00 | 1.00 |
| 425 | O–Br | 3.68 | 3.4 | 4.65 | 7.99 | 1.00 |
| 550 | O–Br | 3.68 | 3.4 | 4.85 | 8.01 | 1.00 |
| 675 | O–Br | 3.68 | 3.4 | 4.80 | 8.00 | 1.00 |
| 800 | O–Br | 3.73 | 3.1 | 4.85 | 8.00 | 1.00 |
| 300 | Fe–Fe | 3.78 | 4.7 | 4.25 | 1.20 | 1.20 |
| 425 | Fe–Fe | 3.78 | 3.7 | 4.40 | 1.20 | 1.20 |
| 550 | Fe–Fe | 3.78 | 3.3 | 4.65 | 1.20 | 1.20 |
| 675 | Fe–Fe | 3.73 | 3.3 | 4.75 | 1.20 | 1.20 |
| 800 | Fe–Fe | 3.83 | 2.7 | 4.80 | 1.20 | 1.20 |
| 300 | Fe–Co | 3.73 | 14.2 | 4.35 | 3.60 | 3.60 |
| 425 | Fe–Co | 3.73 | 11.4 | 4.55 | 3.60 | 3.60 |
| 550 | Fe–Co | 3.73 | 9.6 | 4.60 | 3.60 | 3.60 |
| 675 | Fe–Co | 3.78 | 8.7 | 4.85 | 3.60 | 3.60 |
| 800 | Fe–Co | 3.78 | 7.4 | 4.95 | 3.60 | 3.60 |
| 300 | Fe–Zn | 3.58 | 3.8 | 4.10 | 1.62 | 1.62 |
| 425 | Fe–Zn | 3.53 | 3.4 | 5.00 | 2.39 | 2.39 |
| 550 | Fe–Zn | 3.33 | 2.8 | 5.40 | 2.56 | 2.56 |
| 675 | Fe–Zn | 3.33 | 2.7 | 5.40 | 2.52 | 2.52 |
| 800 | Fe–Zn | 3.33 | 2.9 | 5.25 | 2.37 | 2.37 |
| 300 | Fe–Br | 2.62 | 10.4 | 3.50 | 5.40 | 1.13 |
| 425 | Fe–Br | 2.58 | 8.5 | 3.50 | 5.39 | 1.12 |
| 550 | Fe–Br | 2.58 | 7.8 | 3.40 | 5.31 | 1.11 |
| 675 | Fe–Br | 2.58 | 6.9 | 3.50 | 5.32 | 1.11 |
| 800 | Fe–Br | 2.58 | 6.6 | 3.55 | 5.30 | 1.10 |
| 300 | Co–Co | 3.73 | 9.2 | 4.30 | 2.40 | 2.40 |
| 425 | Co–Co | 3.78 | 7.7 | 4.50 | 2.40 | 2.40 |
| 550 | Co–Co | 3.73 | 6.9 | 4.60 | 2.40 | 2.40 |
| 675 | Co–Co | 3.78 | 6.3 | 4.60 | 2.40 | 2.40 |
| 800 | Co–Co | 3.73 | 4.9 | 4.90 | 2.40 | 2.40 |
| 300 | Co–Br | 2.58 | 12.7 | 3.30 | 6.00 | 1.25 |
| 425 | Co–Br | 2.58 | 9.9 | 3.50 | 6.00 | 1.25 |
| 550 | Co–Br | 2.58 | 9.3 | 3.60 | 6.00 | 1.25 |
| 675 | Co–Br | 2.58 | 8.1 | 3.70 | 6.00 | 1.25 |
| 800 | Co–Br | 2.53 | 7.6 | 3.75 | 6.00 | 1.25 |
| 300 | Zn–Zn | 3.28 | 15.5 | 4.80 | 6.00 | 6.00 |
| 425 | Zn–Zn | 3.28 | 13.4 | 4.75 | 6.00 | 6.00 |
| 550 | Zn–Zn | 3.28 | 11.9 | 4.70 | 6.01 | 6.01 |
| 675 | Zn–Zn | 3.33 | 11.7 | 4.55 | 5.82 | 5.82 |
| 300 | Zn–Br | 2.38 | 5.0 | 2.95 | 2.08 | 0.43 |
| 425 | Zn–Br | 2.38 | 4.8 | 3.10 | 2.17 | 0.45 |
| 550 | Zn–Br | 2.43 | 4.2 | 3.05 | 2.19 | 0.46 |
| 675 | Zn–Br | 2.38 | 4.0 | 3.10 | 2.25 | 0.47 |
| 800 | Zn–Br | 2.38 | 3.9 | 3.10 | 2.26 | 0.47 |
| 300 | Br–Br | 3.73 | 6.0 | 4.70 | 10.97 | 10.97 |
| 425 | Br–Br | 3.73 | 5.3 | 4.70 | 10.98 | 10.98 |
| 550 | Br–Br | 3.78 | 4.7 | 4.70 | 10.93 | 10.93 |
| 675 | Br–Br | 3.73 | 4.3 | 4.75 | 10.96 | 10.96 |
| 800 | Br–Br | 3.78 | 4.0 | 4.75 | 10.93 | 10.93 |

### Vibrational spectra

Each element's spectrum is the power of the Fourier transform of its velocities, in overlapping windows of 4 ps, with the frequencies corrected for the time step. For comparison the 1134 harmonic modes of the same box were found at 0 K by finite displacements, up to 18.9 THz, and none is imaginary beyond 0.3i THz. The difference between the two is from expansion and anharmonic motion.

The spectrum of O in 1/THz, smoothed by a Gaussian of σ = 0.15 THz, up to 21.6 THz and without the empty rows:

| THz | Harmonic | 300 K | 425 K | 550 K | 675 K | 800 K |
| --- | --- | --- | --- | --- | --- | --- |
| 0.12 | 0.002 | 0.003 | 0.001 | 0.002 | 0.003 | 0.002 |
| 0.38 | 0.002 | 0.005 | 0.002 | 0.003 | 0.004 | 0.004 |
| 0.62 | 0.004 | 0.008 | 0.005 | 0.007 | 0.008 | 0.008 |
| 0.88 | 0.014 | 0.011 | 0.011 | 0.012 | 0.013 | 0.012 |
| 1.12 | 0.013 | 0.012 | 0.013 | 0.012 | 0.015 | 0.014 |
| 1.38 | 0.012 | 0.012 | 0.012 | 0.012 | 0.015 | 0.015 |
| 1.62 | 0.016 | 0.014 | 0.014 | 0.014 | 0.017 | 0.018 |
| 1.88 | 0.022 | 0.018 | 0.017 | 0.017 | 0.020 | 0.021 |
| 2.12 | 0.022 | 0.020 | 0.019 | 0.019 | 0.023 | 0.022 |
| 2.38 | 0.019 | 0.021 | 0.020 | 0.020 | 0.022 | 0.022 |
| 2.62 | 0.018 | 0.018 | 0.017 | 0.019 | 0.020 | 0.021 |
| 2.88 | 0.021 | 0.016 | 0.016 | 0.018 | 0.018 | 0.020 |
| 3.12 | 0.016 | 0.017 | 0.018 | 0.019 | 0.019 | 0.019 |
| 3.38 | 0.022 | 0.018 | 0.018 | 0.019 | 0.020 | 0.019 |
| 3.62 | 0.021 | 0.016 | 0.016 | 0.018 | 0.022 | 0.022 |
| 3.88 | 0.017 | 0.014 | 0.014 | 0.017 | 0.021 | 0.024 |
| 4.12 | 0.020 | 0.012 | 0.013 | 0.016 | 0.020 | 0.023 |
| 4.38 | 0.014 | 0.010 | 0.013 | 0.018 | 0.020 | 0.023 |
| 4.62 | 0.012 | 0.010 | 0.015 | 0.021 | 0.023 | 0.025 |
| 4.88 | 0.017 | 0.012 | 0.019 | 0.024 | 0.029 | 0.029 |
| 5.12 | 0.029 | 0.014 | 0.022 | 0.025 | 0.032 | 0.032 |
| 5.38 | 0.040 | 0.015 | 0.021 | 0.027 | 0.034 | 0.035 |
| 5.62 | 0.033 | 0.015 | 0.020 | 0.027 | 0.036 | 0.038 |
| 5.88 | 0.023 | 0.016 | 0.020 | 0.028 | 0.038 | 0.041 |
| 6.12 | 0.034 | 0.017 | 0.021 | 0.031 | 0.040 | 0.043 |
| 6.38 | 0.032 | 0.018 | 0.022 | 0.032 | 0.038 | 0.044 |
| 6.62 | 0.025 | 0.019 | 0.023 | 0.033 | 0.035 | 0.044 |
| 6.88 | 0.031 | 0.020 | 0.024 | 0.033 | 0.033 | 0.042 |
| 7.12 | 0.025 | 0.022 | 0.023 | 0.032 | 0.031 | 0.040 |
| 7.38 | 0.011 | 0.022 | 0.021 | 0.029 | 0.029 | 0.036 |
| 7.62 | 0.021 | 0.019 | 0.020 | 0.023 | 0.027 | 0.035 |
| 7.88 | 0.043 | 0.017 | 0.020 | 0.020 | 0.026 | 0.034 |
| 8.12 | 0.020 | 0.018 | 0.019 | 0.023 | 0.028 | 0.032 |
| 8.38 | 0.001 | 0.018 | 0.020 | 0.027 | 0.033 | 0.035 |
| 8.62 | 0.000 | 0.020 | 0.022 | 0.031 | 0.040 | 0.040 |
| 8.88 | 0.000 | 0.024 | 0.032 | 0.039 | 0.047 | 0.043 |
| 9.12 | 0.004 | 0.033 | 0.045 | 0.048 | 0.052 | 0.047 |
| 9.38 | 0.038 | 0.045 | 0.051 | 0.054 | 0.051 | 0.049 |
| 9.62 | 0.095 | 0.054 | 0.054 | 0.056 | 0.050 | 0.049 |
| 9.88 | 0.092 | 0.059 | 0.058 | 0.055 | 0.051 | 0.047 |
| 10.12 | 0.057 | 0.072 | 0.064 | 0.053 | 0.050 | 0.045 |
| 10.38 | 0.144 | 0.094 | 0.068 | 0.051 | 0.048 | 0.044 |
| 10.62 | 0.086 | 0.109 | 0.063 | 0.051 | 0.047 | 0.045 |
| 10.88 | 0.021 | 0.102 | 0.059 | 0.050 | 0.047 | 0.049 |
| 11.12 | 0.001 | 0.083 | 0.061 | 0.053 | 0.049 | 0.053 |
| 11.38 | 0.000 | 0.071 | 0.063 | 0.062 | 0.059 | 0.055 |
| 11.62 | 0.017 | 0.074 | 0.071 | 0.065 | 0.068 | 0.057 |
| 11.88 | 0.198 | 0.076 | 0.074 | 0.070 | 0.068 | 0.058 |
| 12.12 | 0.168 | 0.070 | 0.071 | 0.074 | 0.069 | 0.061 |
| 12.38 | 0.012 | 0.064 | 0.066 | 0.071 | 0.071 | 0.065 |
| 12.62 | 0.000 | 0.057 | 0.065 | 0.069 | 0.076 | 0.070 |
| 12.88 | 0.000 | 0.055 | 0.070 | 0.074 | 0.079 | 0.072 |
| 13.12 | 0.000 | 0.071 | 0.084 | 0.085 | 0.076 | 0.070 |
| 13.38 | 0.015 | 0.110 | 0.111 | 0.090 | 0.076 | 0.070 |
| 13.62 | 0.095 | 0.139 | 0.132 | 0.085 | 0.079 | 0.069 |
| 13.88 | 0.154 | 0.142 | 0.130 | 0.080 | 0.077 | 0.071 |
| 14.12 | 0.114 | 0.141 | 0.123 | 0.079 | 0.072 | 0.072 |
| 14.38 | 0.013 | 0.138 | 0.127 | 0.082 | 0.072 | 0.068 |
| 14.62 | 0.028 | 0.132 | 0.131 | 0.088 | 0.077 | 0.069 |
| 14.88 | 0.073 | 0.130 | 0.126 | 0.094 | 0.081 | 0.074 |
| 15.12 | 0.075 | 0.121 | 0.116 | 0.096 | 0.083 | 0.076 |
| 15.38 | 0.144 | 0.102 | 0.104 | 0.095 | 0.083 | 0.080 |
| 15.62 | 0.222 | 0.080 | 0.086 | 0.090 | 0.078 | 0.082 |
| 15.88 | 0.219 | 0.058 | 0.069 | 0.087 | 0.078 | 0.081 |
| 16.12 | 0.032 | 0.053 | 0.068 | 0.089 | 0.085 | 0.086 |
| 16.38 | 0.000 | 0.075 | 0.086 | 0.100 | 0.093 | 0.097 |
| 16.62 | 0.000 | 0.131 | 0.108 | 0.111 | 0.098 | 0.109 |
| 16.88 | 0.005 | 0.166 | 0.142 | 0.113 | 0.100 | 0.113 |
| 17.12 | 0.064 | 0.159 | 0.151 | 0.113 | 0.107 | 0.107 |
| 17.38 | 0.130 | 0.117 | 0.109 | 0.108 | 0.111 | 0.096 |
| 17.62 | 0.155 | 0.066 | 0.065 | 0.095 | 0.103 | 0.092 |
| 17.88 | 0.113 | 0.035 | 0.048 | 0.082 | 0.092 | 0.087 |
| 18.12 | 0.239 | 0.023 | 0.041 | 0.071 | 0.078 | 0.076 |
| 18.38 | 0.111 | 0.018 | 0.034 | 0.060 | 0.061 | 0.066 |
| 18.62 | 0.184 | 0.015 | 0.029 | 0.050 | 0.051 | 0.057 |
| 18.88 | 0.176 | 0.012 | 0.025 | 0.039 | 0.041 | 0.046 |
| 19.12 | 0.028 | 0.008 | 0.019 | 0.030 | 0.028 | 0.034 |
| 19.38 | 0.001 | 0.006 | 0.013 | 0.023 | 0.021 | 0.023 |
| 19.62 | 0.000 | 0.005 | 0.009 | 0.017 | 0.017 | 0.016 |
| 19.88 | 0.000 | 0.004 | 0.007 | 0.012 | 0.014 | 0.014 |
| 20.12 | 0.000 | 0.004 | 0.005 | 0.009 | 0.011 | 0.012 |
| 20.38 | 0.000 | 0.004 | 0.005 | 0.007 | 0.009 | 0.010 |
| 20.62 | 0.000 | 0.004 | 0.005 | 0.007 | 0.008 | 0.009 |
| 20.88 | 0.000 | 0.003 | 0.004 | 0.006 | 0.007 | 0.007 |
| 21.12 | 0.000 | 0.003 | 0.004 | 0.005 | 0.006 | 0.007 |
| 21.38 | 0.000 | 0.002 | 0.003 | 0.004 | 0.005 | 0.006 |
| 21.62 | 0.000 | 0.002 | 0.003 | 0.004 | 0.004 | 0.005 |

The spectrum of Fe in 1/THz, smoothed by a Gaussian of σ = 0.15 THz, up to 21.6 THz and without the empty rows:

| THz | Harmonic | 300 K | 425 K | 550 K | 675 K | 800 K |
| --- | --- | --- | --- | --- | --- | --- |
| 0.12 | 0.007 | 0.010 | 0.004 | 0.008 | 0.008 | 0.008 |
| 0.38 | 0.011 | 0.015 | 0.008 | 0.016 | 0.014 | 0.019 |
| 0.62 | 0.015 | 0.025 | 0.020 | 0.033 | 0.033 | 0.037 |
| 0.88 | 0.044 | 0.042 | 0.041 | 0.058 | 0.061 | 0.061 |
| 1.12 | 0.062 | 0.055 | 0.061 | 0.075 | 0.083 | 0.084 |
| 1.38 | 0.067 | 0.077 | 0.083 | 0.088 | 0.111 | 0.113 |
| 1.62 | 0.096 | 0.125 | 0.123 | 0.122 | 0.157 | 0.151 |
| 1.88 | 0.175 | 0.156 | 0.157 | 0.154 | 0.179 | 0.178 |
| 2.12 | 0.160 | 0.150 | 0.156 | 0.156 | 0.164 | 0.177 |
| 2.38 | 0.121 | 0.143 | 0.146 | 0.168 | 0.161 | 0.170 |
| 2.62 | 0.142 | 0.156 | 0.154 | 0.180 | 0.163 | 0.162 |
| 2.88 | 0.163 | 0.149 | 0.149 | 0.151 | 0.143 | 0.139 |
| 3.12 | 0.100 | 0.119 | 0.128 | 0.125 | 0.127 | 0.128 |
| 3.38 | 0.106 | 0.112 | 0.109 | 0.118 | 0.115 | 0.126 |
| 3.62 | 0.108 | 0.093 | 0.081 | 0.097 | 0.099 | 0.118 |
| 3.88 | 0.041 | 0.065 | 0.073 | 0.094 | 0.104 | 0.125 |
| 4.12 | 0.034 | 0.075 | 0.104 | 0.134 | 0.133 | 0.148 |
| 4.38 | 0.034 | 0.148 | 0.184 | 0.189 | 0.168 | 0.169 |
| 4.62 | 0.110 | 0.257 | 0.255 | 0.215 | 0.192 | 0.177 |
| 4.88 | 0.368 | 0.280 | 0.246 | 0.206 | 0.194 | 0.174 |
| 5.12 | 0.387 | 0.216 | 0.211 | 0.191 | 0.186 | 0.166 |
| 5.38 | 0.206 | 0.182 | 0.210 | 0.183 | 0.183 | 0.161 |
| 5.62 | 0.145 | 0.199 | 0.222 | 0.183 | 0.178 | 0.159 |
| 5.88 | 0.224 | 0.236 | 0.221 | 0.178 | 0.163 | 0.155 |
| 6.12 | 0.298 | 0.237 | 0.192 | 0.161 | 0.149 | 0.142 |
| 6.38 | 0.357 | 0.178 | 0.145 | 0.135 | 0.127 | 0.120 |
| 6.62 | 0.190 | 0.111 | 0.102 | 0.105 | 0.101 | 0.103 |
| 6.88 | 0.056 | 0.070 | 0.072 | 0.082 | 0.081 | 0.086 |
| 7.12 | 0.027 | 0.052 | 0.057 | 0.066 | 0.066 | 0.068 |
| 7.38 | 0.009 | 0.047 | 0.050 | 0.055 | 0.055 | 0.055 |
| 7.62 | 0.016 | 0.042 | 0.041 | 0.044 | 0.044 | 0.045 |
| 7.88 | 0.035 | 0.030 | 0.032 | 0.034 | 0.034 | 0.036 |
| 8.12 | 0.016 | 0.021 | 0.025 | 0.025 | 0.028 | 0.028 |
| 8.38 | 0.001 | 0.016 | 0.018 | 0.020 | 0.024 | 0.024 |
| 8.62 | 0.000 | 0.012 | 0.013 | 0.016 | 0.020 | 0.021 |
| 8.88 | 0.000 | 0.009 | 0.011 | 0.014 | 0.016 | 0.017 |
| 9.12 | 0.000 | 0.008 | 0.010 | 0.011 | 0.013 | 0.014 |
| 9.38 | 0.003 | 0.006 | 0.008 | 0.010 | 0.011 | 0.012 |
| 9.62 | 0.006 | 0.005 | 0.006 | 0.008 | 0.009 | 0.010 |
| 9.88 | 0.004 | 0.004 | 0.005 | 0.006 | 0.008 | 0.008 |
| 10.12 | 0.001 | 0.003 | 0.004 | 0.005 | 0.006 | 0.007 |
| 10.38 | 0.002 | 0.003 | 0.003 | 0.004 | 0.005 | 0.006 |
| 10.62 | 0.001 | 0.002 | 0.003 | 0.004 | 0.005 | 0.005 |
| 10.88 | 0.000 | 0.002 | 0.002 | 0.003 | 0.004 | 0.005 |
| 11.12 | 0.000 | 0.002 | 0.002 | 0.002 | 0.003 | 0.004 |
| 11.38 | 0.000 | 0.001 | 0.002 | 0.002 | 0.003 | 0.004 |
| 11.62 | 0.000 | 0.001 | 0.001 | 0.002 | 0.003 | 0.003 |
| 11.88 | 0.001 | 0.001 | 0.001 | 0.002 | 0.002 | 0.003 |
| 12.12 | 0.001 | 0.001 | 0.001 | 0.002 | 0.002 | 0.003 |
| 12.38 | 0.000 | 0.001 | 0.001 | 0.002 | 0.002 | 0.003 |
| 12.62 | 0.000 | 0.001 | 0.001 | 0.002 | 0.002 | 0.003 |
| 12.88 | 0.000 | 0.001 | 0.002 | 0.002 | 0.002 | 0.003 |
| 13.12 | 0.000 | 0.002 | 0.002 | 0.003 | 0.003 | 0.003 |
| 13.38 | 0.000 | 0.003 | 0.003 | 0.003 | 0.002 | 0.003 |
| 13.62 | 0.002 | 0.004 | 0.003 | 0.003 | 0.002 | 0.003 |
| 13.88 | 0.005 | 0.003 | 0.003 | 0.002 | 0.002 | 0.002 |
| 14.12 | 0.005 | 0.002 | 0.002 | 0.002 | 0.002 | 0.003 |
| 14.38 | 0.001 | 0.002 | 0.002 | 0.002 | 0.002 | 0.002 |
| 14.62 | 0.002 | 0.002 | 0.002 | 0.002 | 0.002 | 0.002 |
| 14.88 | 0.004 | 0.002 | 0.002 | 0.002 | 0.002 | 0.002 |
| 15.12 | 0.002 | 0.001 | 0.002 | 0.002 | 0.002 | 0.002 |
| 15.38 | 0.002 | 0.001 | 0.001 | 0.002 | 0.002 | 0.002 |
| 15.62 | 0.003 | 0.001 | 0.001 | 0.002 | 0.002 | 0.001 |
| 15.88 | 0.004 | 0.001 | 0.001 | 0.001 | 0.002 | 0.001 |
| 16.12 | 0.001 | 0.001 | 0.001 | 0.001 | 0.001 | 0.001 |
| 16.38 | 0.000 | 0.001 | 0.001 | 0.002 | 0.001 | 0.002 |
| 16.62 | 0.000 | 0.001 | 0.001 | 0.002 | 0.002 | 0.002 |
| 16.88 | 0.000 | 0.002 | 0.002 | 0.002 | 0.002 | 0.002 |
| 17.12 | 0.002 | 0.002 | 0.002 | 0.002 | 0.002 | 0.002 |
| 17.38 | 0.004 | 0.002 | 0.002 | 0.002 | 0.002 | 0.002 |
| 17.62 | 0.004 | 0.001 | 0.001 | 0.002 | 0.002 | 0.002 |
| 17.88 | 0.002 | 0.000 | 0.001 | 0.001 | 0.001 | 0.002 |
| 18.12 | 0.002 | 0.000 | 0.000 | 0.001 | 0.001 | 0.002 |
| 18.38 | 0.000 | 0.000 | 0.000 | 0.001 | 0.001 | 0.001 |
| 18.62 | 0.001 | 0.000 | 0.000 | 0.001 | 0.001 | 0.001 |
| 18.88 | 0.001 | 0.000 | 0.000 | 0.001 | 0.001 | 0.001 |
| 19.12 | 0.000 | 0.000 | 0.000 | 0.001 | 0.000 | 0.001 |

The spectrum of Co in 1/THz, smoothed by a Gaussian of σ = 0.15 THz, up to 21.6 THz and without the empty rows:

| THz | Harmonic | 300 K | 425 K | 550 K | 675 K | 800 K |
| --- | --- | --- | --- | --- | --- | --- |
| 0.12 | 0.007 | 0.010 | 0.003 | 0.007 | 0.006 | 0.008 |
| 0.38 | 0.012 | 0.015 | 0.008 | 0.015 | 0.012 | 0.018 |
| 0.62 | 0.013 | 0.025 | 0.019 | 0.029 | 0.028 | 0.035 |
| 0.88 | 0.037 | 0.044 | 0.042 | 0.052 | 0.058 | 0.060 |
| 1.12 | 0.058 | 0.060 | 0.068 | 0.075 | 0.084 | 0.089 |
| 1.38 | 0.068 | 0.078 | 0.091 | 0.099 | 0.105 | 0.122 |
| 1.62 | 0.090 | 0.123 | 0.130 | 0.134 | 0.148 | 0.164 |
| 1.88 | 0.176 | 0.163 | 0.173 | 0.160 | 0.181 | 0.187 |
| 2.12 | 0.174 | 0.166 | 0.168 | 0.159 | 0.165 | 0.178 |
| 2.38 | 0.130 | 0.145 | 0.139 | 0.158 | 0.153 | 0.174 |
| 2.62 | 0.114 | 0.145 | 0.144 | 0.162 | 0.166 | 0.171 |
| 2.88 | 0.146 | 0.154 | 0.147 | 0.149 | 0.164 | 0.154 |
| 3.12 | 0.121 | 0.129 | 0.130 | 0.134 | 0.150 | 0.149 |
| 3.38 | 0.083 | 0.121 | 0.127 | 0.135 | 0.133 | 0.144 |
| 3.62 | 0.129 | 0.098 | 0.104 | 0.116 | 0.116 | 0.134 |
| 3.88 | 0.036 | 0.054 | 0.080 | 0.112 | 0.132 | 0.143 |
| 4.12 | 0.015 | 0.069 | 0.133 | 0.188 | 0.184 | 0.169 |
| 4.38 | 0.020 | 0.200 | 0.275 | 0.270 | 0.223 | 0.189 |
| 4.62 | 0.191 | 0.367 | 0.346 | 0.259 | 0.218 | 0.187 |
| 4.88 | 0.643 | 0.349 | 0.268 | 0.202 | 0.192 | 0.172 |
| 5.12 | 0.406 | 0.224 | 0.189 | 0.176 | 0.178 | 0.165 |
| 5.38 | 0.197 | 0.173 | 0.175 | 0.172 | 0.173 | 0.167 |
| 5.62 | 0.147 | 0.187 | 0.182 | 0.177 | 0.169 | 0.161 |
| 5.88 | 0.223 | 0.215 | 0.182 | 0.170 | 0.157 | 0.148 |
| 6.12 | 0.280 | 0.205 | 0.163 | 0.147 | 0.134 | 0.130 |
| 6.38 | 0.296 | 0.149 | 0.124 | 0.116 | 0.110 | 0.112 |
| 6.62 | 0.146 | 0.090 | 0.086 | 0.084 | 0.089 | 0.094 |
| 6.88 | 0.029 | 0.051 | 0.058 | 0.066 | 0.071 | 0.073 |
| 7.12 | 0.008 | 0.033 | 0.047 | 0.057 | 0.058 | 0.057 |
| 7.38 | 0.001 | 0.032 | 0.043 | 0.046 | 0.047 | 0.044 |
| 7.62 | 0.000 | 0.031 | 0.034 | 0.034 | 0.036 | 0.034 |
| 7.88 | 0.000 | 0.023 | 0.025 | 0.024 | 0.028 | 0.027 |
| 8.12 | 0.000 | 0.015 | 0.017 | 0.018 | 0.022 | 0.021 |
| 8.38 | 0.000 | 0.010 | 0.012 | 0.014 | 0.017 | 0.017 |
| 8.62 | 0.000 | 0.007 | 0.010 | 0.012 | 0.014 | 0.014 |
| 8.88 | 0.000 | 0.006 | 0.008 | 0.011 | 0.011 | 0.013 |
| 9.12 | 0.000 | 0.005 | 0.008 | 0.009 | 0.010 | 0.011 |
| 9.38 | 0.000 | 0.004 | 0.006 | 0.007 | 0.008 | 0.009 |
| 9.62 | 0.000 | 0.003 | 0.005 | 0.006 | 0.007 | 0.008 |
| 9.88 | 0.000 | 0.002 | 0.004 | 0.005 | 0.006 | 0.006 |
| 10.12 | 0.000 | 0.002 | 0.003 | 0.004 | 0.005 | 0.005 |
| 10.38 | 0.000 | 0.002 | 0.003 | 0.003 | 0.004 | 0.005 |
| 10.62 | 0.000 | 0.001 | 0.002 | 0.003 | 0.003 | 0.004 |
| 10.88 | 0.000 | 0.001 | 0.002 | 0.002 | 0.003 | 0.003 |
| 11.12 | 0.000 | 0.001 | 0.001 | 0.002 | 0.002 | 0.003 |
| 11.38 | 0.000 | 0.001 | 0.001 | 0.002 | 0.002 | 0.002 |
| 11.62 | 0.000 | 0.000 | 0.001 | 0.001 | 0.002 | 0.002 |
| 11.88 | 0.000 | 0.000 | 0.001 | 0.001 | 0.001 | 0.002 |
| 12.12 | 0.000 | 0.000 | 0.001 | 0.001 | 0.001 | 0.001 |
| 12.38 | 0.000 | 0.000 | 0.001 | 0.001 | 0.001 | 0.001 |
| 12.62 | 0.000 | 0.000 | 0.000 | 0.001 | 0.001 | 0.001 |
| 12.88 | 0.000 | 0.000 | 0.000 | 0.001 | 0.001 | 0.001 |
| 13.12 | 0.000 | 0.000 | 0.000 | 0.000 | 0.001 | 0.001 |
| 13.38 | 0.000 | 0.000 | 0.000 | 0.000 | 0.001 | 0.001 |
| 13.62 | 0.000 | 0.000 | 0.000 | 0.000 | 0.000 | 0.001 |

The spectrum of Zn in 1/THz, smoothed by a Gaussian of σ = 0.15 THz, up to 21.6 THz and without the empty rows:

| THz | Harmonic | 300 K | 425 K | 550 K | 675 K | 800 K |
| --- | --- | --- | --- | --- | --- | --- |
| 0.12 | 0.009 | 0.015 | 0.009 | 0.018 | 0.022 | 0.015 |
| 0.38 | 0.010 | 0.027 | 0.019 | 0.032 | 0.037 | 0.034 |
| 0.62 | 0.024 | 0.050 | 0.042 | 0.061 | 0.067 | 0.065 |
| 0.88 | 0.082 | 0.078 | 0.080 | 0.095 | 0.105 | 0.099 |
| 1.12 | 0.091 | 0.088 | 0.101 | 0.108 | 0.126 | 0.123 |
| 1.38 | 0.092 | 0.099 | 0.110 | 0.117 | 0.141 | 0.147 |
| 1.62 | 0.127 | 0.129 | 0.141 | 0.140 | 0.167 | 0.179 |
| 1.88 | 0.201 | 0.168 | 0.174 | 0.168 | 0.190 | 0.198 |
| 2.12 | 0.210 | 0.198 | 0.192 | 0.181 | 0.189 | 0.194 |
| 2.38 | 0.163 | 0.194 | 0.190 | 0.169 | 0.172 | 0.174 |
| 2.62 | 0.136 | 0.168 | 0.167 | 0.154 | 0.152 | 0.150 |
| 2.88 | 0.171 | 0.158 | 0.156 | 0.151 | 0.139 | 0.141 |
| 3.12 | 0.130 | 0.165 | 0.157 | 0.150 | 0.132 | 0.139 |
| 3.38 | 0.152 | 0.170 | 0.148 | 0.139 | 0.129 | 0.133 |
| 3.62 | 0.140 | 0.152 | 0.131 | 0.122 | 0.125 | 0.126 |
| 3.88 | 0.122 | 0.122 | 0.116 | 0.105 | 0.109 | 0.110 |
| 4.12 | 0.111 | 0.089 | 0.093 | 0.087 | 0.091 | 0.092 |
| 4.38 | 0.059 | 0.063 | 0.073 | 0.076 | 0.081 | 0.085 |
| 4.62 | 0.058 | 0.057 | 0.069 | 0.076 | 0.079 | 0.084 |
| 4.88 | 0.097 | 0.060 | 0.074 | 0.081 | 0.085 | 0.086 |
| 5.12 | 0.086 | 0.070 | 0.083 | 0.088 | 0.095 | 0.092 |
| 5.38 | 0.086 | 0.086 | 0.095 | 0.098 | 0.105 | 0.101 |
| 5.62 | 0.074 | 0.104 | 0.112 | 0.107 | 0.107 | 0.106 |
| 5.88 | 0.095 | 0.110 | 0.122 | 0.106 | 0.105 | 0.105 |
| 6.12 | 0.151 | 0.106 | 0.113 | 0.106 | 0.106 | 0.104 |
| 6.38 | 0.127 | 0.107 | 0.106 | 0.119 | 0.104 | 0.105 |
| 6.62 | 0.128 | 0.114 | 0.107 | 0.128 | 0.101 | 0.111 |
| 6.88 | 0.144 | 0.123 | 0.116 | 0.129 | 0.103 | 0.114 |
| 7.12 | 0.117 | 0.140 | 0.133 | 0.131 | 0.109 | 0.111 |
| 7.38 | 0.114 | 0.145 | 0.129 | 0.120 | 0.106 | 0.095 |
| 7.62 | 0.162 | 0.115 | 0.101 | 0.091 | 0.087 | 0.073 |
| 7.88 | 0.146 | 0.084 | 0.076 | 0.066 | 0.064 | 0.057 |
| 8.12 | 0.053 | 0.069 | 0.063 | 0.053 | 0.050 | 0.048 |
| 8.38 | 0.002 | 0.061 | 0.053 | 0.044 | 0.045 | 0.041 |
| 8.62 | 0.000 | 0.047 | 0.041 | 0.037 | 0.041 | 0.036 |
| 8.88 | 0.000 | 0.028 | 0.032 | 0.034 | 0.036 | 0.032 |
| 9.12 | 0.003 | 0.019 | 0.027 | 0.031 | 0.028 | 0.027 |
| 9.38 | 0.024 | 0.015 | 0.021 | 0.026 | 0.020 | 0.022 |
| 9.62 | 0.041 | 0.011 | 0.015 | 0.019 | 0.016 | 0.017 |
| 9.88 | 0.030 | 0.009 | 0.011 | 0.014 | 0.013 | 0.013 |
| 10.12 | 0.017 | 0.008 | 0.009 | 0.011 | 0.011 | 0.011 |
| 10.38 | 0.042 | 0.007 | 0.007 | 0.008 | 0.009 | 0.009 |
| 10.62 | 0.021 | 0.007 | 0.006 | 0.007 | 0.007 | 0.007 |
| 10.88 | 0.004 | 0.006 | 0.006 | 0.006 | 0.006 | 0.007 |
| 11.12 | 0.000 | 0.006 | 0.006 | 0.006 | 0.006 | 0.007 |
| 11.38 | 0.000 | 0.005 | 0.006 | 0.006 | 0.006 | 0.006 |
| 11.62 | 0.001 | 0.006 | 0.006 | 0.006 | 0.007 | 0.006 |
| 11.88 | 0.013 | 0.006 | 0.006 | 0.006 | 0.006 | 0.006 |
| 12.12 | 0.011 | 0.005 | 0.006 | 0.006 | 0.006 | 0.006 |
| 12.38 | 0.001 | 0.005 | 0.005 | 0.006 | 0.006 | 0.005 |
| 12.62 | 0.000 | 0.004 | 0.005 | 0.006 | 0.006 | 0.006 |
| 12.88 | 0.000 | 0.004 | 0.005 | 0.005 | 0.006 | 0.006 |
| 13.12 | 0.000 | 0.004 | 0.005 | 0.006 | 0.005 | 0.005 |
| 13.38 | 0.001 | 0.006 | 0.006 | 0.006 | 0.005 | 0.005 |
| 13.62 | 0.006 | 0.007 | 0.007 | 0.005 | 0.005 | 0.005 |
| 13.88 | 0.008 | 0.007 | 0.007 | 0.005 | 0.005 | 0.005 |
| 14.12 | 0.005 | 0.007 | 0.007 | 0.005 | 0.005 | 0.005 |
| 14.38 | 0.001 | 0.007 | 0.007 | 0.005 | 0.005 | 0.004 |
| 14.62 | 0.001 | 0.007 | 0.007 | 0.005 | 0.005 | 0.004 |
| 14.88 | 0.004 | 0.006 | 0.006 | 0.005 | 0.005 | 0.004 |
| 15.12 | 0.004 | 0.005 | 0.006 | 0.005 | 0.004 | 0.004 |
| 15.38 | 0.007 | 0.005 | 0.005 | 0.005 | 0.004 | 0.005 |
| 15.62 | 0.010 | 0.004 | 0.004 | 0.005 | 0.004 | 0.005 |
| 15.88 | 0.009 | 0.003 | 0.004 | 0.005 | 0.004 | 0.004 |
| 16.12 | 0.001 | 0.003 | 0.004 | 0.005 | 0.004 | 0.005 |
| 16.38 | 0.000 | 0.003 | 0.004 | 0.005 | 0.005 | 0.005 |
| 16.62 | 0.000 | 0.006 | 0.005 | 0.006 | 0.005 | 0.005 |
| 16.88 | 0.000 | 0.006 | 0.006 | 0.005 | 0.005 | 0.006 |
| 17.12 | 0.002 | 0.005 | 0.006 | 0.005 | 0.005 | 0.005 |
| 17.38 | 0.004 | 0.004 | 0.004 | 0.005 | 0.005 | 0.005 |
| 17.62 | 0.005 | 0.002 | 0.003 | 0.005 | 0.005 | 0.005 |
| 17.88 | 0.005 | 0.001 | 0.002 | 0.004 | 0.005 | 0.004 |
| 18.12 | 0.013 | 0.001 | 0.002 | 0.004 | 0.004 | 0.004 |
| 18.38 | 0.006 | 0.001 | 0.002 | 0.003 | 0.003 | 0.003 |
| 18.62 | 0.011 | 0.001 | 0.002 | 0.003 | 0.003 | 0.003 |
| 18.88 | 0.011 | 0.001 | 0.002 | 0.002 | 0.002 | 0.003 |
| 19.12 | 0.002 | 0.000 | 0.001 | 0.002 | 0.002 | 0.002 |
| 19.38 | 0.000 | 0.000 | 0.001 | 0.001 | 0.001 | 0.001 |
| 19.62 | 0.000 | 0.000 | 0.001 | 0.001 | 0.001 | 0.001 |
| 19.88 | 0.000 | 0.000 | 0.000 | 0.001 | 0.001 | 0.001 |
| 20.12 | 0.000 | 0.000 | 0.000 | 0.001 | 0.001 | 0.001 |
| 20.38 | 0.000 | 0.000 | 0.000 | 0.000 | 0.001 | 0.001 |
| 20.62 | 0.000 | 0.000 | 0.000 | 0.000 | 0.000 | 0.001 |

The spectrum of Br in 1/THz, smoothed by a Gaussian of σ = 0.15 THz, up to 21.6 THz and without the empty rows:

| THz | Harmonic | 300 K | 425 K | 550 K | 675 K | 800 K |
| --- | --- | --- | --- | --- | --- | --- |
| 0.12 | 0.010 | 0.014 | 0.005 | 0.010 | 0.011 | 0.010 |
| 0.38 | 0.015 | 0.023 | 0.011 | 0.020 | 0.018 | 0.022 |
| 0.62 | 0.022 | 0.041 | 0.029 | 0.043 | 0.040 | 0.045 |
| 0.88 | 0.065 | 0.073 | 0.066 | 0.079 | 0.080 | 0.080 |
| 1.12 | 0.092 | 0.098 | 0.100 | 0.108 | 0.113 | 0.114 |
| 1.38 | 0.108 | 0.119 | 0.121 | 0.122 | 0.137 | 0.143 |
| 1.62 | 0.130 | 0.159 | 0.156 | 0.154 | 0.180 | 0.188 |
| 1.88 | 0.223 | 0.197 | 0.196 | 0.188 | 0.212 | 0.220 |
| 2.12 | 0.209 | 0.191 | 0.189 | 0.188 | 0.212 | 0.228 |
| 2.38 | 0.141 | 0.187 | 0.189 | 0.225 | 0.245 | 0.264 |
| 2.62 | 0.183 | 0.271 | 0.264 | 0.306 | 0.298 | 0.295 |
| 2.88 | 0.361 | 0.337 | 0.318 | 0.314 | 0.292 | 0.276 |
| 3.12 | 0.315 | 0.298 | 0.298 | 0.271 | 0.256 | 0.246 |
| 3.38 | 0.253 | 0.274 | 0.262 | 0.240 | 0.221 | 0.221 |
| 3.62 | 0.297 | 0.227 | 0.204 | 0.192 | 0.184 | 0.192 |
| 3.88 | 0.125 | 0.141 | 0.159 | 0.160 | 0.170 | 0.181 |
| 4.12 | 0.096 | 0.133 | 0.186 | 0.199 | 0.202 | 0.199 |
| 4.38 | 0.131 | 0.220 | 0.266 | 0.255 | 0.233 | 0.211 |
| 4.62 | 0.362 | 0.263 | 0.266 | 0.223 | 0.198 | 0.176 |
| 4.88 | 0.272 | 0.181 | 0.165 | 0.139 | 0.131 | 0.122 |
| 5.12 | 0.140 | 0.097 | 0.093 | 0.088 | 0.091 | 0.088 |
| 5.38 | 0.071 | 0.065 | 0.068 | 0.070 | 0.074 | 0.072 |
| 5.62 | 0.046 | 0.059 | 0.062 | 0.064 | 0.064 | 0.063 |
| 5.88 | 0.058 | 0.059 | 0.057 | 0.057 | 0.055 | 0.055 |
| 6.12 | 0.075 | 0.052 | 0.048 | 0.048 | 0.047 | 0.047 |
| 6.38 | 0.067 | 0.040 | 0.038 | 0.041 | 0.039 | 0.040 |
| 6.62 | 0.040 | 0.029 | 0.029 | 0.034 | 0.032 | 0.034 |
| 6.88 | 0.025 | 0.023 | 0.025 | 0.029 | 0.027 | 0.029 |
| 7.12 | 0.017 | 0.023 | 0.025 | 0.026 | 0.024 | 0.025 |
| 7.38 | 0.014 | 0.023 | 0.022 | 0.022 | 0.021 | 0.020 |
| 7.62 | 0.016 | 0.017 | 0.016 | 0.016 | 0.016 | 0.015 |
| 7.88 | 0.009 | 0.011 | 0.011 | 0.011 | 0.011 | 0.011 |
| 8.12 | 0.002 | 0.009 | 0.008 | 0.008 | 0.009 | 0.009 |
| 8.38 | 0.000 | 0.007 | 0.007 | 0.006 | 0.007 | 0.007 |
| 8.62 | 0.000 | 0.005 | 0.005 | 0.005 | 0.006 | 0.006 |
| 8.88 | 0.000 | 0.004 | 0.004 | 0.004 | 0.005 | 0.005 |
| 9.12 | 0.000 | 0.003 | 0.004 | 0.004 | 0.004 | 0.004 |
| 9.38 | 0.000 | 0.002 | 0.003 | 0.003 | 0.003 | 0.004 |
| 9.62 | 0.001 | 0.002 | 0.002 | 0.002 | 0.003 | 0.003 |
| 9.88 | 0.000 | 0.001 | 0.002 | 0.002 | 0.002 | 0.003 |
| 10.12 | 0.000 | 0.001 | 0.001 | 0.002 | 0.002 | 0.002 |
| 10.38 | 0.000 | 0.001 | 0.001 | 0.002 | 0.002 | 0.002 |
| 10.62 | 0.000 | 0.001 | 0.001 | 0.001 | 0.002 | 0.002 |
| 10.88 | 0.000 | 0.001 | 0.001 | 0.001 | 0.001 | 0.002 |
| 11.12 | 0.000 | 0.001 | 0.001 | 0.001 | 0.001 | 0.001 |
| 11.38 | 0.000 | 0.001 | 0.001 | 0.001 | 0.001 | 0.001 |
| 11.62 | 0.000 | 0.000 | 0.001 | 0.001 | 0.001 | 0.001 |
| 11.88 | 0.000 | 0.000 | 0.001 | 0.001 | 0.001 | 0.001 |
| 12.12 | 0.000 | 0.000 | 0.000 | 0.001 | 0.001 | 0.001 |
| 12.38 | 0.000 | 0.000 | 0.000 | 0.001 | 0.001 | 0.001 |
| 12.62 | 0.000 | 0.000 | 0.000 | 0.000 | 0.001 | 0.001 |
| 12.88 | 0.000 | 0.000 | 0.000 | 0.000 | 0.000 | 0.001 |

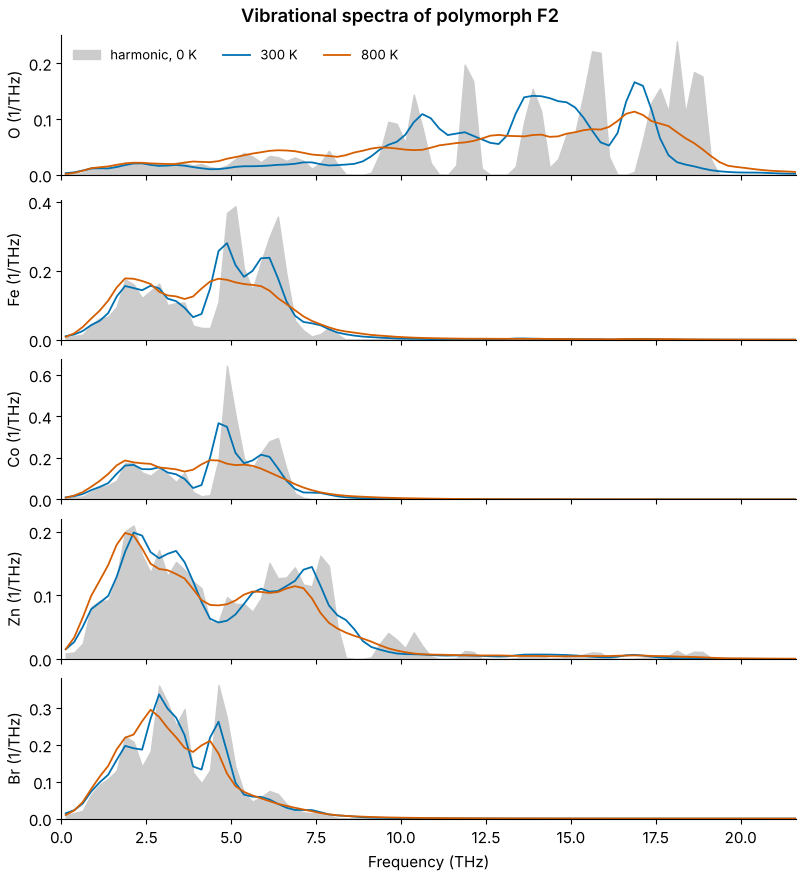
Each element's vibrational spectrum in polymorph F2, from its velocities at 300 and 800 K, over the harmonic spectrum of the same box at 0 K (grey). Each curve has an area of 1.

Each element's mean frequency is the first moment of its spectrum before smoothing, from 0.2 THz to a quarter above the highest harmonic mode. Broad tails count in it, so it can rise while the peaks fall. The table has it in THz, with the error from the scatter between parts of the run, and its change from the harmonic one.

| Element | Harmonic | 300 K | 425 K | 550 K | 675 K | 800 K |
| --- | --- | --- | --- | --- | --- | --- |
| O | 13.27 | 12.82 ± 0.08 (−3.4%) | 12.90 ± 0.09 (−2.8%) | 12.87 ± 0.06 (−3.0%) | 12.62 ± 0.19 (−4.9%) | 12.56 ± 0.05 (−5.4%) |
| Fe | 4.67 | 4.57 ± 0.02 (−2.1%) | 4.57 ± 0.01 (−2.2%) | 4.50 ± 0.04 (−3.5%) | 4.45 ± 0.03 (−4.6%) | 4.44 ± 0.02 (−4.9%) |
| Co | 4.40 | 4.31 ± 0.02 (−2.1%) | 4.30 ± 0.02 (−2.4%) | 4.24 ± 0.03 (−3.8%) | 4.21 ± 0.04 (−4.5%) | 4.14 ± 0.03 (−6.1%) |
| Zn | 4.99 | 4.81 ± 0.08 (−3.5%) | 4.86 ± 0.02 (−2.7%) | 4.87 ± 0.04 (−2.4%) | 4.70 ± 0.11 (−5.8%) | 4.66 ± 0.03 (−6.6%) |
| Br | 3.53 | 3.45 ± 0.01 (−2.1%) | 3.51 ± 0.02 (−0.7%) | 3.46 ± 0.02 (−2.0%) | 3.41 ± 0.02 (−3.4%) | 3.38 ± 0.02 (−4.2%) |

In the heating the potential warned, for 7% of the configurations, that its answers are less reliable.

In the runs beside the melt the potential warned, for 23% of the configurations, that its answers are less reliable.

## The melt of Zn5Fe5Co5Br24O3

Classical molecular dynamics of the melt in a learned interatomic potential, with diffusion from mean squared displacements and viscosity from the Green–Kubo relation. A melt has no memory of a polymorph, so this holds for the composition. The box holds 378 atoms for 82 ps, so the melt cannot part into two liquids or lose a gas as a real one might, and diffusion in so small a box is somewhat too slow. The nuclei are classical, and the potential has no explicit electrons.

A box of 378 atoms was melted at 1680 K and drawn out into a cube. Copies were run at 1.05, 1.2 and 1.35 times 870 K, a working value that was set from the runs on polymorph F2 and is not a melting point. Each settled for 12 ps and was measured for 20 ps at zero pressure, and then ran for 50 ps at its mean volume with a weak thermostat. The time step was 2 fs.

A run is left out if it swelled to over 2.5 times the volume of the crystal at rest, as when something boils off, or if its volume drifted steadily by over 6% from the first three tenths of the measured stretch to the last three. So is any run hotter than one that swelled.

| T (K) | Volume over the crystal's | Drift (%) | Kept |
| --- | --- | --- | --- |
| 910 | 1.37 ± 0.01 | -1.4 | yes |
| 1040 | 1.44 ± 0.02 | 3.4 | yes |
| 1170 | 1.46 ± 0.03 | 3.9 | yes |

At 1040 and 1170 K the volume still changed by over 3%, so the values there are rough.

### Density and heat capacity

The enthalpy is measured from the crystal at rest, whose volume is 23.87 Å³ per atom. Errors are from five blocks, and are doubled, since a melt's blocks are correlated. The density is 1.66054 × 68.250/V, where 68.250 is the mean atomic mass.

| T set (K) | T found (K) | Enthalpy (meV/atom) | V (Å³/atom) | Density (g/cm³) |
| --- | --- | --- | --- | --- |
| 910 | 906 | 345.5 ± 3.1 | 32.78 ± 0.35 | 3.457 ± 0.037 |
| 1040 | 1038 | 393.2 ± 3.9 | 34.34 ± 0.49 | 3.301 ± 0.047 |
| 1170 | 1172 | 443.3 ± 3.3 | 34.83 ± 0.73 | 3.254 ± 0.068 |

A melt that is still settling, or boiling, shows a drift. These are successive tenths of each measured stretch, as the enthalpy and V.

| Tenth | 910 K | 1040 K | 1170 K |
| --- | --- | --- | --- |
| 1 | 339.8, 32.35 | 386.6, 34.04 | 447.7, 34.16 |
| 2 | 347.8, 33.19 | 386.3, 33.24 | 446.9, 34.56 |
| 3 | 352.9, 33.09 | 394.4, 33.79 | 436.8, 34.95 |
| 4 | 349.3, 33.72 | 398.5, 34.05 | 453.1, 34.52 |
| 5 | 342.0, 32.75 | 393.6, 34.42 | 450.1, 34.06 |
| 6 | 341.8, 32.90 | 390.3, 34.53 | 441.2, 33.68 |
| 7 | 338.0, 32.63 | 388.5, 34.79 | 439.0, 34.64 |
| 8 | 353.7, 32.12 | 399.1, 35.18 | 438.7, 35.68 |
| 9 | 345.9, 32.25 | 394.0, 34.50 | 440.2, 36.14 |
| 10 | 343.9, 32.84 | 400.5, 34.82 | 439.6, 35.90 |

A straight line's slope is Σ (T − T̄) y / Σ (T − T̄)², with the temperatures found, and its error is from the points' errors or their scatter, whichever is larger. With y = ln V the expansion is 8.04/35379 = 227 ± 89 × 10⁻⁶/K, and with y the enthalpy the heat capacity is 13010/35379 = 0.3677 meV/K per atom, or 4.27 ± 0.20 k.

### Structure

g(r) is the density of one element's atoms at a distance r from another's, over their mean density. It was gathered in steps of 0.05 Å, and is printed in steps of 0.1 Å from the first that isn't empty.

At 910 K:

| r (Å) | O–O | O–Fe | O–Co | O–Zn | O–Br | Fe–Fe | Fe–Co | Fe–Zn | Fe–Br | Co–Co | Co–Zn | Co–Br | Zn–Zn | Zn–Br | Br–Br |
| --- | --- | --- | --- | --- | --- | --- | --- | --- | --- | --- | --- | --- | --- | --- | --- |
| 1.65 | 0 | 0.26 | 0.07 | 0.33 | 0 | 0 | 0 | 0 | 0 | 0 | 0 | 0 | 0 | 0 | 0 |
| 1.75 | 0 | 5.40 | 2.01 | 7.63 | 0 | 0 | 0 | 0 | 0 | 0 | 0 | 0 | 0 | 0 | 0 |
| 1.85 | 0 | 17.14 | 9.53 | 31.82 | 0 | 0 | 0 | 0 | 0 | 0 | 0 | 0 | 0 | 0 | 0 |
| 1.95 | 0 | 17.27 | 11.28 | 36.21 | 0 | 0 | 0 | 0 | 0 | 0 | 0 | 0 | 0 | 0 | 0 |
| 2.05 | 0 | 8.18 | 7.34 | 19.60 | 0 | 0 | 0 | 0 | 0 | 0 | 0 | 0 | 0 | 0.02 | 0 |
| 2.15 | 0 | 3.69 | 2.92 | 8.12 | 0 | 0 | 0 | 0 | 0.12 | 0 | 0 | 0.30 | 0 | 0.43 | 0 |
| 2.25 | 0 | 1.35 | 0.92 | 3.35 | 0 | 0.02 | 0.01 | 0 | 1.30 | 0 | 0 | 2.52 | 0 | 2.45 | 0 |
| 2.35 | 0.08 | 0.72 | 0.45 | 1.64 | 0 | 0 | 0 | 0 | 4.36 | 0.01 | 0 | 6.80 | 0 | 4.98 | 0 |
| 2.45 | 0.43 | 0.42 | 0.15 | 0.66 | 0 | 0.03 | 0.05 | 0.01 | 6.85 | 0.03 | 0 | 8.09 | 0.03 | 5.11 | 0 |
| 2.55 | 2.05 | 0.14 | 0.10 | 0.48 | 0 | 0.02 | 0.12 | 0.10 | 5.66 | 0.08 | 0.06 | 5.23 | 0.08 | 3.35 | 0 |
| 2.65 | 5.44 | 0.16 | 0.02 | 0.17 | 0 | 0.19 | 0.29 | 0.23 | 3.36 | 0.22 | 0.20 | 2.58 | 0.54 | 1.78 | 0 |
| 2.75 | 8.63 | 0.10 | 0.06 | 0.26 | 0.04 | 0.35 | 0.47 | 0.61 | 1.67 | 0.23 | 0.49 | 1.15 | 1.45 | 1.08 | 0 |
| 2.85 | 10.75 | 0.08 | 0.03 | 0.22 | 0.14 | 0.50 | 0.86 | 0.98 | 0.90 | 0.63 | 0.74 | 0.53 | 2.45 | 0.64 | 0 |
| 2.95 | 9.48 | 0.07 | 0.07 | 0.30 | 0.40 | 0.63 | 0.98 | 1.41 | 0.60 | 0.99 | 1.06 | 0.28 | 3.41 | 0.41 | 0.01 |
| 3.05 | 9.00 | 0.13 | 0.10 | 0.32 | 0.92 | 0.74 | 1.23 | 1.89 | 0.40 | 1.05 | 1.31 | 0.19 | 4.79 | 0.34 | 0.05 |
| 3.15 | 8.75 | 0.14 | 0.14 | 0.39 | 1.51 | 0.80 | 1.51 | 2.56 | 0.35 | 1.76 | 1.53 | 0.17 | 5.23 | 0.33 | 0.16 |
| 3.25 | 7.78 | 0.15 | 0.12 | 0.45 | 2.11 | 0.93 | 1.77 | 2.91 | 0.26 | 1.78 | 1.56 | 0.17 | 4.82 | 0.31 | 0.40 |
| 3.35 | 7.47 | 0.17 | 0.27 | 0.70 | 2.38 | 1.03 | 1.76 | 2.87 | 0.29 | 1.69 | 1.57 | 0.22 | 4.70 | 0.32 | 0.79 |
| 3.45 | 7.18 | 0.31 | 0.32 | 0.86 | 2.56 | 1.19 | 1.70 | 2.57 | 0.35 | 1.45 | 1.33 | 0.21 | 3.72 | 0.40 | 1.22 |
| 3.55 | 5.91 | 0.36 | 0.33 | 1.32 | 2.60 | 1.27 | 1.60 | 1.93 | 0.35 | 1.57 | 1.22 | 0.28 | 2.82 | 0.43 | 1.73 |
| 3.65 | 4.88 | 0.39 | 0.54 | 1.51 | 2.50 | 1.26 | 1.45 | 1.75 | 0.39 | 1.79 | 1.11 | 0.32 | 2.34 | 0.49 | 2.10 |
| 3.75 | 3.42 | 0.56 | 0.59 | 1.70 | 2.34 | 1.20 | 1.45 | 1.29 | 0.44 | 1.61 | 0.90 | 0.36 | 1.80 | 0.56 | 2.36 |
| 3.85 | 1.95 | 0.67 | 0.64 | 1.95 | 2.05 | 1.06 | 1.39 | 1.18 | 0.49 | 1.60 | 0.82 | 0.46 | 1.67 | 0.62 | 2.43 |
| 3.95 | 1.25 | 0.89 | 0.79 | 2.30 | 1.74 | 1.07 | 1.33 | 1.10 | 0.54 | 1.81 | 0.60 | 0.52 | 1.28 | 0.67 | 2.38 |
| 4.05 | 0.58 | 0.88 | 0.80 | 2.41 | 1.29 | 1.11 | 1.28 | 1.08 | 0.61 | 1.66 | 0.63 | 0.60 | 1.34 | 0.74 | 2.21 |
| 4.15 | 0.47 | 1.13 | 0.90 | 2.63 | 0.99 | 1.17 | 1.17 | 1.02 | 0.68 | 1.32 | 0.60 | 0.67 | 1.23 | 0.80 | 2.00 |
| 4.25 | 0.43 | 1.25 | 0.91 | 2.92 | 0.72 | 1.06 | 1.06 | 0.78 | 0.74 | 1.31 | 0.53 | 0.78 | 1.09 | 0.86 | 1.73 |
| 4.35 | 0.38 | 1.27 | 0.88 | 3.25 | 0.57 | 0.99 | 0.92 | 0.77 | 0.79 | 0.98 | 0.46 | 0.82 | 1.18 | 0.90 | 1.53 |
| 4.45 | 0.36 | 1.47 | 0.86 | 3.15 | 0.46 | 0.80 | 0.76 | 0.70 | 0.87 | 0.86 | 0.40 | 0.91 | 1.00 | 0.98 | 1.26 |
| 4.55 | 0.38 | 1.48 | 0.95 | 3.06 | 0.41 | 0.73 | 0.64 | 0.66 | 0.90 | 0.72 | 0.35 | 0.92 | 0.92 | 0.97 | 1.07 |
| 4.65 | 0.49 | 1.39 | 0.99 | 3.04 | 0.40 | 0.70 | 0.58 | 0.61 | 0.96 | 0.65 | 0.30 | 0.98 | 0.96 | 1.00 | 0.91 |
| 4.75 | 0.66 | 1.30 | 0.95 | 2.77 | 0.37 | 0.55 | 0.50 | 0.59 | 1.04 | 0.55 | 0.37 | 1.05 | 1.01 | 1.04 | 0.78 |
| 4.85 | 0.70 | 1.25 | 0.85 | 2.69 | 0.42 | 0.61 | 0.46 | 0.59 | 1.03 | 0.62 | 0.41 | 1.13 | 1.04 | 1.08 | 0.70 |
| 4.95 | 0.84 | 1.15 | 0.90 | 2.33 | 0.42 | 0.53 | 0.46 | 0.64 | 1.12 | 0.52 | 0.42 | 1.11 | 0.93 | 1.15 | 0.64 |
| 5.05 | 1.23 | 1.15 | 0.76 | 2.03 | 0.46 | 0.55 | 0.46 | 0.64 | 1.09 | 0.49 | 0.45 | 1.17 | 1.04 | 1.15 | 0.60 |
| 5.15 | 1.48 | 1.01 | 0.62 | 1.82 | 0.50 | 0.57 | 0.48 | 0.67 | 1.13 | 0.58 | 0.52 | 1.17 | 1.14 | 1.19 | 0.58 |
| 5.25 | 2.02 | 0.91 | 0.59 | 1.68 | 0.53 | 0.55 | 0.46 | 0.70 | 1.16 | 0.62 | 0.55 | 1.20 | 1.38 | 1.17 | 0.58 |
| 5.35 | 2.42 | 0.93 | 0.61 | 1.49 | 0.60 | 0.65 | 0.55 | 0.73 | 1.22 | 0.73 | 0.59 | 1.22 | 1.31 | 1.17 | 0.59 |
| 5.45 | 2.39 | 0.86 | 0.51 | 1.49 | 0.69 | 0.67 | 0.68 | 0.80 | 1.22 | 0.65 | 0.67 | 1.22 | 1.41 | 1.17 | 0.59 |
| 5.55 | 2.64 | 0.70 | 0.55 | 1.36 | 0.80 | 0.75 | 0.66 | 0.89 | 1.19 | 0.80 | 0.74 | 1.23 | 1.59 | 1.13 | 0.61 |
| 5.65 | 2.78 | 0.72 | 0.47 | 1.25 | 0.84 | 0.78 | 0.74 | 0.94 | 1.22 | 0.92 | 0.76 | 1.26 | 1.80 | 1.10 | 0.65 |
| 5.75 | 2.68 | 0.61 | 0.44 | 1.26 | 0.94 | 0.82 | 0.79 | 0.89 | 1.19 | 0.86 | 0.77 | 1.29 | 1.83 | 1.08 | 0.67 |
| 5.85 | 2.67 | 0.63 | 0.48 | 1.24 | 1.08 | 0.92 | 0.83 | 0.98 | 1.21 | 0.94 | 0.78 | 1.24 | 1.83 | 1.04 | 0.72 |
| 5.95 | 2.51 | 0.62 | 0.47 | 1.14 | 1.08 | 0.94 | 0.82 | 1.05 | 1.17 | 0.97 | 0.81 | 1.20 | 1.91 | 0.98 | 0.78 |

At 1040 K:

| r (Å) | O–O | O–Fe | O–Co | O–Zn | O–Br | Fe–Fe | Fe–Co | Fe–Zn | Fe–Br | Co–Co | Co–Zn | Co–Br | Zn–Zn | Zn–Br | Br–Br |
| --- | --- | --- | --- | --- | --- | --- | --- | --- | --- | --- | --- | --- | --- | --- | --- |
| 1.65 | 0 | 0.27 | 0.12 | 0.15 | 0 | 0 | 0 | 0 | 0 | 0 | 0 | 0 | 0 | 0 | 0 |
| 1.75 | 0 | 6.87 | 2.20 | 7.42 | 0 | 0 | 0 | 0 | 0 | 0 | 0 | 0 | 0 | 0 | 0 |
| 1.85 | 0 | 23.52 | 8.02 | 28.50 | 0 | 0 | 0 | 0 | 0 | 0 | 0 | 0 | 0 | 0 | 0 |
| 1.95 | 0 | 23.26 | 9.87 | 31.74 | 0 | 0 | 0 | 0 | 0 | 0 | 0 | 0 | 0 | 0 | 0 |
| 2.05 | 0 | 12.86 | 6.04 | 17.51 | 0 | 0 | 0 | 0 | 0 | 0 | 0 | 0.01 | 0 | 0.04 | 0 |
| 2.15 | 0 | 5.04 | 2.33 | 7.27 | 0 | 0 | 0.01 | 0 | 0.18 | 0 | 0 | 0.39 | 0 | 0.68 | 0 |
| 2.25 | 0 | 2.48 | 1.28 | 3.12 | 0 | 0.02 | 0.01 | 0 | 1.55 | 0 | 0.01 | 2.93 | 0 | 3.04 | 0 |
| 2.35 | 0.12 | 1.41 | 0.51 | 1.45 | 0 | 0.01 | 0.08 | 0.01 | 4.31 | 0 | 0.01 | 6.98 | 0 | 5.21 | 0 |
| 2.45 | 0.56 | 0.80 | 0.25 | 0.91 | 0 | 0.11 | 0.05 | 0.06 | 5.77 | 0.04 | 0.01 | 7.77 | 0.05 | 5.24 | 0 |
| 2.55 | 2.22 | 0.38 | 0.16 | 0.55 | 0 | 0.27 | 0.18 | 0.18 | 4.99 | 0.05 | 0.08 | 5.34 | 0.15 | 3.40 | 0 |
| 2.65 | 5.23 | 0.27 | 0.13 | 0.39 | 0.01 | 0.40 | 0.30 | 0.37 | 3.26 | 0.07 | 0.27 | 2.82 | 0.48 | 2.00 | 0 |
| 2.75 | 7.51 | 0.24 | 0.14 | 0.38 | 0.03 | 0.87 | 0.61 | 0.87 | 1.88 | 0.26 | 0.39 | 1.42 | 1.17 | 1.17 | 0 |
| 2.85 | 9.17 | 0.27 | 0.10 | 0.26 | 0.17 | 1.00 | 0.83 | 1.41 | 1.11 | 0.66 | 0.71 | 0.71 | 1.85 | 0.71 | 0 |
| 2.95 | 9.54 | 0.20 | 0.07 | 0.31 | 0.45 | 1.54 | 1.17 | 2.13 | 0.68 | 0.93 | 0.96 | 0.42 | 2.86 | 0.47 | 0.02 |
| 3.05 | 9.71 | 0.33 | 0.09 | 0.33 | 0.95 | 1.77 | 1.43 | 2.34 | 0.50 | 1.21 | 1.26 | 0.28 | 3.17 | 0.40 | 0.09 |
| 3.15 | 9.88 | 0.34 | 0.09 | 0.51 | 1.57 | 1.93 | 1.66 | 2.71 | 0.39 | 1.44 | 1.52 | 0.27 | 4.09 | 0.34 | 0.24 |
| 3.25 | 10.01 | 0.51 | 0.22 | 0.51 | 2.11 | 1.94 | 1.86 | 2.85 | 0.36 | 1.46 | 1.36 | 0.22 | 4.15 | 0.34 | 0.50 |
| 3.35 | 9.27 | 0.61 | 0.20 | 0.82 | 2.35 | 1.89 | 1.70 | 2.82 | 0.33 | 1.61 | 1.41 | 0.24 | 4.13 | 0.35 | 0.87 |
| 3.45 | 8.83 | 0.69 | 0.26 | 1.02 | 2.65 | 1.77 | 1.76 | 2.60 | 0.37 | 1.44 | 1.29 | 0.26 | 3.30 | 0.36 | 1.31 |
| 3.55 | 7.02 | 0.91 | 0.36 | 1.26 | 2.46 | 1.88 | 1.66 | 2.22 | 0.37 | 1.48 | 1.24 | 0.28 | 2.63 | 0.44 | 1.73 |
| 3.65 | 5.48 | 1.10 | 0.34 | 1.53 | 2.38 | 1.55 | 1.42 | 1.86 | 0.41 | 1.59 | 1.04 | 0.32 | 2.00 | 0.46 | 2.05 |
| 3.75 | 3.65 | 1.28 | 0.50 | 1.54 | 2.22 | 1.24 | 1.30 | 1.35 | 0.45 | 1.37 | 1.15 | 0.36 | 1.87 | 0.51 | 2.24 |
| 3.85 | 2.24 | 1.21 | 0.63 | 2.06 | 1.97 | 1.31 | 1.15 | 1.25 | 0.49 | 1.57 | 1.00 | 0.45 | 1.49 | 0.60 | 2.31 |
| 3.95 | 1.53 | 1.40 | 0.60 | 2.11 | 1.64 | 1.07 | 1.09 | 1.08 | 0.54 | 1.34 | 0.96 | 0.52 | 1.46 | 0.66 | 2.25 |
| 4.05 | 1.06 | 1.49 | 0.58 | 2.39 | 1.36 | 0.98 | 1.09 | 1.02 | 0.59 | 1.28 | 0.88 | 0.58 | 1.18 | 0.68 | 2.07 |
| 4.15 | 0.64 | 1.55 | 0.58 | 2.42 | 1.13 | 1.05 | 1.00 | 0.86 | 0.66 | 1.24 | 0.88 | 0.62 | 1.13 | 0.77 | 1.95 |
| 4.25 | 0.54 | 1.67 | 0.80 | 2.69 | 0.84 | 0.97 | 0.95 | 0.87 | 0.75 | 1.15 | 0.82 | 0.71 | 1.12 | 0.83 | 1.72 |
| 4.35 | 0.60 | 1.80 | 0.79 | 2.78 | 0.68 | 0.95 | 0.93 | 0.87 | 0.80 | 1.00 | 0.69 | 0.74 | 1.00 | 0.89 | 1.49 |
| 4.45 | 0.79 | 1.75 | 0.92 | 2.83 | 0.57 | 0.87 | 0.82 | 0.75 | 0.84 | 0.80 | 0.60 | 0.81 | 0.93 | 0.95 | 1.28 |
| 4.55 | 0.91 | 1.79 | 1.01 | 2.90 | 0.47 | 0.77 | 0.73 | 0.77 | 0.92 | 0.72 | 0.62 | 0.90 | 0.85 | 0.97 | 1.10 |
| 4.65 | 0.97 | 1.75 | 0.98 | 2.82 | 0.42 | 0.78 | 0.62 | 0.68 | 0.97 | 0.61 | 0.54 | 0.95 | 0.83 | 1.03 | 0.95 |
| 4.75 | 0.95 | 1.64 | 0.98 | 2.71 | 0.43 | 0.59 | 0.57 | 0.68 | 1.02 | 0.51 | 0.58 | 1.04 | 0.89 | 1.04 | 0.80 |
| 4.85 | 1.15 | 1.52 | 0.90 | 2.76 | 0.44 | 0.67 | 0.54 | 0.69 | 1.07 | 0.42 | 0.54 | 1.05 | 0.93 | 1.10 | 0.75 |
| 4.95 | 1.52 | 1.35 | 0.98 | 2.38 | 0.44 | 0.69 | 0.49 | 0.72 | 1.11 | 0.50 | 0.54 | 1.12 | 0.96 | 1.15 | 0.69 |
| 5.05 | 1.49 | 1.34 | 0.81 | 2.00 | 0.46 | 0.69 | 0.52 | 0.80 | 1.16 | 0.44 | 0.57 | 1.11 | 0.92 | 1.17 | 0.67 |
| 5.15 | 1.83 | 1.20 | 0.80 | 2.01 | 0.53 | 0.68 | 0.51 | 0.77 | 1.16 | 0.41 | 0.52 | 1.21 | 1.15 | 1.18 | 0.64 |
| 5.25 | 2.00 | 0.95 | 0.82 | 1.77 | 0.57 | 0.67 | 0.58 | 0.82 | 1.18 | 0.51 | 0.63 | 1.25 | 1.20 | 1.19 | 0.61 |
| 5.35 | 2.37 | 0.88 | 0.80 | 1.56 | 0.59 | 0.61 | 0.52 | 0.92 | 1.19 | 0.55 | 0.64 | 1.22 | 1.23 | 1.21 | 0.60 |
| 5.45 | 2.63 | 0.78 | 0.69 | 1.34 | 0.68 | 0.76 | 0.58 | 0.95 | 1.18 | 0.67 | 0.76 | 1.25 | 1.32 | 1.18 | 0.63 |
| 5.55 | 2.44 | 0.73 | 0.66 | 1.37 | 0.78 | 0.72 | 0.65 | 0.95 | 1.18 | 0.65 | 0.77 | 1.26 | 1.33 | 1.15 | 0.65 |
| 5.65 | 2.30 | 0.70 | 0.64 | 1.21 | 0.90 | 0.81 | 0.69 | 1.03 | 1.18 | 0.66 | 0.84 | 1.29 | 1.47 | 1.13 | 0.66 |
| 5.75 | 2.53 | 0.66 | 0.52 | 1.20 | 0.92 | 0.84 | 0.80 | 1.10 | 1.17 | 0.75 | 0.86 | 1.24 | 1.47 | 1.09 | 0.69 |
| 5.85 | 2.42 | 0.67 | 0.51 | 1.12 | 1.00 | 0.89 | 0.85 | 1.09 | 1.12 | 0.90 | 0.85 | 1.21 | 1.53 | 1.06 | 0.72 |
| 5.95 | 2.14 | 0.62 | 0.54 | 1.06 | 1.08 | 1.04 | 0.94 | 1.14 | 1.09 | 0.87 | 0.87 | 1.20 | 1.53 | 1.02 | 0.79 |

At 1170 K:

| r (Å) | O–O | O–Fe | O–Co | O–Zn | O–Br | Fe–Fe | Fe–Co | Fe–Zn | Fe–Br | Co–Co | Co–Zn | Co–Br | Zn–Zn | Zn–Br | Br–Br |
| --- | --- | --- | --- | --- | --- | --- | --- | --- | --- | --- | --- | --- | --- | --- | --- |
| 1.65 | 0 | 0.57 | 0.17 | 0.72 | 0 | 0 | 0 | 0 | 0 | 0 | 0 | 0 | 0 | 0 | 0 |
| 1.75 | 0 | 7.73 | 3.00 | 10.84 | 0 | 0 | 0 | 0 | 0 | 0 | 0 | 0 | 0 | 0 | 0 |
| 1.85 | 0 | 21.44 | 9.89 | 30.99 | 0 | 0 | 0 | 0 | 0 | 0 | 0 | 0 | 0 | 0 | 0 |
| 1.95 | 0 | 21.49 | 10.14 | 28.74 | 0 | 0 | 0 | 0 | 0 | 0 | 0 | 0 | 0 | 0 | 0 |
| 2.05 | 0 | 9.83 | 6.02 | 16.05 | 0 | 0 | 0 | 0 | 0.01 | 0 | 0 | 0.02 | 0 | 0.06 | 0 |
| 2.15 | 0 | 4.57 | 2.87 | 6.45 | 0 | 0 | 0.01 | 0 | 0.29 | 0 | 0 | 0.54 | 0 | 0.87 | 0 |
| 2.25 | 0.04 | 2.10 | 1.11 | 3.21 | 0 | 0 | 0.02 | 0 | 1.94 | 0.02 | 0 | 3.13 | 0 | 3.05 | 0 |
| 2.35 | 0.33 | 0.96 | 0.43 | 1.49 | 0 | 0.02 | 0.04 | 0.01 | 4.46 | 0.03 | 0.01 | 6.50 | 0 | 4.98 | 0 |
| 2.45 | 1.19 | 0.58 | 0.29 | 0.78 | 0 | 0.14 | 0.08 | 0.03 | 5.72 | 0.10 | 0.05 | 7.15 | 0.03 | 4.77 | 0 |
| 2.55 | 2.66 | 0.44 | 0.16 | 0.48 | 0 | 0.19 | 0.20 | 0.16 | 4.76 | 0.16 | 0.09 | 5.16 | 0.21 | 3.25 | 0 |
| 2.65 | 5.42 | 0.36 | 0.09 | 0.44 | 0.02 | 0.46 | 0.40 | 0.39 | 3.32 | 0.25 | 0.30 | 2.95 | 0.61 | 2.06 | 0 |
| 2.75 | 8.68 | 0.21 | 0.15 | 0.35 | 0.10 | 0.70 | 0.61 | 0.85 | 1.90 | 0.36 | 0.44 | 1.58 | 1.06 | 1.25 | 0 |
| 2.85 | 11.42 | 0.26 | 0.10 | 0.39 | 0.22 | 0.92 | 0.85 | 1.30 | 1.19 | 0.61 | 0.75 | 0.85 | 2.04 | 0.77 | 0.01 |
| 2.95 | 10.75 | 0.25 | 0.12 | 0.43 | 0.52 | 1.14 | 1.05 | 1.75 | 0.75 | 1.13 | 1.23 | 0.57 | 2.52 | 0.52 | 0.03 |
| 3.05 | 11.29 | 0.40 | 0.13 | 0.42 | 0.95 | 1.39 | 1.38 | 2.18 | 0.54 | 1.23 | 1.24 | 0.40 | 3.54 | 0.46 | 0.11 |
| 3.15 | 9.84 | 0.49 | 0.20 | 0.58 | 1.49 | 1.69 | 1.41 | 2.39 | 0.46 | 1.40 | 1.48 | 0.31 | 3.89 | 0.40 | 0.27 |
| 3.25 | 10.34 | 0.55 | 0.25 | 0.64 | 1.93 | 1.93 | 1.64 | 2.57 | 0.41 | 1.54 | 1.39 | 0.27 | 4.01 | 0.35 | 0.57 |
| 3.35 | 8.73 | 0.61 | 0.29 | 0.89 | 2.21 | 1.90 | 1.55 | 2.50 | 0.39 | 1.57 | 1.39 | 0.27 | 3.53 | 0.41 | 0.94 |
| 3.45 | 6.72 | 0.81 | 0.34 | 1.01 | 2.26 | 1.78 | 1.70 | 2.29 | 0.40 | 1.73 | 1.31 | 0.28 | 3.16 | 0.40 | 1.34 |
| 3.55 | 5.62 | 0.96 | 0.32 | 0.97 | 2.28 | 1.64 | 1.52 | 1.98 | 0.37 | 1.41 | 1.23 | 0.29 | 2.53 | 0.42 | 1.76 |
| 3.65 | 4.44 | 0.99 | 0.45 | 1.36 | 2.25 | 1.53 | 1.38 | 1.58 | 0.41 | 1.24 | 1.18 | 0.32 | 1.71 | 0.48 | 2.00 |
| 3.75 | 3.28 | 1.24 | 0.64 | 1.43 | 2.22 | 1.39 | 1.54 | 1.23 | 0.48 | 1.33 | 1.13 | 0.41 | 1.64 | 0.51 | 2.21 |
| 3.85 | 2.25 | 1.45 | 0.63 | 1.73 | 1.91 | 1.30 | 1.17 | 1.13 | 0.51 | 1.27 | 0.94 | 0.44 | 1.36 | 0.59 | 2.22 |
| 3.95 | 1.74 | 1.29 | 0.78 | 1.92 | 1.70 | 0.98 | 1.28 | 1.07 | 0.56 | 1.20 | 0.88 | 0.52 | 1.42 | 0.62 | 2.16 |
| 4.05 | 1.15 | 1.61 | 0.80 | 2.13 | 1.42 | 1.11 | 1.33 | 0.94 | 0.63 | 1.30 | 0.85 | 0.55 | 1.11 | 0.69 | 2.03 |
| 4.15 | 1.11 | 1.61 | 0.84 | 2.20 | 1.19 | 0.97 | 1.34 | 0.79 | 0.67 | 1.11 | 0.77 | 0.67 | 1.07 | 0.72 | 1.87 |
| 4.25 | 1.01 | 1.61 | 0.94 | 2.16 | 0.89 | 0.94 | 1.12 | 0.85 | 0.68 | 1.16 | 0.76 | 0.70 | 1.06 | 0.77 | 1.68 |
| 4.35 | 0.98 | 1.91 | 0.99 | 2.27 | 0.68 | 0.93 | 1.07 | 0.84 | 0.77 | 1.06 | 0.75 | 0.78 | 0.97 | 0.85 | 1.48 |
| 4.45 | 0.94 | 1.88 | 1.04 | 2.48 | 0.56 | 0.94 | 0.93 | 0.83 | 0.83 | 0.90 | 0.60 | 0.83 | 0.87 | 0.92 | 1.30 |
| 4.55 | 1.12 | 1.83 | 0.99 | 2.46 | 0.48 | 0.88 | 0.93 | 0.74 | 0.90 | 0.75 | 0.57 | 0.90 | 0.83 | 0.93 | 1.14 |
| 4.65 | 1.05 | 1.84 | 1.02 | 2.37 | 0.45 | 0.85 | 0.78 | 0.65 | 0.91 | 0.68 | 0.54 | 0.91 | 0.82 | 0.99 | 0.98 |
| 4.75 | 1.27 | 1.74 | 1.10 | 2.35 | 0.45 | 0.76 | 0.75 | 0.69 | 0.97 | 0.52 | 0.57 | 1.02 | 0.88 | 1.05 | 0.86 |
| 4.85 | 1.49 | 1.74 | 0.91 | 2.12 | 0.42 | 0.73 | 0.71 | 0.74 | 1.04 | 0.58 | 0.55 | 1.08 | 0.92 | 1.12 | 0.77 |
| 4.95 | 1.73 | 1.61 | 0.88 | 2.01 | 0.46 | 0.62 | 0.74 | 0.70 | 1.10 | 0.53 | 0.56 | 1.09 | 0.83 | 1.13 | 0.71 |
| 5.05 | 1.86 | 1.54 | 0.87 | 1.76 | 0.48 | 0.68 | 0.67 | 0.76 | 1.15 | 0.46 | 0.60 | 1.15 | 0.84 | 1.22 | 0.68 |
| 5.15 | 2.28 | 1.30 | 0.82 | 1.70 | 0.50 | 0.71 | 0.66 | 0.74 | 1.17 | 0.49 | 0.54 | 1.15 | 0.91 | 1.19 | 0.66 |
| 5.25 | 2.19 | 1.21 | 0.80 | 1.40 | 0.57 | 0.81 | 0.67 | 0.80 | 1.16 | 0.54 | 0.61 | 1.21 | 1.00 | 1.17 | 0.63 |
| 5.35 | 2.43 | 1.12 | 0.77 | 1.33 | 0.63 | 0.78 | 0.70 | 0.81 | 1.17 | 0.56 | 0.65 | 1.24 | 1.09 | 1.17 | 0.64 |
| 5.45 | 2.57 | 0.97 | 0.79 | 1.34 | 0.68 | 0.90 | 0.72 | 0.90 | 1.19 | 0.67 | 0.69 | 1.23 | 1.09 | 1.15 | 0.64 |
| 5.55 | 2.51 | 0.93 | 0.73 | 1.21 | 0.77 | 0.97 | 0.75 | 0.94 | 1.19 | 0.68 | 0.73 | 1.25 | 1.33 | 1.15 | 0.66 |
| 5.65 | 2.67 | 0.93 | 0.68 | 1.15 | 0.83 | 0.97 | 0.83 | 0.94 | 1.17 | 0.74 | 0.73 | 1.26 | 1.27 | 1.09 | 0.69 |
| 5.75 | 2.75 | 0.87 | 0.62 | 1.01 | 0.91 | 0.93 | 0.87 | 0.98 | 1.16 | 0.84 | 0.85 | 1.26 | 1.31 | 1.05 | 0.72 |
| 5.85 | 2.45 | 0.87 | 0.64 | 1.01 | 0.93 | 1.01 | 0.90 | 1.01 | 1.14 | 0.85 | 0.89 | 1.23 | 1.35 | 1.05 | 0.74 |
| 5.95 | 2.40 | 0.82 | 0.60 | 1.01 | 1.05 | 0.93 | 0.97 | 1.06 | 1.13 | 0.96 | 0.88 | 1.17 | 1.35 | 1.02 | 0.78 |

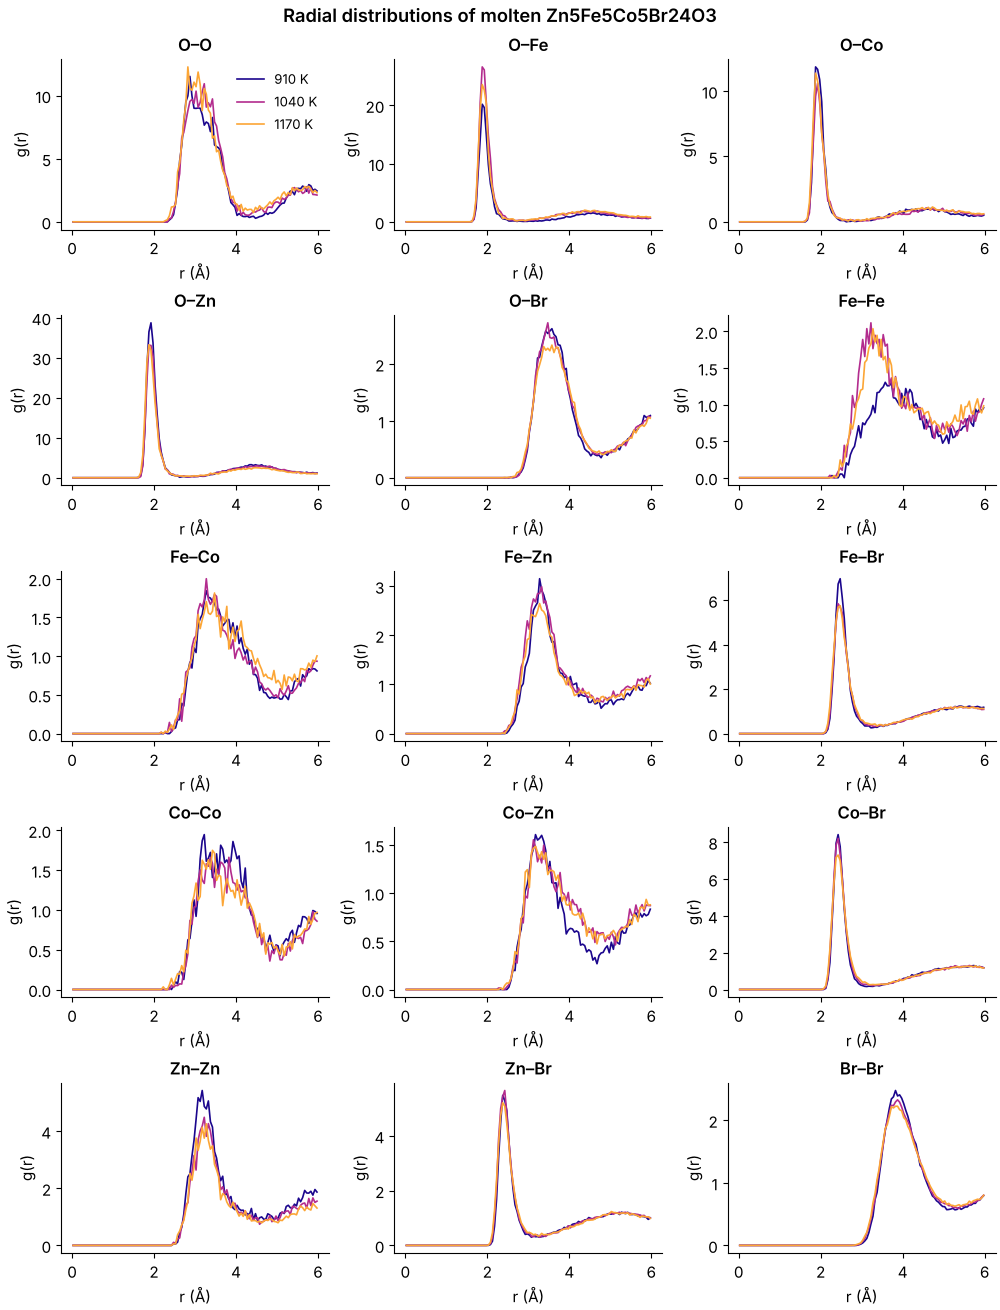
The radial distribution of each pair of elements in molten Zn5Fe5Co5Br24O3, at 910, 1040 and 1170 K.

The number of neighbours is the integral of 4πr²ρ g(r) out to the minimum after the first peak, on the finer steps. A peak under 0.8 doesn't count, and a pair is left out unless g(r), smoothed, then falls to under 1 and under 0.6 of the peak within the range gathered.

| T (K) | Pair | Peak (Å) | Height | Minimum (Å) | Of the second round the first | Of the first round the second |
| --- | --- | --- | --- | --- | --- | --- |
| 910 | O–O | 2.88 | 11.5 | 4.50 | 2.70 | 2.70 |
| 1040 | O–O | 3.23 | 10.9 | 4.30 | 2.83 | 2.83 |
| 1170 | O–O | 3.08 | 11.9 | 4.45 | 2.90 | 2.90 |
| 910 | O–Fe | 1.88 | 20.2 | 2.95 | 0.96 | 0.58 |
| 1040 | O–Fe | 1.88 | 26.6 | 2.95 | 1.32 | 0.79 |
| 1170 | O–Fe | 1.88 | 23.6 | 2.80 | 1.16 | 0.69 |
| 910 | O–Co | 1.88 | 11.9 | 2.70 | 0.62 | 0.37 |
| 1040 | O–Co | 1.93 | 10.6 | 3.00 | 0.54 | 0.32 |
| 1170 | O–Co | 1.88 | 11.4 | 2.80 | 0.57 | 0.34 |
| 910 | O–Zn | 1.93 | 38.7 | 2.75 | 1.94 | 1.17 |
| 1040 | O–Zn | 1.88 | 33.1 | 2.90 | 1.70 | 1.02 |
| 1170 | O–Zn | 1.88 | 33.2 | 2.85 | 1.66 | 1.00 |
| 910 | O–Br | 3.58 | 2.6 | 4.75 | 7.82 | 0.98 |
| 1040 | O–Br | 3.48 | 2.7 | 4.70 | 7.50 | 0.94 |
| 1170 | O–Br | 3.58 | 2.3 | 4.85 | 7.55 | 0.94 |
| 910 | Fe–Fe | 3.58 | 1.3 | 5.05 | 1.44 | 1.44 |
| 1040 | Fe–Fe | 3.23 | 2.1 | 4.85 | 1.62 | 1.62 |
| 1170 | Fe–Fe | 3.28 | 2.0 | 5.00 | 1.67 | 1.67 |
| 910 | Fe–Co | 3.28 | 1.8 | 5.10 | 1.70 | 1.70 |
| 1040 | Fe–Co | 3.28 | 2.0 | 5.00 | 1.57 | 1.57 |
| 1170 | Fe–Co | 3.48 | 1.8 | 5.15 | 1.81 | 1.81 |
| 910 | Fe–Zn | 3.28 | 3.2 | 4.85 | 1.77 | 1.77 |
| 1040 | Fe–Zn | 3.33 | 3.0 | 4.80 | 1.80 | 1.80 |
| 1170 | Fe–Zn | 3.28 | 2.6 | 4.70 | 1.57 | 1.57 |
| 910 | Fe–Br | 2.48 | 7.0 | 3.30 | 3.68 | 0.77 |
| 1040 | Fe–Br | 2.43 | 5.8 | 3.35 | 3.46 | 0.72 |
| 1170 | Fe–Br | 2.48 | 5.8 | 3.55 | 3.72 | 0.77 |
| 910 | Co–Co | 3.23 | 1.9 | 5.10 | 1.87 | 1.87 |
| 1040 | Co–Co | 3.38 | 1.7 | 5.15 | 1.62 | 1.62 |
| 1170 | Co–Co | 3.43 | 1.8 | 5.10 | 1.59 | 1.59 |
| 910 | Co–Zn | 3.18 | 1.6 | 4.70 | 1.02 | 1.02 |
| 1040 | Co–Zn | 3.12 | 1.6 | 5.15 | 1.40 | 1.40 |
| 1170 | Co–Zn | 3.18 | 1.5 | 4.70 | 1.12 | 1.12 |
| 910 | Co–Br | 2.43 | 8.4 | 3.20 | 3.75 | 0.78 |
| 1040 | Co–Br | 2.43 | 8.2 | 3.30 | 3.85 | 0.80 |
| 1170 | Co–Br | 2.43 | 7.3 | 3.30 | 3.81 | 0.79 |
| 910 | Zn–Zn | 3.18 | 5.4 | 4.65 | 2.65 | 2.65 |
| 1040 | Zn–Zn | 3.23 | 4.5 | 4.65 | 2.21 | 2.21 |
| 1170 | Zn–Zn | 3.28 | 4.3 | 4.60 | 2.03 | 2.03 |
| 910 | Zn–Br | 2.38 | 5.5 | 3.30 | 2.93 | 0.61 |
| 1040 | Zn–Br | 2.43 | 5.7 | 3.35 | 3.06 | 0.64 |
| 1170 | Zn–Br | 2.38 | 5.2 | 3.25 | 2.92 | 0.61 |
| 910 | Br–Br | 3.83 | 2.5 | 5.20 | 10.16 | 10.16 |
| 1040 | Br–Br | 3.88 | 2.3 | 5.35 | 10.27 | 10.27 |
| 1170 | Br–Br | 3.88 | 2.2 | 5.30 | 9.99 | 9.99 |

### Diffusion

The mean squared displacement of O, in Å²:

| Time (ps) | 910 K | 1040 K | 1170 K |
| --- | --- | --- | --- |
| 0.1 | 0.17 | 0.20 | 0.25 |
| 0.2 | 0.26 | 0.32 | 0.40 |
| 0.3 | 0.35 | 0.44 | 0.56 |
| 0.4 | 0.42 | 0.55 | 0.71 |
| 0.7 | 0.56 | 0.81 | 1.09 |
| 1.2 | 0.73 | 1.15 | 1.62 |
| 1.9 | 0.88 | 1.51 | 2.20 |
| 3.1 | 1.03 | 2.06 | 3.13 |
| 5.0 | 1.32 | 2.75 | 4.66 |
| 7.5 | 1.64 | 3.83 | 6.69 |
| 10.0 | 2.00 | 4.71 | 8.81 |
| 12.5 | 2.33 | 5.44 | 11.17 |
| 15.0 | 2.54 | 6.07 | 13.12 |
| 17.5 | 2.77 | 6.60 | 15.46 |
| 20.0 | 2.81 | 6.93 | 17.82 |

The mean squared displacement of Fe, in Å²:

| Time (ps) | 910 K | 1040 K | 1170 K |
| --- | --- | --- | --- |
| 0.1 | 0.20 | 0.25 | 0.28 |
| 0.2 | 0.44 | 0.54 | 0.64 |
| 0.3 | 0.65 | 0.79 | 0.95 |
| 0.4 | 0.78 | 0.99 | 1.21 |
| 0.7 | 1.13 | 1.49 | 1.90 |
| 1.2 | 1.54 | 2.19 | 2.89 |
| 1.9 | 1.87 | 2.97 | 4.05 |
| 3.1 | 2.30 | 4.10 | 5.94 |
| 5.0 | 3.05 | 5.73 | 8.86 |
| 7.5 | 3.93 | 8.10 | 12.62 |
| 10.0 | 4.74 | 10.38 | 16.12 |
| 12.5 | 5.53 | 12.36 | 20.03 |
| 15.0 | 6.22 | 13.99 | 23.86 |
| 17.5 | 6.96 | 15.43 | 27.25 |
| 20.0 | 7.74 | 16.93 | 30.65 |

The mean squared displacement of Co, in Å²:

| Time (ps) | 910 K | 1040 K | 1170 K |
| --- | --- | --- | --- |
| 0.1 | 0.19 | 0.22 | 0.25 |
| 0.2 | 0.40 | 0.49 | 0.58 |
| 0.3 | 0.57 | 0.72 | 0.87 |
| 0.4 | 0.70 | 0.89 | 1.11 |
| 0.7 | 1.03 | 1.40 | 1.77 |
| 1.2 | 1.39 | 2.07 | 2.71 |
| 1.9 | 1.72 | 2.82 | 3.84 |
| 3.1 | 2.12 | 3.98 | 5.65 |
| 5.0 | 2.87 | 5.71 | 8.43 |
| 7.5 | 3.71 | 8.19 | 11.98 |
| 10.0 | 4.50 | 10.77 | 15.63 |
| 12.5 | 5.13 | 13.23 | 19.31 |
| 15.0 | 5.86 | 15.30 | 22.90 |
| 17.5 | 6.44 | 16.95 | 25.78 |
| 20.0 | 7.42 | 18.93 | 28.64 |

The mean squared displacement of Zn, in Å²:

| Time (ps) | 910 K | 1040 K | 1170 K |
| --- | --- | --- | --- |
| 0.1 | 0.19 | 0.23 | 0.26 |
| 0.2 | 0.42 | 0.52 | 0.62 |
| 0.3 | 0.59 | 0.76 | 0.92 |
| 0.4 | 0.72 | 0.94 | 1.17 |
| 0.7 | 0.98 | 1.40 | 1.83 |
| 1.2 | 1.29 | 2.03 | 2.79 |
| 1.9 | 1.59 | 2.75 | 3.94 |
| 3.1 | 1.99 | 3.86 | 5.79 |
| 5.0 | 2.57 | 5.48 | 8.29 |
| 7.5 | 3.29 | 7.68 | 11.25 |
| 10.0 | 4.00 | 9.46 | 14.30 |
| 12.5 | 4.61 | 11.17 | 17.50 |
| 15.0 | 5.02 | 12.66 | 19.70 |
| 17.5 | 5.75 | 14.24 | 22.70 |
| 20.0 | 5.91 | 15.64 | 25.85 |

The mean squared displacement of Br, in Å²:

| Time (ps) | 910 K | 1040 K | 1170 K |
| --- | --- | --- | --- |
| 0.1 | 0.20 | 0.23 | 0.26 |
| 0.2 | 0.50 | 0.60 | 0.68 |
| 0.3 | 0.76 | 0.93 | 1.07 |
| 0.4 | 0.95 | 1.20 | 1.39 |
| 0.7 | 1.37 | 1.86 | 2.23 |
| 1.2 | 1.82 | 2.69 | 3.38 |
| 1.9 | 2.21 | 3.62 | 4.76 |
| 3.1 | 2.69 | 5.06 | 6.91 |
| 5.0 | 3.44 | 7.13 | 10.07 |
| 7.5 | 4.43 | 9.93 | 14.11 |
| 10.0 | 5.26 | 12.64 | 17.83 |
| 12.5 | 6.14 | 15.28 | 21.88 |
| 15.0 | 6.90 | 17.71 | 25.72 |
| 17.5 | 7.73 | 19.94 | 29.54 |
| 20.0 | 8.59 | 22.48 | 33.17 |

D is a sixth of the slope between a tenth and four tenths of the run, with an error from resampling the atoms. The table has it in 10⁻⁵ cm²/s, which is a tenth of an Å²/ps.

| Element | 910 K | 1040 K | 1170 K |
| --- | --- | --- | --- |
| O | under 0.17 ± 0.02 | 0.46 ± 0.05 | 1.46 ± 0.16 |
| Fe | 0.51 ± 0.07 | 1.23 ± 0.14 | 2.44 ± 0.20 |
| Co | 0.49 ± 0.06 | 1.47 ± 0.18 | 2.27 ± 0.23 |
| Zn | 0.38 ± 0.04 | 1.11 ± 0.10 | 1.93 ± 0.24 |
| Br | 0.56 ± 0.03 | 1.69 ± 0.09 | 2.57 ± 0.11 |

At 910 K some element had moved under 2 Å by the end of that stretch. The melt is then too thick, or too near a glass, for a viscosity from a run this short, and the small values of D are upper limits.

No ionic conductivity is given for a run that isn't fluid, or in which 3% of the anions or more are bonded to one another.

### Ionic conductivity

If the ions moved independently with their nominal charges, σ would be Σ N q² D / (V kT), which is 16.02 S/cm when q is in e, D in Å²/ps, V in Å³ and kT in eV. At 1040 K that is 16.02 × (27 × 2² × 0.0463 + 45 × 2² × 0.1235 + 45 × 2² × 0.1469 + 45 × 2² × 0.1114 + 216 × 1² × 0.1693)/(12979 × 0.0896) = 1.52 S/cm. Ions that are bound in a complex move together and carry less. So the second value uses the growth of the squared total dipole, Σ q r, between 1 and 3 ps, in the place of 6 t Σ N q² D. Its error is from five blocks.

| T (K) | Independent (S/cm) | Dipole's growth over 6 t V (e²/Å ps) | Together (S/cm) |
| --- | --- | --- | --- |
| 1040 | 1.52 ± 0.07 | 3.84e-3 ± 5.81e-4 | 0.69 ± 0.10 |
| 1170 | 2.30 ± 0.09 | 5.92e-3 ± 9.09e-4 | 0.94 ± 0.14 |

### Viscosity

The viscosity is V/kT times the integral of a shear stress's correlation with itself. Five independent shear stresses were followed, each in two halves of the run, and the error is the standard error of those ten. The table has the integral in mPa s against its upper limit.

| Limit (ps) | 910 K | 1040 K | 1170 K |
| --- | --- | --- | --- |
| 0.2 | 1.05 ± 0.06 | 0.92 ± 0.06 | 0.92 ± 0.07 |
| 0.4 | 1.30 ± 0.11 | 1.04 ± 0.11 | 1.19 ± 0.12 |
| 0.6 | 1.58 ± 0.17 | 1.20 ± 0.14 | 1.39 ± 0.18 |
| 0.8 | 1.77 ± 0.24 | 1.39 ± 0.15 | 1.57 ± 0.25 |
| 1.0 | 2.04 ± 0.28 | 1.50 ± 0.16 | 1.72 ± 0.32 |
| 1.2 | 2.29 ± 0.32 | 1.66 ± 0.20 | 1.89 ± 0.39 |
| 1.4 | 2.50 ± 0.35 | 1.75 ± 0.23 | 2.01 ± 0.45 |
| 1.6 | 2.72 ± 0.41 | 1.75 ± 0.26 | 2.11 ± 0.52 |
| 1.8 | 2.94 ± 0.45 | 1.79 ± 0.28 | 2.23 ± 0.57 |
| 2.0 | 3.06 ± 0.50 | 1.85 ± 0.31 | 2.34 ± 0.61 |
| 2.2 | 3.24 ± 0.53 | 1.89 ± 0.31 | 2.44 ± 0.64 |
| 2.4 | 3.48 ± 0.56 | 1.82 ± 0.33 | 2.51 ± 0.68 |
| 2.6 | 3.66 ± 0.60 | 1.82 ± 0.35 | 2.62 ± 0.72 |
| 2.8 | 3.83 ± 0.66 | 1.87 ± 0.36 | 2.72 ± 0.77 |
| 3.0 | 3.99 ± 0.70 | 1.87 ± 0.35 | 2.79 ± 0.81 |
| 3.2 | 4.15 ± 0.75 | 1.91 ± 0.34 | 2.86 ± 0.85 |
| 3.4 | 4.29 ± 0.79 | 1.93 ± 0.35 | 2.97 ± 0.89 |
| 3.6 | 4.42 ± 0.84 | 1.94 ± 0.36 | 3.17 ± 0.92 |
| 3.8 | 4.48 ± 0.89 | 1.92 ± 0.36 | 3.27 ± 0.96 |
| 4.0 | 4.53 ± 0.92 | 1.96 ± 0.37 | 3.31 ± 0.99 |

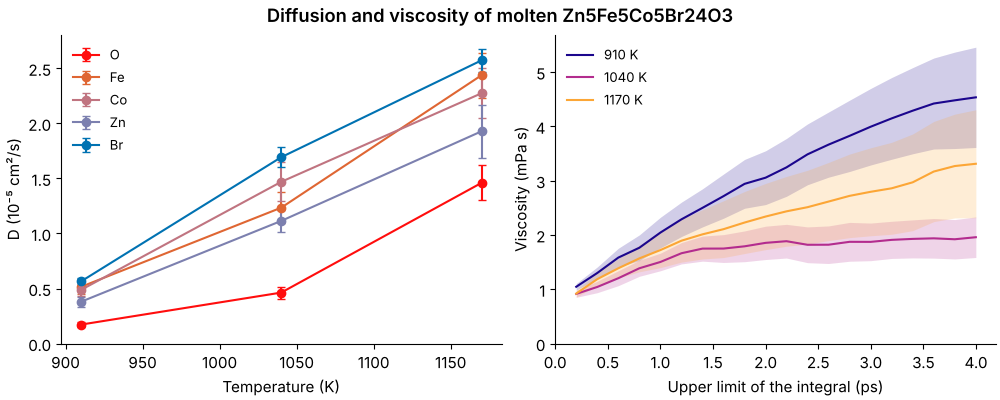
Each element's diffusion coefficient in molten Zn5Fe5Co5Br24O3 against temperature (left), and the Green–Kubo integral of its shear stress with its standard error (right). Its noise grows with the limit, so a viscosity is read from the first stretch that rises by under 15%, if there is one, and leaves out any later drift.

Noise grows with the limit, so the value taken is the mean over the first stretch, from 0.6, 1, 1.4 or 2 ps to twice that, in which the integral rises by under 15%. Half that stretch's change is added to its error in quadrature. Failing such a stretch the last is used, and gives only a lower limit if the rise is larger than the error. At 910 K it is not resolved. At 1040 K it is 1.82 ± 0.31 mPa s, from 1.4 to 2.8 ps. At 1170 K it is 2.82 ± 0.94 mPa s, from 2 to 4 ps.

In the runs of the melt the potential warned, for 2% of the configurations, that its answers are less reliable.

## Ion migration in Zn5Fe5Co5Br24O3, polymorph F2

Barriers to a vacancy's hops by the climbing-image nudged elastic band, in a learned interatomic potential that is given the cell's charge. It asks whether any ion moves easily enough to conduct. Only single vacancies are followed. Interstitials, the cost of making a vacancy, its trapping by dopants, grain boundaries and electronic conduction are left out, and the nuclei are classical. No run with vacancies was made. No barrier was checked in DFT.

Polymorph F2 has several orderings. Only F2-407 was run, and it stands for orderings that have 94% of the weight at 300 K. No run is long enough for the orderings to come to equilibrium, so each keeps the one that it began with unless atoms are seen to move.

### The cell

The hops below are between the numbered atoms of the cell as the potential relaxed it.

Relaxed again in the learned potential, the cell has 42 atoms, with a = 6.455, b = 6.473 and c = 27.724 Å, α = 86.3°, β = 88.6° and γ = 60.1°. Its volume is 23.871 Å³ per atom, 0.5% more than in r²SCAN+rVV10. This is the smallest cell with its shortest edges, and all directions below refer to it.

(This table is printed above, under “Molecular dynamics of Zn5Fe5Co5Br24O3, polymorph F2”.)

### Hops of an O vacancy

Taking out one O ion leaves a cell of charge +2, by the nominal charges, and that was given to the potential. The box was 2×2×1 cells, with 168 sites and a width of 11.2 Å. All energies are differences at one charge. In P1 the cell's 3 O sites are of 3 kinds, with 21 distinct hops of up to 6.5 Å. The shortest, and any others needed to join the sites, were calculated, 20 in all. A longer hop, or a way through another element's sites, can be easier, so the barriers below are upper bounds in that respect.

For each hop both ends were relaxed, and a band of seven images between them was relaxed with its highest image climbing to the saddle, until no nudged force was over 0.03 eV/Å. Each band follows, with the moving ion's fractional coordinates. Energies are measured from the lowest point of all the bands, which is the vacancy's lowest form and can lie between two sites. A band can settle on a ridge or fail to converge, so those that failed, and those within 0.25 eV of the highest crossing, were tried twice more from other starts. The lowest is kept.

Hop 1 takes the ion from the site of atom 3 in cell [0 0 −1] to that of atom 1. At the highest image its neighbours are Fe at 1.94, Zn at 1.99, Zn at 2.00, Zn at 2.00, O at 3.07, O at 3.34 Å.

| Path (Å) | x | y | z | Energy (eV) |
| --- | --- | --- | --- | --- |
| 0.00 | 0.561 | 0.232 | 0.006 | 0.413 |
| 1.49 | 0.444 | 0.285 | 0.002 | 0.995 |
| 2.98 | 0.290 | 0.347 | -0.009 | 1.154 |
| 4.48 | 0.288 | 0.350 | -0.013 | 1.044 |
| 5.97 | 0.219 | 0.315 | -0.002 | 1.238 |
| 7.46 | 0.130 | 0.251 | 0.006 | 0.881 |
| 8.95 | 0.097 | 0.236 | 0.009 | 0.613 |
| 10.45 | 0.091 | 0.234 | 0.004 | 0.772 |
| 11.94 | 0.089 | 0.237 | -0.001 | 1.563 |

Hop 2 takes the ion from the site of atom 2 in cell [−1 0 −1] to that of atom 1. At the highest image its neighbours are Zn at 1.90, Fe at 1.90, Zn at 1.94, O at 3.20, Zn at 3.25, Br at 3.29 Å.

| Path (Å) | x | y | z | Energy (eV) |
| --- | --- | --- | --- | --- |
| 0.00 | -0.365 | 0.679 | -0.017 | 0.415 |
| 1.57 | -0.347 | 0.685 | -0.011 | 0.653 |
| 3.14 | -0.334 | 0.680 | -0.003 | 1.033 |
| 4.71 | -0.320 | 0.671 | -0.003 | 0.739 |
| 6.27 | -0.220 | 0.542 | 0.002 | 1.153 |
| 8.39 | -0.004 | 0.342 | 0.005 | 0.881 |
| 10.51 | 0.064 | 0.265 | -0.003 | 0.361 |
| 12.62 | 0.107 | 0.221 | -0.008 | 0.126 |
| 14.75 | 0.107 | 0.226 | -0.006 | 0.962 |

Hop 3 takes the ion from the site of atom 3 in cell [0 1 0] to that of atom 2. At the highest image its neighbours are Zn at 1.87, Zn at 1.88, Zn at 1.91, O at 3.14, Zn at 3.23, Fe at 3.27 Å.

| Path (Å) | x | y | z | Energy (eV) |
| --- | --- | --- | --- | --- |
| 0.00 | 0.546 | 1.224 | 1.001 | 0.961 |
| 2.57 | 0.544 | 1.231 | 1.002 | 0.000 |
| 5.17 | 0.547 | 1.205 | 0.995 | 0.443 |
| 7.76 | 0.592 | 1.083 | 1.022 | 0.317 |
| 10.34 | 0.607 | 1.034 | 1.021 | 0.348 |
| 12.92 | 0.612 | 1.020 | 1.020 | 0.878 |
| 15.52 | 0.718 | 0.840 | 1.007 | 0.991 |
| 18.11 | 0.617 | 0.714 | 1.005 | 0.576 |
| 20.70 | 0.596 | 0.713 | 0.998 | 1.565 |

Hop 4 takes the ion from the site of atom 3 in cell [0 0 0] to that of atom 2. At the highest image its neighbours are Zn at 1.92, Zn at 1.93, Zn at 2.00, Zn at 2.16, O at 3.19, Br at 3.19 Å.

| Path (Å) | x | y | z | Energy (eV) |
| --- | --- | --- | --- | --- |
| 0.00 | 0.551 | 0.213 | 0.993 | 0.961 |
| 2.53 | 0.543 | 0.283 | 1.003 | 1.115 |
| 5.03 | 0.523 | 0.340 | 1.018 | 0.907 |
| 7.50 | 0.552 | 0.468 | 1.012 | 1.228 |
| 9.98 | 0.521 | 0.646 | 0.998 | 0.602 |
| 12.46 | 0.548 | 0.667 | 0.994 | 0.599 |
| 14.93 | 0.543 | 0.681 | 0.987 | 0.545 |
| 17.39 | 0.595 | 0.679 | 0.985 | 0.586 |
| 19.82 | 0.592 | 0.676 | 0.995 | 1.563 |

Hop 10 takes the ion from the site of atom 3 in cell [0 −1 −1] to that of atom 1. At the highest image its neighbours are Fe at 1.84, Zn at 1.89, Zn at 1.94, O at 2.73, Br at 3.19, Br at 3.26 Å.

| Path (Å) | x | y | z | Energy (eV) |
| --- | --- | --- | --- | --- |
| 0.00 | 0.556 | -0.782 | 0.000 | 0.416 |
| 3.06 | 0.499 | -0.686 | 0.009 | 1.438 |
| 6.12 | 0.265 | -0.426 | 0.014 | 1.844 |
| 9.17 | 0.248 | -0.357 | 0.010 | 1.799 |
| 12.20 | 0.185 | -0.138 | 0.003 | 2.215 |
| 15.38 | 0.198 | 0.086 | 0.016 | 1.358 |
| 18.52 | 0.113 | 0.217 | 0.001 | 0.621 |
| 21.65 | 0.124 | 0.209 | 0.003 | 1.657 |
| 24.78 | 0.099 | 0.229 | 0.000 | 1.563 |

Hop 12 takes the ion from the site of atom 3 in cell [−1 1 0] to that of atom 2. At the highest image its neighbours are Fe at 1.84, Zn at 2.10, Zn at 2.12, Zn at 2.23, O at 2.79, Br at 2.84 Å.

| Path (Å) | x | y | z | Energy (eV) |
| --- | --- | --- | --- | --- |
| 0.00 | -0.451 | 1.224 | 0.997 | 0.961 |
| 2.09 | -0.415 | 1.165 | 1.007 | 1.691 |
| 4.18 | -0.395 | 1.151 | 1.009 | 1.847 |
| 6.26 | -0.226 | 0.966 | 1.013 | 3.198 |
| 8.33 | 0.017 | 0.760 | 1.018 | 3.595 |
| 10.15 | 0.171 | 0.721 | 1.015 | 3.369 |
| 11.95 | 0.352 | 0.742 | 1.014 | 2.891 |
| 13.74 | 0.572 | 0.691 | 0.997 | 1.025 |
| 15.52 | 0.622 | 0.705 | 0.999 | 0.314 |

Hop 16 takes the ion from the site of atom 2 in cell [0 −1 0] to that of atom 2. At the highest image its neighbours are O at 1.51, Fe at 1.89, Zn at 2.20, Zn at 2.63, Br at 2.93, O at 3.03 Å.

| Path (Å) | x | y | z | Energy (eV) |
| --- | --- | --- | --- | --- |
| 0.00 | 0.611 | -0.308 | 0.999 | 0.962 |
| 1.53 | 0.667 | -0.266 | 0.997 | 1.195 |
| 3.06 | 0.719 | -0.155 | 1.005 | 2.286 |
| 4.59 | 0.702 | -0.024 | 1.005 | 4.610 |
| 6.13 | 0.713 | 0.153 | 0.985 | 6.453 |
| 7.91 | 0.725 | 0.258 | 0.972 | 3.890 |
| 9.68 | 0.644 | 0.493 | 0.986 | 2.301 |
| 11.46 | 0.617 | 0.637 | 0.987 | 1.081 |
| 13.21 | 0.610 | 0.692 | 0.999 | 0.961 |

A hop's forward barrier is its saddle less its start, and its backward one the saddle less its end. The last column is the furthest that any other atom ends from where it began, which is large when the hop rearranges its surroundings.

| Hop | Length (Å) | Start (eV) | Saddle (eV) | End (eV) | Forward (eV) | Back (eV) | Steps | Others move (Å) |
| --- | --- | --- | --- | --- | --- | --- | --- | --- |
| 1 | 2.87 | 0.413 | 1.563 | 1.563 | 1.150 | 0.000 | 116 | 1.20 |
| 2 | 3.07 | 0.415 | 1.153 | 0.962 | 0.738 | 0.191 | 255 | 1.23 |
| 3 | 3.19 | 0.961 | 1.565 | 1.565 | 0.604 | 0.000 | 387 | 1.32 |
| 4 | 3.32 | 0.961 | 1.563 | 1.563 | 0.602 | 0.000 | 293 | 1.38 |
| 5 | 3.41 | did not converge |  |  |  |  |  |  |
| 6 | 3.59 | did not converge |  |  |  |  |  |  |
| 7 | 5.26 | did not converge |  |  |  |  |  |  |
| 8 | 5.46 | did not converge |  |  |  |  |  |  |
| 9 | 5.53 | did not converge |  |  |  |  |  |  |
| 10 | 5.73 | 0.416 | 2.215 | 1.563 | 1.799 | 0.652 | 232 | 1.24 |
| 11 | 5.73 | did not converge |  |  |  |  |  |  |
| 12 | 5.94 | 0.961 | 3.595 | 0.314 | 2.634 | 3.281 | 225 | 1.81 |
| 13 | 6.46 | did not converge |  |  |  |  |  |  |
| 14 | 6.46 | did not converge |  |  |  |  |  |  |
| 15 | 6.46 | did not converge |  |  |  |  |  |  |
| 16 | 6.47 | 0.962 | 6.453 | 0.961 | 5.491 | 5.492 | 165 | 1.23 |
| 17 | 6.47 | did not converge |  |  |  |  |  |  |
| 18 | 6.47 | did not converge |  |  |  |  |  |  |
| 19 | 6.48 | did not converge |  |  |  |  |  |  |
| 20 | 6.48 | did not converge |  |  |  |  |  |  |

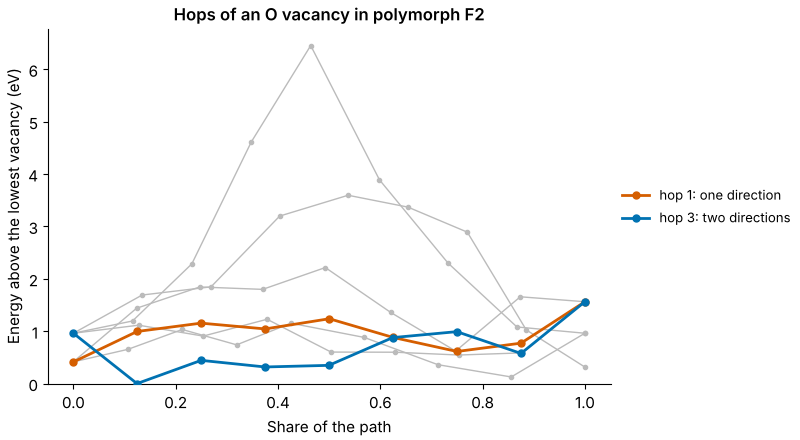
The energy along 7 hops of an O vacancy in polymorph F2, with a point for each image of the band. The coloured ones are those that first open a way across the crystal.

The ends also give a vacancy's energy on each kind of site. Where the lowest and highest differ, the vacancy can relax in more than one way.

| Atoms | Lowest end (eV) | Highest end (eV) |
| --- | --- | --- |
| 3 | 0.314 | 1.565 |
| 1 | 0.413 | 0.416 |
| 2 | 0.961 | 0.962 |

An easy hop may only rattle a vacancy between two sites. So the hops and their copies under the symmetry were added in order of their saddles, until they joined a site to its own image in another cell. That saddle, measured from the lowest vacancy, is the barrier to crossing the crystal.

| Crosses | Barrier (eV) | Set by hop |
| --- | --- | --- |
| along [1 0 0] | 1.563 | 1 |
| within the (0 0 1) planes | 1.565 | 3 |

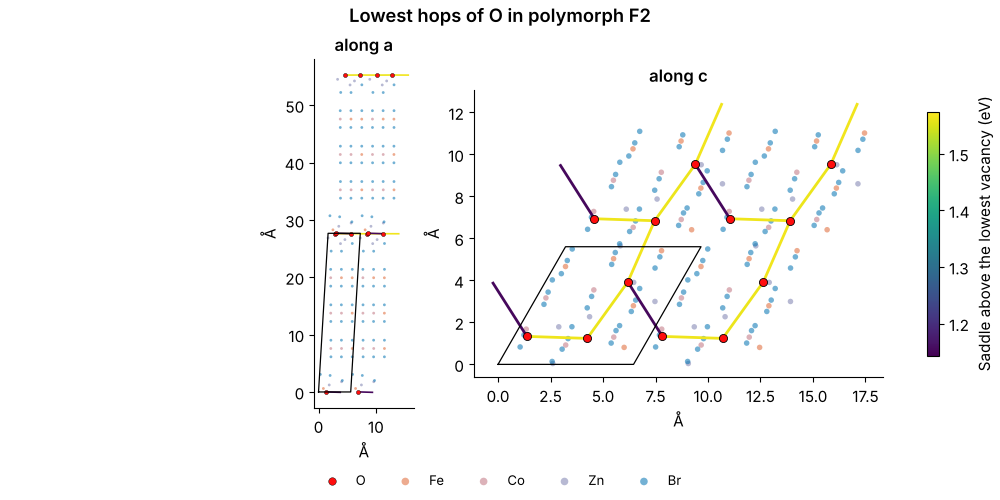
The O sites of polymorph F2 (outlined) and the hops between them whose saddles lie at most 1.56 eV above the lowest vacancy, drawn as straight lines and coloured by that height. They cross the crystal within the (0 0 1) planes. The black outline is the smallest cell (a, b, c = 6.46, 6.47, 27.72 Å; α, β, γ = 86°, 89°, 60°), whose axes needn't be the conventional cell's. Hops that overlap in projection may lie at different depths.

A vacancy's strain and charge reach its images, so the limiting hop was found again in 3×3×1 cells (378 sites, 16.8 Å wide). The largest of the changes in a hop's forward barrier, its backward barrier and its saddle's height above the band's lowest point is taken as the error, or 0.01 eV if it's less.

| Hop | The band's energies in the larger box (eV) | Forward and back there (eV) | In the first box (eV) |
| --- | --- | --- | --- |
| 1 | 0.000, -1.187, -1.751, -1.156, -0.777, -0.929, -1.396, -1.216, -0.233 | 0.000, 0.233 | 1.150, 0.000 |

In hop 1 the difference between the ends, or the band's dip below its start, changes by over 0.1 eV, so the vacancy relaxed differently in the larger box.

An O vacancy crosses the crystal along [1 0 0] over 1.56 ± 1.15 eV and within the (0 0 1) planes over 1.56 eV. The error is the change in the limiting hop's own barrier in a larger box,
  though a way in more directions may need an earlier row's hop too, and share its error. It leaves out any change in that hop's height above the lowest vacancy, and the potential's own error. No chain of the hops tried crosses it in the third direction. Of the 20 bands, 13 did not converge and are left out, so an easier way may exist.

With no vacancies put in, no diffusion of O through the framework was resolved in 40 ps at up to 800 K.

No run with vacancies was made.

In the bands of O the potential warned, for 6% of the configurations, that its answers are less reliable.

The bands of polymorph F2 start from the undistorted cell, and after molecular dynamics at 300 K the crystal relaxes to a form 1.2 meV per atom below its undistorted cell, in which the barriers may differ.

